# Simulated properties of K4TaNbVSbO12, polymorph S14 (part 2 of 3)

The nominal charges in K4TaNbVSbO12 are K +1, Ta +5, Nb +5, V +5, Sb +5 and O -2. A structure search gave the polymorphs and their orderings their names. “The learned potential” is the interatomic potential of that search. PET-MAD and PET-OMat are open learned potentials, and are named wherever they're used. Our DFT code, like VASP, is a plane-wave DFT code. These logs supplement a report on the compound, whose other calculations supply the inputs that aren't derived here.

S39, an ordered state of polymorph S14, as relaxed in r²SCAN+rVV10 with no U, in fractional coordinates:
Cm; a 16.946, b 5.617, c 15.573, α 90.0, β 90.0, γ 90.0
K 2a 0.500 0.000 0.996
K 2a 0.163 0.000 0.742
K 2a 0.162 0.000 0.503
K 2a 0.166 0.000 0.250
K 2a 0.333 0.500 0.995
K 2a 0.495 0.000 0.743
K 2a 0.495 0.000 0.503
K 2a 0.000 0.500 0.251
K 2a 0.167 0.000 0.996
K 2a 0.329 0.500 0.743
K 2a 0.329 0.500 0.503
K 2a 0.333 0.500 0.250
Ta 2a 0.332 0.000 0.378
Ta 2a 0.166 0.500 0.867
Ta 2a 0.500 0.500 0.123
Nb 2a 0.333 0.000 0.868
Nb 2a 0.167 0.500 0.123
Nb 2a 0.499 0.500 0.378
V 2a 0.480 0.500 0.624
V 2a 0.314 0.000 0.623
V 2a 0.147 0.500 0.622
Sb 2a 0.500 0.500 0.868
Sb 2a 0.333 0.000 0.123
Sb 2a 0.166 0.500 0.378
O 2a 0.333 0.000 0.996
O 4b 0.417 0.748 0.868
O 2a 0.004 0.000 0.740
O 4b 0.419 0.734 0.623
O 2a 0.001 0.000 0.506
O 4b 0.250 0.250 0.378
O 2a 0.334 0.000 0.251
O 4b 0.250 0.249 0.123
O 2a 0.167 0.500 0.996
O 4b 0.249 0.250 0.868
O 2a 0.335 0.000 0.741
O 4b 0.253 0.233 0.623
O 2a 0.336 0.000 0.505
O 4b 0.083 0.749 0.378
O 2a 0.166 0.500 0.251
O 4b 0.083 0.750 0.123
O 2a 0.000 0.000 0.995
O 4b 0.083 0.750 0.868
O 2a 0.169 0.500 0.740
O 4b 0.086 0.733 0.623
O 2a 0.171 0.500 0.506
O 4b 0.416 0.749 0.378
O 2a 0.000 0.000 0.250
O 4b 0.417 0.750 0.123
K has 12 O at 2.69–2.97 Å; Ta has 6 O at 1.98–2.01 Å; Nb has 6 O at 1.97–2.00 Å; V has 4 O at 1.67–1.88 Å; Sb has 6 O at 1.98–1.99 Å.
By those neighbours, the K polyhedra share corners and faces with one another and form a three-dimensional network; no two Ta share an anion; no two Nb share an anion; no two V share an anion; no two Sb share an anion. All the bonds between cations and anions together form a three-dimensional network.

A calculation below may use another cell or other axes, or relax the structure again.

## Thermal expansion and heat capacity of polymorph S14

The phonons here are calculated in the learned interatomic potential that was used for the structure search.

A harmonic crystal doesn't expand. A real one does because its frequencies change with strain, so that straining it can lower the phonons' free energy at the cost of some elastic energy. Two routes are taken. The first expands to first order about the static structure, which gives every direction. The second finds the least of the free energy over several volumes, which also gives the bulk modulus against temperature, but it keeps the static shape of the cell at each volume. Neither includes the change of frequency that the phonons' own amplitudes bring.

Polymorph S14's values are those of ordering S39 (Cm, 60 atoms) alone. It stands for 100% of the weight at 300 K, which is its own and that of any other orderings that weren't calculated and are assigned to it. It is periodic, so disorder among the sites isn't included.

### Polymorph S14

The ordering (Cm, 60 atoms) was taken from DFT and relaxed again in the learned potential, since phonons need a structure at rest in the forces that are used. Its volume went from 12.353 to 12.268 Å³ per atom, a change of −0.7%, and the furthest that an atom moved within the cell was 0.028 Å. The conventional cell is then a = 16.904, b = 5.602 and c = 15.546 Å, with α = 90.0°, β = 90.0° and γ = 90.0°.

The force constants come from moving each of the 60 atoms of the primitive cell by ±0.02 Å along three axes, in a supercell of 3480 atoms whose shortest repeat is 37.1 Å. On a mesh of 10×6×4 wave vectors, which avoids Γ, the frequencies reach 28.16 THz and average 10.43 THz. The lowest is 0.42 THz, so none is imaginary.

The mesh's modes are spread as follows, per atom of the crystal. Each mode is divided among the elements by their shares of its kinetic energy.

| Frequency (THz) | All | O | K | V | Nb | Sb | Ta |
| --- | --- | --- | --- | --- | --- | --- | --- |
| 0.00 to 0.94 | 0.0008 | 0.0002 | 0.0002 | 0.0001 | 0.0001 | 0.0001 | 0.0002 |
| 0.94 to 1.88 | 0.0149 | 0.0020 | 0.0020 | 0.0014 | 0.0029 | 0.0019 | 0.0046 |
| 1.88 to 2.82 | 0.0692 | 0.0069 | 0.0079 | 0.0061 | 0.0128 | 0.0076 | 0.0279 |
| 2.82 to 3.76 | 0.1131 | 0.0197 | 0.0203 | 0.0140 | 0.0128 | 0.0086 | 0.0376 |
| 3.76 to 4.69 | 0.1324 | 0.0312 | 0.0511 | 0.0131 | 0.0101 | 0.0117 | 0.0152 |
| 4.69 to 5.63 | 0.4142 | 0.0718 | 0.2847 | 0.0112 | 0.0141 | 0.0189 | 0.0134 |
| 5.63 to 6.57 | 0.2975 | 0.1082 | 0.1415 | 0.0109 | 0.0098 | 0.0179 | 0.0092 |
| 6.57 to 7.51 | 0.2442 | 0.1305 | 0.0646 | 0.0068 | 0.0142 | 0.0171 | 0.0111 |
| 7.51 to 8.45 | 0.1803 | 0.1231 | 0.0154 | 0.0066 | 0.0148 | 0.0128 | 0.0076 |
| 8.45 to 9.39 | 0.1685 | 0.1220 | 0.0047 | 0.0067 | 0.0132 | 0.0156 | 0.0062 |
| 9.39 to 10.33 | 0.1858 | 0.1372 | 0.0034 | 0.0038 | 0.0171 | 0.0180 | 0.0063 |
| 10.33 to 11.27 | 0.1379 | 0.1166 | 0.0011 | 0.0091 | 0.0045 | 0.0049 | 0.0018 |
| 11.27 to 12.20 | 0.1340 | 0.1127 | 0.0008 | 0.0081 | 0.0061 | 0.0041 | 0.0022 |
| 12.20 to 13.14 | 0.1169 | 0.1027 | 0.0004 | 0.0076 | 0.0032 | 0.0018 | 0.0013 |
| 13.14 to 14.08 | 0.1658 | 0.1393 | 0.0010 | 0.0064 | 0.0101 | 0.0056 | 0.0035 |
| 14.08 to 15.02 | 0.0626 | 0.0541 | 0.0002 | 0.0058 | 0.0015 | 0.0007 | 0.0004 |
| 15.02 to 15.96 | 0.0892 | 0.0857 | 0.0001 | 0.0025 | 0.0005 | 0.0002 | 0.0002 |
| 15.96 to 16.90 | 0.0439 | 0.0433 | 0.0001 | 0.0004 | 0.0001 | 0.0000 | 0.0000 |
| 16.90 to 17.84 | 0.0318 | 0.0308 | 0.0001 | 0.0008 | 0.0001 | 0.0000 | 0.0000 |
| 17.84 to 18.78 | 0.0376 | 0.0360 | 0.0001 | 0.0013 | 0.0001 | 0.0001 | 0.0001 |
| 18.78 to 19.71 | 0.0764 | 0.0734 | 0.0001 | 0.0019 | 0.0002 | 0.0006 | 0.0002 |
| 19.71 to 20.65 | 0.0281 | 0.0252 | 0.0001 | 0.0024 | 0.0001 | 0.0002 | 0.0000 |
| 20.65 to 21.59 | 0.0042 | 0.0037 | 0.0000 | 0.0003 | 0.0000 | 0.0000 | 0.0000 |
| 21.59 to 22.53 | 0.0010 | 0.0008 | 0.0000 | 0.0001 | 0.0000 | 0.0000 | 0.0000 |
| 22.53 to 23.47 | 0.0026 | 0.0020 | 0.0000 | 0.0006 | 0.0000 | 0.0000 | 0.0000 |
| 23.47 to 24.41 | 0.0175 | 0.0138 | 0.0000 | 0.0036 | 0.0000 | 0.0000 | 0.0000 |
| 24.41 to 25.35 | 0.0571 | 0.0517 | 0.0001 | 0.0040 | 0.0007 | 0.0002 | 0.0004 |
| 25.35 to 26.29 | 0.0692 | 0.0635 | 0.0001 | 0.0041 | 0.0004 | 0.0007 | 0.0004 |
| 26.29 to 27.23 | 0.0576 | 0.0544 | 0.0001 | 0.0022 | 0.0004 | 0.0005 | 0.0001 |
| 27.23 to 28.16 | 0.0458 | 0.0375 | 0.0000 | 0.0081 | 0.0001 | 0.0001 | 0.0001 |

#### Heat capacity and entropy

With x = hν/kT, a mode adds k·x²eˣ/(eˣ − 1)² to the heat capacity, k[x/(eˣ − 1) − ln(1 − e⁻ˣ)] to the entropy, and hν/2 + kT ln(1 − e⁻ˣ) to the free energy. These are averaged over the mesh, and given per atom. The mean square frequency is 148.77 THz², which corresponds to a Debye temperature of (h/k)·√(5⟨ν²⟩/3) = 756 K.

| T (K) | Free energy (meV) | Energy (meV) | Entropy (k) | Cv (k) | Cv (J/(g K)) |
| --- | --- | --- | --- | --- | --- |
| 0 | 64.70 | 64.70 | 0.0000 | 0.0000 | 0.0000 |
| 30 | 64.68 | 64.74 | 0.0205 | 0.0667 | 0.0139 |
| 40 | 64.65 | 64.83 | 0.0506 | 0.1537 | 0.0321 |
| 50 | 64.59 | 65.01 | 0.0973 | 0.2731 | 0.0571 |
| 75 | 64.20 | 65.98 | 0.2745 | 0.6307 | 0.1319 |
| 100 | 63.37 | 67.72 | 0.5044 | 0.9781 | 0.2046 |
| 125 | 62.02 | 70.16 | 0.7558 | 1.2776 | 0.2672 |
| 150 | 60.11 | 73.19 | 1.0115 | 1.5267 | 0.3194 |
| 200 | 54.68 | 80.63 | 1.5055 | 1.9021 | 0.3979 |
| 250 | 47.20 | 89.41 | 1.9596 | 2.1613 | 0.4521 |
| 300 | 37.85 | 99.14 | 2.3707 | 2.3446 | 0.4905 |
| 350 | 26.82 | 109.54 | 2.7427 | 2.4775 | 0.5182 |
| 400 | 14.27 | 120.44 | 3.0802 | 2.5758 | 0.5388 |
| 450 | 0.32 | 131.71 | 3.3881 | 2.6501 | 0.5544 |
| 500 | −14.89 | 143.25 | 3.6704 | 2.7072 | 0.5663 |
| 600 | −48.73 | 166.95 | 4.1716 | 2.7874 | 0.5831 |
| 700 | −86.59 | 191.21 | 4.6055 | 2.8393 | 0.5939 |
| 800 | −127.96 | 215.84 | 4.9871 | 2.8746 | 0.6013 |
| 900 | −172.43 | 240.73 | 5.3272 | 2.8996 | 0.6066 |
| 1000 | −219.67 | 265.80 | 5.6337 | 2.9179 | 0.6104 |

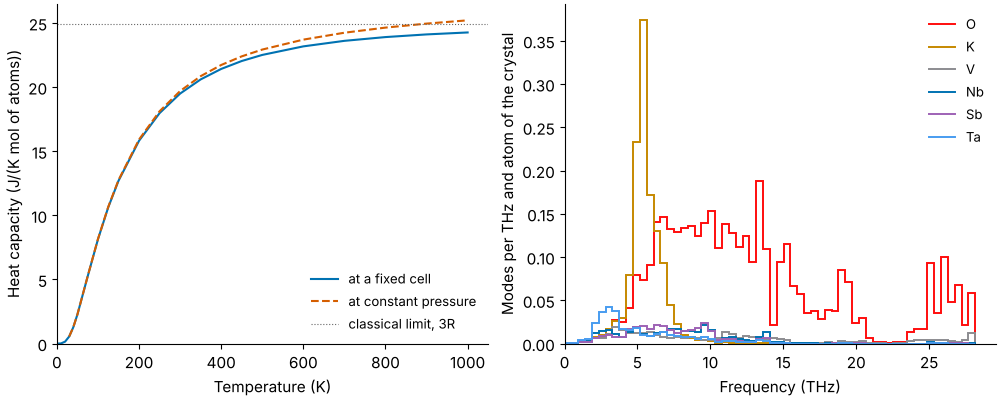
The lattice's heat capacity in S14 (left), and the density of the phonons from which it comes, divided among the elements by their shares of each mode's kinetic energy (right).

#### Stiffness

The cell was strained by ±0.6% in each of the six Voigt directions, with shears as engineering strains, and its atoms were relaxed each time. x, y and z are the Cartesian axes in which the conventional cell's unit vectors are a = (−1.000, 0.000, 0.000), b = (0.000, 1.000, 0.000), c = (0.000, 0.000, −1.000). Stresses are in GPa, and positive in tension.

| Strain | xx | yy | zz | yz | xz | xy | Energy (meV/atom) | Largest shift (Å) |
| --- | --- | --- | --- | --- | --- | --- | --- | --- |
| +xx | 1.825 | 0.602 | 0.514 | 0.000 | −0.003 | 0.000 | 0.423 | 0.006 |
| −xx | −1.896 | −0.646 | −0.530 | 0.000 | 0.003 | 0.000 | 0.434 | 0.005 |
| +yy | 0.602 | 1.841 | 0.487 | 0.000 | −0.001 | 0.000 | 0.427 | 0.007 |
| −yy | −0.646 | −1.917 | −0.500 | 0.000 | 0.001 | 0.000 | 0.439 | 0.007 |
| +zz | 0.496 | 0.478 | 1.653 | 0.000 | −0.074 | 0.000 | 0.411 | 0.064 |
| −zz | −0.537 | −0.505 | −2.440 | 0.000 | 0.003 | 0.000 | 0.555 | 0.008 |
| +yz | −0.002 | −0.003 | −0.002 | 0.658 | 0.000 | 0.000 | 0.152 | 0.002 |
| −yz | −0.002 | −0.003 | −0.002 | −0.658 | 0.000 | 0.000 | 0.152 | 0.002 |
| +xz | −0.007 | −0.003 | −0.044 | 0.000 | 0.641 | 0.000 | 0.147 | 0.015 |
| −xz | −0.001 | −0.001 | −0.015 | 0.000 | −0.644 | 0.000 | 0.149 | 0.011 |
| +xy | −0.016 | −0.015 | −0.002 | 0.000 | 0.000 | 0.812 | 0.188 | 0.005 |
| −xy | −0.016 | −0.015 | −0.002 | 0.000 | 0.000 | −0.812 | 0.188 | 0.005 |

Each column of the stiffness is the difference between two such stresses over 0.012. So C₁₁ = (1.825 − (−1.896))/0.012 = 310.1 GPa. Making the matrix symmetric and giving it the relaxed structure's symmetry changes no entry by more than 2.1 GPa.

| C (GPa) | xx | yy | zz | yz | xz | xy |
| --- | --- | --- | --- | --- | --- | --- |
| xx | 310.1 | 104.0 | 86.6 | 0.0 | −0.5 | 0.0 |
| yy | 104.0 | 313.2 | 82.1 | 0.0 | −0.2 | 0.0 |
| zz | 86.6 | 82.1 | 341.2 | 0.0 | −4.4 | 0.0 |
| yz | 0.0 | 0.0 | 0.0 | 109.6 | 0.0 | −0.1 |
| xz | −0.5 | −0.2 | −4.4 | 0.0 | 107.2 | 0.0 |
| xy | 0.0 | 0.0 | 0.0 | −0.1 | 0.0 | 135.4 |

Its least eigenvalue is 107.1 GPa, so it resists every strain. Its inverse is the compliance S, and one over the sum of S's upper left nine entries is the static bulk modulus under even pressure, 167.7 GPa.

#### Grüneisen parameters

The force constants were calculated again in each of the twelve strained cells. A mode with eigenvector e and angular frequency ω then has γᵢ = −⟨e|∂D/∂εᵢ|e⟩/(2ω²) = −∂ln ω/∂εᵢ, where D is the dynamical matrix, and its volume parameter is the mean of γ along x, y and z. The optical modes at Γ are these. Each tensor is given the relaxed structure's symmetry, since a supercell can have less. Modes within 0.005 THz share their mean. No separate long-range electric term is added to the phonons, so the splitting of longitudinal from transverse optical modes is missing at Γ and rough near it.

| Mode | THz | Mostly | γ xx | γ yy | γ zz | γ volume |
| --- | --- | --- | --- | --- | --- | --- |
| 4 | 1.43 | Ta 31% | 8.65 | 1.57 | −129.16 | −39.65 |
| 5 | 1.99 | Ta 46% | 8.63 | 11.12 | −2.88 | 5.63 |
| 6 | 2.14 | Ta 46% | 12.00 | 14.93 | −7.75 | 6.39 |
| 7 | 2.19 | Ta 41% | 3.60 | 2.68 | −0.95 | 1.78 |
| 8 | 2.48 | Ta 38% | −0.48 | 0.05 | 8.82 | 2.80 |
| 9 | 2.52 | Ta 37% | 3.09 | 1.73 | −1.42 | 1.14 |
| 10 | 2.79 | Ta 44% | −1.49 | −1.84 | −0.82 | −1.38 |
| 11 | 3.04 | Ta 27% | 10.54 | 13.26 | −1.61 | 7.40 |
| 12 | 3.23 | V 37% | 3.83 | 5.43 | 3.07 | 4.11 |
| 13 | 3.33 | V 36% | 4.92 | 6.82 | 0.95 | 4.23 |
| 14 | 3.61 | Ta 29% | 3.91 | 2.34 | −0.50 | 1.92 |
| 15 | 4.10 | O 41% | 8.69 | 10.38 | −3.01 | 5.36 |
| 16 | 4.46 | K 46% | 3.55 | 5.12 | 0.96 | 3.21 |
| 17 | 4.52 | K 43% | 1.88 | 1.44 | 1.77 | 1.70 |
| 18 | 4.57 | K 45% | 3.56 | 2.17 | −0.31 | 1.80 |
| 19 | 4.66 | K 48% | 3.74 | 2.09 | −0.79 | 1.68 |
| 20 | 4.73 | K 52% | 2.05 | 3.34 | 1.38 | 2.26 |
| 21 | 4.74 | K 58% | 2.95 | 0.28 | −0.51 | 0.91 |
| 22 | 4.77 | K 61% | 2.76 | 1.26 | −0.31 | 1.24 |
| 23 | 4.79 | K 53% | 1.80 | 3.23 | 0.63 | 1.89 |
| 24 | 4.86 | K 58% | 3.07 | 1.34 | 0.51 | 1.64 |
| 25 | 4.92 | K 63% | 2.22 | 0.87 | 2.22 | 1.77 |
| 26 | 4.97 | K 64% | 3.38 | 0.97 | 0.77 | 1.71 |
| 27 | 4.97 | K 54% | 1.62 | 3.20 | 0.85 | 1.89 |
| 28 | 5.05 | K 73% | 2.62 | 0.42 | 0.66 | 1.23 |
| 29 | 5.12 | K 56% | 2.11 | 4.35 | 0.38 | 2.28 |
| 30 | 5.14 | K 83% | 3.20 | 0.58 | 1.33 | 1.70 |
| 31 | 5.15 | K 80% | 3.04 | 0.78 | 1.09 | 1.64 |
| 32 | 5.18 | K 68% | 2.03 | 1.36 | 0.65 | 1.35 |
| 33 | 5.22 | K 76% | 2.55 | 0.96 | 1.68 | 1.73 |
| 34 | 5.27 | K 77% | 3.19 | 0.88 | 1.48 | 1.85 |
| 35 | 5.32 | K 95% | 1.31 | 2.21 | 1.64 | 1.72 |
| 36 | 5.32 | K 90% | 1.31 | 2.21 | 1.64 | 1.72 |
| 37 | 5.33 | K 80% | 2.53 | 0.71 | 1.20 | 1.48 |
| 38 | 5.39 | K 80% | 1.98 | 1.17 | 1.24 | 1.46 |
| 39 | 5.45 | K 83% | 1.81 | 1.51 | 2.01 | 1.78 |
| 40 | 5.48 | K 84% | 2.01 | 1.25 | 1.17 | 1.48 |
| 41 | 5.56 | O 57% | −0.76 | 3.81 | −1.23 | 0.60 |
| 42 | 5.57 | K 82% | 2.69 | 0.97 | 1.46 | 1.71 |
| 43 | 5.60 | K 49% | −0.63 | 3.71 | −1.02 | 0.69 |
| 44 | 5.64 | K 69% | 1.53 | 1.73 | 1.40 | 1.55 |
| 45 | 5.64 | K 82% | 1.53 | 1.73 | 1.40 | 1.55 |
| 46 | 5.69 | K 57% | 0.07 | 1.90 | 1.36 | 1.11 |
| 47 | 5.71 | O 48% | 0.05 | 1.40 | 0.94 | 0.80 |
| 48 | 5.74 | O 66% | −0.35 | 0.62 | 0.05 | 0.11 |
| 49 | 5.97 | K 85% | 2.16 | 1.22 | 1.66 | 1.68 |
| 50 | 5.99 | O 54% | 1.30 | 0.19 | 0.34 | 0.61 |
| 51 | 6.03 | O 53% | 1.27 | 0.15 | 0.38 | 0.60 |
| 52 | 6.06 | O 61% | 0.10 | 1.55 | 1.21 | 0.95 |
| 53 | 6.11 | O 72% | 0.01 | 1.07 | 0.97 | 0.68 |
| 54 | 6.15 | K 47% | 0.68 | 3.44 | 1.19 | 1.77 |
| 55 | 6.16 | K 65% | 1.01 | 2.53 | 1.74 | 1.76 |
| 56 | 6.17 | K 69% | 1.01 | 2.53 | 1.74 | 1.76 |
| 57 | 6.24 | K 64% | 1.64 | 1.15 | 2.01 | 1.60 |
| 58 | 6.26 | O 69% | 0.82 | 2.33 | 1.53 | 1.56 |
| 59 | 6.29 | O 72% | 0.74 | 1.44 | 1.66 | 1.28 |
| 60 | 6.31 | K 49% | 2.14 | 1.32 | 0.55 | 1.34 |
| 61 | 6.33 | K 49% | 1.04 | 0.67 | 1.68 | 1.13 |
| 62 | 6.34 | O 82% | 1.04 | 0.67 | 1.68 | 1.13 |
| 63 | 6.40 | O 69% | 0.11 | 0.97 | 1.51 | 0.86 |
| 64 | 6.43 | O 70% | −0.26 | 0.67 | 1.46 | 0.63 |
| 65 | 6.46 | O 69% | 1.58 | 2.18 | 1.07 | 1.61 |
| 66 | 6.47 | O 40% | 3.25 | 1.62 | 0.53 | 1.80 |
| 67 | 6.60 | O 77% | 0.42 | 0.99 | 1.12 | 0.84 |
| 68 | 6.61 | O 47% | 2.23 | 1.17 | 0.83 | 1.41 |
| 69 | 6.62 | O 76% | 0.52 | 1.24 | 0.89 | 0.88 |
| 70 | 6.73 | K 49% | 2.99 | 1.16 | 1.30 | 1.82 |
| 71 | 6.74 | O 83% | 0.38 | 1.05 | 0.08 | 0.51 |
| 72 | 6.80 | O 55% | 2.13 | 0.73 | 0.79 | 1.22 |
| 73 | 6.81 | O 89% | 0.37 | 0.76 | −0.09 | 0.35 |
| 74 | 6.82 | K 45% | 2.19 | 0.61 | 2.29 | 1.69 |
| 75 | 6.89 | K 42% | 2.55 | 0.84 | 1.83 | 1.74 |
| 76 | 6.96 | K 33% | 1.66 | 0.77 | 2.66 | 1.70 |
| 77 | 7.24 | O 41% | 1.76 | 0.67 | 1.89 | 1.44 |
| 78 | 7.28 | O 65% | 0.80 | 2.09 | −0.09 | 0.93 |
| 79 | 7.32 | O 42% | 2.45 | 1.45 | 0.82 | 1.57 |
| 80 | 7.42 | O 75% | 0.63 | 1.85 | 0.10 | 0.86 |
| 81 | 7.47 | O 48% | 1.98 | 1.41 | 1.47 | 1.62 |
| 82 | 7.80 | O 43% | 1.75 | 1.24 | 2.16 | 1.72 |
| 83 | 7.99 | O 48% | 1.29 | 1.12 | 2.20 | 1.53 |
| 84 | 8.11 | O 36% | 0.71 | 0.40 | 1.65 | 0.92 |
| 85 | 8.29 | O 40% | 1.57 | 1.49 | 1.02 | 1.36 |
| 86 | 8.35 | O 29% | 1.74 | 1.49 | 1.18 | 1.47 |
| 87 | 8.39 | O 31% | 1.99 | 1.31 | 0.42 | 1.24 |
| 88 | 8.47 | O 44% | 1.40 | 1.44 | −0.08 | 0.92 |
| 89 | 8.55 | O 72% | 1.76 | 0.95 | −0.46 | 0.75 |
| 90 | 8.56 | O 46% | 1.29 | 1.05 | 1.22 | 1.19 |
| 91 | 8.60 | O 66% | 1.46 | 0.66 | 0.47 | 0.86 |
| 92 | 8.73 | O 97% | 0.51 | 0.72 | 0.49 | 0.57 |
| 93 | 8.80 | O 29% | 0.85 | 0.55 | 2.48 | 1.29 |
| 94 | 8.85 | O 49% | 1.18 | 1.34 | 0.77 | 1.10 |
| 95 | 8.92 | O 90% | 0.03 | 0.90 | −0.51 | 0.14 |
| 96 | 8.98 | O 51% | 1.28 | 1.25 | 0.65 | 1.06 |
| 97 | 9.00 | O 97% | −0.08 | −0.12 | 0.83 | 0.21 |
| 98 | 9.05 | O 94% | 1.13 | 0.56 | −0.48 | 0.40 |
| 99 | 9.12 | O 42% | 1.58 | 1.47 | 0.13 | 1.06 |
| 100 | 9.17 | O 59% | 0.85 | 1.07 | 1.33 | 1.08 |
| 101 | 9.21 | O 95% | −0.28 | −0.41 | 1.15 | 0.15 |
| 102 | 9.22 | O 48% | 1.38 | 1.24 | 0.37 | 1.00 |
| 103 | 9.23 | O 48% | 0.88 | 1.06 | 0.90 | 0.95 |
| 104 | 9.38 | O 99% | −0.34 | −0.43 | 1.22 | 0.15 |
| 105 | 9.40 | O 54% | 0.60 | 0.79 | 0.58 | 0.66 |
| 106 | 9.51 | Nb 32% | 1.80 | 1.57 | 0.26 | 1.21 |
| 107 | 9.52 | O 92% | 0.86 | 0.60 | 0.19 | 0.55 |
| 108 | 9.73 | O 97% | 0.56 | 1.34 | −0.38 | 0.51 |
| 109 | 10.02 | O 99% | 0.38 | −0.08 | 1.17 | 0.49 |
| 110 | 10.05 | O 99% | 0.40 | −0.03 | 0.91 | 0.43 |
| 111 | 10.16 | O 97% | 0.42 | 0.40 | 0.98 | 0.60 |
| 112 | 10.42 | O 93% | 0.95 | 0.08 | 1.16 | 0.73 |
| 113 | 10.76 | O 68% | 1.52 | 1.73 | −0.80 | 0.81 |
| 114 | 10.78 | O 69% | 1.45 | 1.66 | −0.37 | 0.91 |
| 115 | 10.96 | O 99% | 0.64 | 0.81 | 0.15 | 0.53 |
| 116 | 10.98 | O 75% | 0.90 | 0.59 | 1.26 | 0.92 |
| 117 | 10.99 | O 79% | 0.90 | 0.62 | −0.25 | 0.42 |
| 118 | 11.27 | O 45% | 0.77 | 0.38 | 4.08 | 1.74 |
| 119 | 11.60 | O 46% | 0.39 | 0.21 | 1.46 | 0.69 |
| 120 | 11.76 | O 75% | 0.80 | 0.60 | 0.27 | 0.56 |
| 121 | 11.95 | O 97% | 0.69 | 0.72 | 0.60 | 0.67 |
| 122 | 12.00 | O 97% | 0.76 | 0.54 | 0.73 | 0.67 |
| 123 | 12.09 | O 96% | 0.59 | 0.60 | 0.40 | 0.53 |
| 124 | 12.10 | O 93% | 0.84 | 0.54 | 0.51 | 0.63 |
| 125 | 12.11 | O 97% | 0.89 | 0.87 | 0.61 | 0.79 |
| 126 | 12.14 | O 96% | 0.64 | 0.44 | 0.82 | 0.63 |
| 127 | 12.22 | O 97% | 0.76 | 0.61 | 0.67 | 0.68 |
| 128 | 12.22 | O 97% | 0.76 | 0.61 | 0.67 | 0.68 |
| 129 | 12.69 | O 94% | 0.53 | 0.65 | 0.48 | 0.56 |
| 130 | 12.73 | O 94% | 0.50 | 0.64 | 0.34 | 0.49 |
| 131 | 12.85 | O 100% | 0.73 | 0.71 | 0.72 | 0.72 |
| 132 | 12.90 | O 100% | 0.69 | 0.71 | 0.53 | 0.64 |
| 133 | 12.91 | O 74% | 0.02 | 0.39 | 0.50 | 0.30 |
| 134 | 13.22 | O 91% | 0.46 | 0.68 | 0.66 | 0.60 |
| 135 | 13.23 | O 92% | 0.40 | 0.84 | 0.36 | 0.53 |
| 136 | 13.28 | O 91% | 0.43 | 0.72 | 0.81 | 0.65 |
| 137 | 13.37 | O 85% | 0.40 | 0.68 | 1.59 | 0.89 |
| 138 | 13.47 | O 89% | 0.38 | 0.64 | 0.53 | 0.52 |
| 139 | 13.50 | O 81% | 0.23 | 0.52 | −0.02 | 0.24 |
| 140 | 13.62 | O 84% | 0.34 | 0.65 | 0.74 | 0.58 |
| 141 | 13.70 | O 80% | 0.33 | 0.77 | 1.09 | 0.73 |
| 142 | 13.83 | O 74% | 0.19 | 0.20 | 1.07 | 0.48 |
| 143 | 14.00 | O 73% | 0.38 | 0.53 | 1.54 | 0.82 |
| 144 | 14.90 | O 98% | 4.62 | 2.97 | 0.06 | 2.55 |
| 145 | 14.92 | O 83% | 1.11 | 1.05 | 3.05 | 1.73 |
| 146 | 15.04 | O 99% | 4.52 | 3.03 | 0.61 | 2.72 |
| 147 | 15.12 | O 99% | 4.27 | 2.82 | 1.00 | 2.70 |
| 148 | 15.29 | O 93% | 1.61 | 1.97 | 0.38 | 1.32 |
| 149 | 15.30 | O 70% | 0.73 | 0.88 | 0.72 | 0.77 |
| 150 | 15.45 | O 98% | 1.54 | 2.02 | 0.88 | 1.48 |
| 151 | 15.59 | O 97% | 1.33 | 1.37 | 2.04 | 1.58 |
| 152 | 16.22 | O 100% | 5.05 | 4.42 | 0.97 | 3.48 |
| 153 | 16.35 | O 100% | 4.87 | 4.24 | 1.08 | 3.39 |
| 154 | 16.38 | O 100% | 4.76 | 4.14 | 1.26 | 3.39 |
| 155 | 16.99 | O 96% | 1.78 | 2.26 | 2.86 | 2.30 |
| 156 | 17.29 | O 96% | 1.86 | 2.50 | 1.60 | 1.99 |
| 157 | 17.49 | O 97% | 2.20 | 3.22 | 1.64 | 2.35 |
| 158 | 18.17 | O 98% | 2.16 | 2.87 | 2.46 | 2.50 |
| 159 | 18.48 | O 96% | 2.20 | 2.83 | 2.25 | 2.43 |
| 160 | 19.04 | O 98% | 1.69 | 1.99 | 3.50 | 2.39 |
| 161 | 19.23 | O 87% | 0.86 | 1.12 | 3.25 | 1.74 |
| 162 | 19.24 | O 98% | 4.36 | 3.45 | 0.66 | 2.82 |
| 163 | 19.28 | O 98% | 4.26 | 3.35 | 0.79 | 2.80 |
| 164 | 19.29 | O 98% | 4.26 | 3.36 | 0.69 | 2.77 |
| 165 | 20.15 | O 90% | 0.76 | 0.78 | 4.10 | 1.88 |
| 166 | 22.19 | O 77% | −0.73 | −0.42 | 1.18 | 0.01 |
| 167 | 24.00 | O 89% | 0.11 | 0.29 | 2.77 | 1.06 |
| 168 | 25.06 | O 96% | 0.67 | 0.71 | 2.70 | 1.36 |
| 169 | 25.15 | O 90% | −0.02 | 0.22 | 1.85 | 0.69 |
| 170 | 25.20 | O 91% | 0.67 | 0.62 | 3.33 | 1.54 |
| 171 | 25.63 | O 67% | −0.15 | −0.11 | 1.09 | 0.28 |
| 172 | 25.78 | O 67% | −0.24 | −0.16 | 0.20 | −0.06 |
| 173 | 25.89 | O 97% | 1.86 | 1.92 | 1.15 | 1.64 |
| 174 | 25.93 | O 97% | 1.76 | 1.82 | 1.23 | 1.60 |
| 175 | 26.10 | O 97% | 1.81 | 1.83 | 1.47 | 1.70 |
| 176 | 26.87 | O 97% | 1.77 | 1.83 | 1.06 | 1.55 |
| 177 | 27.00 | O 98% | 1.64 | 1.67 | 1.24 | 1.52 |
| 178 | 27.21 | O 98% | 1.60 | 1.64 | 1.17 | 1.47 |
| 179 | 27.87 | O 85% | 0.05 | 0.32 | 0.96 | 0.44 |
| 180 | 27.97 | O 85% | −0.02 | 0.28 | 0.55 | 0.27 |

Over the whole mesh, with the branches numbered by frequency at each wave vector:

| Branch | Range (THz) | Mean γ | Its standard deviation | Heat capacity at 300 K (k) | Mostly |
| --- | --- | --- | --- | --- | --- |
| 1 | 0.42 to 2.31 | −7.95 | 10.17 | 0.994 | Ta 33% |
| 2 | 0.60 to 2.72 | 2.89 | 1.91 | 0.991 | Ta 36% |
| 3 | 0.96 to 2.85 | 0.67 | 3.03 | 0.989 | Ta 41% |
| 4 | 1.72 to 3.17 | 1.84 | 1.87 | 0.986 | Ta 40% |
| 5 | 1.99 to 3.33 | 2.75 | 1.02 | 0.984 | Ta 42% |
| 6 | 2.21 to 3.47 | 2.96 | 1.04 | 0.982 | Ta 42% |
| 7 | 2.31 to 3.58 | 2.74 | 0.84 | 0.981 | Ta 39% |
| 8 | 2.57 to 3.67 | 2.59 | 0.89 | 0.979 | Ta 41% |
| 9 | 2.75 to 3.71 | 2.41 | 0.88 | 0.977 | Ta 38% |
| 10 | 3.02 to 3.76 | 2.70 | 0.67 | 0.975 | Ta 32% |
| 11 | 3.11 to 3.85 | 2.73 | 0.83 | 0.973 | O 24% |
| 12 | 3.29 to 3.91 | 2.88 | 0.68 | 0.971 | O 28% |
| 13 | 3.44 to 4.11 | 2.42 | 0.60 | 0.969 | O 25% |
| 14 | 3.66 to 4.40 | 1.71 | 0.66 | 0.967 | K 30% |
| 15 | 3.80 to 4.48 | 1.57 | 0.94 | 0.963 | K 36% |
| 16 | 3.94 to 4.56 | 1.63 | 0.55 | 0.961 | K 39% |
| 17 | 4.13 to 4.62 | 1.73 | 0.77 | 0.959 | K 41% |
| 18 | 4.19 to 4.65 | 1.75 | 0.66 | 0.958 | K 45% |
| 19 | 4.39 to 4.70 | 1.44 | 0.46 | 0.956 | K 47% |
| 20 | 4.46 to 4.76 | 1.41 | 0.37 | 0.955 | K 50% |
| 21 | 4.60 to 4.82 | 1.32 | 0.42 | 0.954 | K 50% |
| 22 | 4.70 to 4.87 | 1.33 | 0.47 | 0.952 | K 53% |
| 23 | 4.74 to 4.91 | 1.38 | 0.33 | 0.951 | K 56% |
| 24 | 4.80 to 4.96 | 1.37 | 0.40 | 0.950 | K 58% |
| 25 | 4.87 to 5.02 | 1.45 | 0.30 | 0.949 | K 62% |
| 26 | 4.91 to 5.06 | 1.49 | 0.30 | 0.949 | K 64% |
| 27 | 4.94 to 5.10 | 1.49 | 0.36 | 0.948 | K 65% |
| 28 | 4.98 to 5.14 | 1.57 | 0.26 | 0.947 | K 67% |
| 29 | 5.03 to 5.17 | 1.59 | 0.30 | 0.946 | K 68% |
| 30 | 5.06 to 5.22 | 1.54 | 0.36 | 0.946 | K 69% |
| 31 | 5.09 to 5.24 | 1.54 | 0.29 | 0.945 | K 69% |
| 32 | 5.11 to 5.27 | 1.54 | 0.28 | 0.944 | K 71% |
| 33 | 5.15 to 5.29 | 1.54 | 0.27 | 0.944 | K 73% |
| 34 | 5.18 to 5.32 | 1.51 | 0.32 | 0.943 | K 75% |
| 35 | 5.21 to 5.34 | 1.56 | 0.24 | 0.942 | K 78% |
| 36 | 5.27 to 5.38 | 1.55 | 0.22 | 0.942 | K 78% |
| 37 | 5.28 to 5.42 | 1.56 | 0.17 | 0.941 | K 80% |
| 38 | 5.31 to 5.45 | 1.55 | 0.19 | 0.941 | K 78% |
| 39 | 5.33 to 5.48 | 1.51 | 0.21 | 0.940 | K 77% |
| 40 | 5.38 to 5.51 | 1.51 | 0.20 | 0.939 | K 76% |
| 41 | 5.39 to 5.56 | 1.46 | 0.23 | 0.938 | K 73% |
| 42 | 5.42 to 5.61 | 1.48 | 0.19 | 0.938 | K 73% |
| 43 | 5.44 to 5.64 | 1.40 | 0.23 | 0.937 | K 71% |
| 44 | 5.48 to 5.71 | 1.45 | 0.21 | 0.936 | K 69% |
| 45 | 5.51 to 5.74 | 1.39 | 0.25 | 0.935 | K 67% |
| 46 | 5.56 to 5.77 | 1.29 | 0.32 | 0.934 | K 65% |
| 47 | 5.60 to 5.82 | 1.26 | 0.32 | 0.933 | K 62% |
| 48 | 5.62 to 5.87 | 1.21 | 0.33 | 0.932 | K 58% |
| 49 | 5.67 to 5.96 | 1.28 | 0.33 | 0.931 | K 57% |
| 50 | 5.70 to 6.06 | 1.28 | 0.36 | 0.929 | K 54% |
| 51 | 5.75 to 6.15 | 1.18 | 0.44 | 0.928 | K 50% |
| 52 | 5.78 to 6.23 | 1.10 | 0.43 | 0.926 | K 46% |
| 53 | 5.81 to 6.28 | 1.14 | 0.36 | 0.925 | K 46% |
| 54 | 5.83 to 6.39 | 1.14 | 0.39 | 0.924 | K 44% |
| 55 | 5.92 to 6.43 | 1.20 | 0.39 | 0.923 | K 46% |
| 56 | 5.99 to 6.47 | 1.27 | 0.35 | 0.921 | K 44% |
| 57 | 6.02 to 6.49 | 1.27 | 0.36 | 0.920 | K 43% |
| 58 | 6.15 to 6.55 | 1.22 | 0.41 | 0.919 | O 44% |
| 59 | 6.17 to 6.58 | 1.21 | 0.37 | 0.918 | O 45% |
| 60 | 6.18 to 6.61 | 1.27 | 0.35 | 0.916 | O 47% |
| 61 | 6.24 to 6.67 | 1.29 | 0.39 | 0.915 | O 47% |
| 62 | 6.28 to 6.74 | 1.36 | 0.33 | 0.914 | O 46% |
| 63 | 6.32 to 6.80 | 1.36 | 0.35 | 0.912 | O 48% |
| 64 | 6.39 to 6.87 | 1.36 | 0.32 | 0.911 | O 48% |
| 65 | 6.41 to 6.91 | 1.33 | 0.26 | 0.910 | O 48% |
| 66 | 6.45 to 6.96 | 1.35 | 0.24 | 0.908 | O 47% |
| 67 | 6.48 to 7.02 | 1.28 | 0.26 | 0.907 | O 49% |
| 68 | 6.53 to 7.07 | 1.28 | 0.26 | 0.906 | O 50% |
| 69 | 6.56 to 7.15 | 1.32 | 0.22 | 0.905 | O 50% |
| 70 | 6.65 to 7.19 | 1.31 | 0.22 | 0.903 | O 52% |
| 71 | 6.70 to 7.29 | 1.29 | 0.25 | 0.901 | O 53% |
| 72 | 6.72 to 7.35 | 1.22 | 0.23 | 0.900 | O 55% |
| 73 | 6.87 to 7.41 | 1.21 | 0.27 | 0.898 | O 56% |
| 74 | 6.91 to 7.50 | 1.28 | 0.28 | 0.896 | O 56% |
| 75 | 6.97 to 7.57 | 1.24 | 0.28 | 0.894 | O 57% |
| 76 | 7.04 to 7.65 | 1.21 | 0.26 | 0.892 | O 59% |
| 77 | 7.10 to 7.70 | 1.18 | 0.29 | 0.890 | O 62% |
| 78 | 7.26 to 7.78 | 1.08 | 0.24 | 0.887 | O 64% |
| 79 | 7.37 to 7.85 | 1.09 | 0.21 | 0.885 | O 63% |
| 80 | 7.49 to 7.90 | 1.07 | 0.24 | 0.883 | O 65% |
| 81 | 7.55 to 7.99 | 1.11 | 0.30 | 0.880 | O 67% |
| 82 | 7.61 to 8.10 | 1.17 | 0.31 | 0.878 | O 67% |
| 83 | 7.74 to 8.24 | 1.10 | 0.30 | 0.875 | O 68% |
| 84 | 7.81 to 8.29 | 1.05 | 0.32 | 0.872 | O 70% |
| 85 | 7.91 to 8.40 | 1.01 | 0.28 | 0.869 | O 69% |
| 86 | 7.99 to 8.48 | 1.06 | 0.25 | 0.867 | O 67% |
| 87 | 8.05 to 8.56 | 0.95 | 0.24 | 0.864 | O 71% |
| 88 | 8.12 to 8.63 | 0.89 | 0.22 | 0.862 | O 73% |
| 89 | 8.15 to 8.73 | 0.85 | 0.21 | 0.860 | O 76% |
| 90 | 8.29 to 8.78 | 0.80 | 0.24 | 0.857 | O 78% |
| 91 | 8.39 to 8.87 | 0.90 | 0.22 | 0.855 | O 74% |
| 92 | 8.55 to 9.00 | 0.90 | 0.19 | 0.852 | O 72% |
| 93 | 8.62 to 9.07 | 0.90 | 0.20 | 0.849 | O 72% |
| 94 | 8.75 to 9.20 | 0.89 | 0.19 | 0.845 | O 70% |
| 95 | 8.85 to 9.25 | 0.81 | 0.18 | 0.842 | O 69% |
| 96 | 8.91 to 9.34 | 0.73 | 0.22 | 0.838 | O 74% |
| 97 | 9.00 to 9.45 | 0.65 | 0.20 | 0.836 | O 76% |
| 98 | 9.03 to 9.56 | 0.65 | 0.19 | 0.833 | O 75% |
| 99 | 9.11 to 9.66 | 0.62 | 0.16 | 0.830 | O 74% |
| 100 | 9.18 to 9.79 | 0.73 | 0.21 | 0.827 | O 66% |
| 101 | 9.27 to 9.96 | 0.69 | 0.18 | 0.824 | O 69% |
| 102 | 9.31 to 10.01 | 0.69 | 0.16 | 0.821 | O 70% |
| 103 | 9.40 to 10.05 | 0.69 | 0.20 | 0.819 | O 69% |
| 104 | 9.45 to 10.11 | 0.67 | 0.17 | 0.817 | O 74% |
| 105 | 9.56 to 10.12 | 0.67 | 0.20 | 0.815 | O 74% |
| 106 | 9.60 to 10.16 | 0.75 | 0.25 | 0.813 | O 68% |
| 107 | 9.76 to 10.21 | 0.65 | 0.19 | 0.810 | O 77% |
| 108 | 9.82 to 10.33 | 0.64 | 0.14 | 0.807 | O 83% |
| 109 | 9.90 to 10.62 | 0.70 | 0.14 | 0.803 | O 83% |
| 110 | 10.11 to 10.65 | 0.65 | 0.13 | 0.799 | O 87% |
| 111 | 10.27 to 10.73 | 0.70 | 0.11 | 0.794 | O 87% |
| 112 | 10.43 to 10.94 | 0.73 | 0.14 | 0.790 | O 86% |
| 113 | 10.53 to 11.01 | 0.72 | 0.17 | 0.786 | O 84% |
| 114 | 10.63 to 11.06 | 0.80 | 0.28 | 0.782 | O 80% |
| 115 | 10.68 to 11.23 | 0.69 | 0.16 | 0.779 | O 83% |
| 116 | 10.84 to 11.29 | 0.67 | 0.16 | 0.776 | O 83% |
| 117 | 10.87 to 11.36 | 0.66 | 0.16 | 0.772 | O 85% |
| 118 | 11.11 to 11.47 | 0.67 | 0.17 | 0.768 | O 83% |
| 119 | 11.19 to 11.58 | 0.64 | 0.14 | 0.764 | O 82% |
| 120 | 11.25 to 11.78 | 0.68 | 0.15 | 0.761 | O 83% |
| 121 | 11.36 to 11.89 | 0.61 | 0.14 | 0.758 | O 81% |
| 122 | 11.51 to 11.96 | 0.64 | 0.16 | 0.753 | O 80% |
| 123 | 11.58 to 12.04 | 0.62 | 0.14 | 0.749 | O 85% |
| 124 | 11.69 to 12.30 | 0.59 | 0.12 | 0.744 | O 86% |
| 125 | 11.81 to 12.34 | 0.60 | 0.13 | 0.739 | O 90% |
| 126 | 11.89 to 12.51 | 0.53 | 0.10 | 0.735 | O 89% |
| 127 | 12.05 to 12.56 | 0.53 | 0.08 | 0.731 | O 88% |
| 128 | 12.13 to 12.67 | 0.57 | 0.12 | 0.728 | O 89% |
| 129 | 12.40 to 12.72 | 0.56 | 0.16 | 0.722 | O 88% |
| 130 | 12.46 to 12.82 | 0.59 | 0.12 | 0.719 | O 91% |
| 131 | 12.59 to 13.00 | 0.81 | 0.19 | 0.713 | O 87% |
| 132 | 12.71 to 13.09 | 0.64 | 0.16 | 0.707 | O 85% |
| 133 | 12.96 to 13.21 | 0.68 | 0.18 | 0.701 | O 87% |
| 134 | 13.11 to 13.31 | 0.58 | 0.07 | 0.698 | O 88% |
| 135 | 13.23 to 13.40 | 0.60 | 0.08 | 0.695 | O 89% |
| 136 | 13.28 to 13.45 | 0.56 | 0.07 | 0.692 | O 89% |
| 137 | 13.36 to 13.55 | 0.60 | 0.07 | 0.689 | O 86% |
| 138 | 13.45 to 13.66 | 0.58 | 0.08 | 0.686 | O 86% |
| 139 | 13.50 to 13.70 | 0.57 | 0.08 | 0.684 | O 84% |
| 140 | 13.57 to 13.80 | 0.58 | 0.11 | 0.681 | O 82% |
| 141 | 13.62 to 13.86 | 0.60 | 0.11 | 0.679 | O 79% |
| 142 | 13.73 to 14.01 | 0.59 | 0.11 | 0.675 | O 76% |
| 143 | 13.82 to 14.54 | 0.88 | 0.19 | 0.665 | O 71% |
| 144 | 14.20 to 14.88 | 1.24 | 0.50 | 0.648 | O 75% |
| 145 | 14.65 to 14.93 | 2.31 | 0.35 | 0.639 | O 94% |
| 146 | 14.78 to 15.06 | 2.18 | 0.43 | 0.635 | O 95% |
| 147 | 14.86 to 15.25 | 2.24 | 0.34 | 0.630 | O 95% |
| 148 | 15.02 to 15.29 | 1.90 | 0.48 | 0.626 | O 92% |
| 149 | 15.12 to 15.47 | 1.95 | 0.25 | 0.621 | O 97% |
| 150 | 15.21 to 15.62 | 1.93 | 0.29 | 0.615 | O 97% |
| 151 | 15.39 to 16.09 | 2.23 | 0.36 | 0.607 | O 98% |
| 152 | 15.64 to 16.28 | 2.50 | 0.50 | 0.599 | O 99% |
| 153 | 15.92 to 16.46 | 2.75 | 0.30 | 0.588 | O 99% |
| 154 | 16.32 to 17.03 | 2.72 | 0.27 | 0.574 | O 98% |
| 155 | 16.50 to 17.29 | 2.61 | 0.18 | 0.561 | O 98% |
| 156 | 16.78 to 17.84 | 2.50 | 0.17 | 0.543 | O 96% |
| 157 | 17.61 to 18.30 | 2.17 | 0.19 | 0.523 | O 95% |
| 158 | 17.86 to 18.71 | 2.41 | 0.15 | 0.510 | O 96% |
| 159 | 18.35 to 19.23 | 2.32 | 0.31 | 0.493 | O 94% |
| 160 | 18.67 to 19.28 | 2.63 | 0.10 | 0.487 | O 97% |
| 161 | 18.90 to 19.34 | 2.64 | 0.11 | 0.483 | O 97% |
| 162 | 19.15 to 19.38 | 2.35 | 0.25 | 0.478 | O 95% |
| 163 | 19.33 to 19.62 | 2.49 | 0.07 | 0.470 | O 97% |
| 164 | 19.67 to 20.53 | 1.78 | 0.13 | 0.449 | O 90% |
| 165 | 20.15 to 21.78 | 1.64 | 0.29 | 0.436 | O 89% |
| 166 | 22.53 to 24.78 | 0.26 | 0.19 | 0.334 | O 79% |
| 167 | 23.69 to 25.16 | 0.44 | 0.55 | 0.318 | O 80% |
| 168 | 24.79 to 25.28 | 1.56 | 0.30 | 0.303 | O 94% |
| 169 | 25.03 to 25.45 | 1.48 | 0.36 | 0.299 | O 92% |
| 170 | 25.10 to 25.92 | 1.46 | 0.43 | 0.295 | O 91% |
| 171 | 25.31 to 26.00 | 1.11 | 0.60 | 0.286 | O 89% |
| 172 | 25.72 to 26.12 | 1.48 | 0.32 | 0.281 | O 94% |
| 173 | 25.86 to 26.41 | 1.40 | 0.45 | 0.278 | O 93% |
| 174 | 25.95 to 26.58 | 1.09 | 0.68 | 0.274 | O 86% |
| 175 | 26.05 to 26.80 | 1.45 | 0.18 | 0.264 | O 96% |
| 176 | 26.60 to 27.00 | 1.48 | 0.10 | 0.259 | O 97% |
| 177 | 26.69 to 27.22 | 1.33 | 0.26 | 0.255 | O 96% |
| 178 | 27.07 to 27.93 | 0.72 | 0.44 | 0.244 | O 85% |
| 179 | 27.31 to 27.99 | 0.35 | 0.03 | 0.237 | O 82% |
| 180 | 27.97 to 28.16 | 0.31 | 0.03 | 0.231 | O 83% |

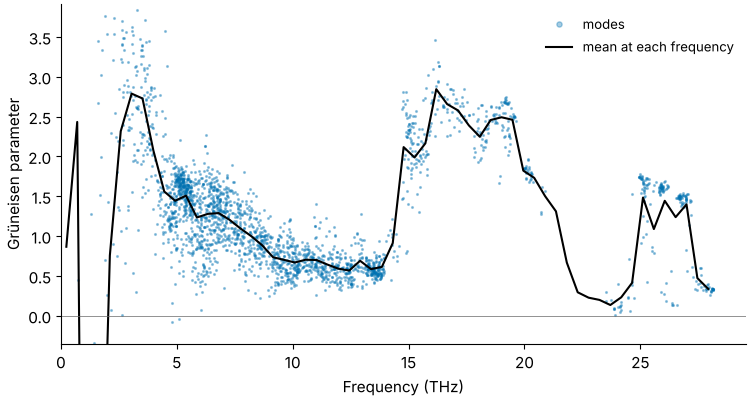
The volume Grüneisen parameters of 2,500 modes of S14 picked at random from the mesh, of which 34 lie outside the plot. A positive one softens as the crystal swells. Modes with a negative one hold 1.1% of the heat capacity at 300 K.

#### Expansion to first order

Warming at a fixed cell builds up a thermal pressure, positive in compression, whose slope with temperature is Σ c·γᵢ/V over the modes, where c is a mode's heat capacity. Letting the cell yield turns that into α = S·Σ c·γ/V. At 300 K, Cv = 2.3446 k per atom and V = 12.268 Å³ per atom, so Cv/V = 2.6386 MPa/K.

| Direction | γ, weighted by heat capacity | Thermal pressure's slope (MPa/K) | α (10⁻⁶/K) |
| --- | --- | --- | --- |
| xx | 1.611 | 4.252 | 10.56 |
| yy | 1.644 | 4.338 | 10.78 |
| zz | 0.465 | 1.226 | −1.67 |
| yz | 0.000 | 0.000 | 0.00 |
| xz | 0.049 | 0.128 | 1.19 |
| xy | 0.000 | 0.000 | 0.00 |

The first three add up to a volume coefficient of 19.7×10⁻⁶/K, and the shears are engineering strains. The tensor's principal values are −1.7, 10.6, 10.8×10⁻⁶/K. Zero-point motion alone swells the static cell by 0.63% in volume. The heat capacity at constant pressure adds T·V·α·C·α, which is 0.0239 k per atom at 300 K.

| T (K) | γ = αBV/Cv | α along a (10⁻⁶/K) | along b | along c | α volume | Volume over the static one (%) | Cp (J/(K mol of atoms)) |
| --- | --- | --- | --- | --- | --- | --- | --- |
| 30 | 0.543 | 1.19 | 1.12 | −2.07 | 0.24 | 0.633 | 0.555 |
| 40 | 1.165 | 1.98 | 1.95 | −2.74 | 1.20 | 0.633 | 1.279 |
| 50 | 1.345 | 2.80 | 2.82 | −3.16 | 2.47 | 0.635 | 2.274 |
| 75 | 1.383 | 4.61 | 4.77 | −3.52 | 5.85 | 0.646 | 5.253 |
| 100 | 1.335 | 6.00 | 6.21 | −3.45 | 8.76 | 0.664 | 8.153 |
| 125 | 1.297 | 7.06 | 7.29 | −3.22 | 11.12 | 0.689 | 10.658 |
| 150 | 1.275 | 7.89 | 8.13 | −2.96 | 13.06 | 0.719 | 12.748 |
| 200 | 1.256 | 9.12 | 9.35 | −2.45 | 16.03 | 0.792 | 15.912 |
| 250 | 1.251 | 9.97 | 10.19 | −2.01 | 18.15 | 0.878 | 18.116 |
| 300 | 1.251 | 10.56 | 10.78 | −1.67 | 19.68 | 0.973 | 19.693 |
| 350 | 1.251 | 10.99 | 11.21 | −1.39 | 20.80 | 1.074 | 20.852 |
| 400 | 1.252 | 11.30 | 11.53 | −1.18 | 21.64 | 1.180 | 21.725 |
| 450 | 1.253 | 11.53 | 11.76 | −1.02 | 22.28 | 1.290 | 22.397 |
| 500 | 1.253 | 11.71 | 11.94 | −0.89 | 22.77 | 1.403 | 22.927 |
| 600 | 1.254 | 11.96 | 12.20 | −0.70 | 23.45 | 1.634 | 23.702 |
| 700 | 1.254 | 12.12 | 12.36 | −0.58 | 23.90 | 1.871 | 24.240 |
| 800 | 1.255 | 12.23 | 12.47 | −0.50 | 24.20 | 2.112 | 24.639 |
| 900 | 1.255 | 12.30 | 12.55 | −0.43 | 24.42 | 2.355 | 24.951 |
| 1000 | 1.255 | 12.36 | 12.61 | −0.39 | 24.57 | 2.600 | 25.207 |

Under 30 K the mesh is too coarse for the few modes that count.

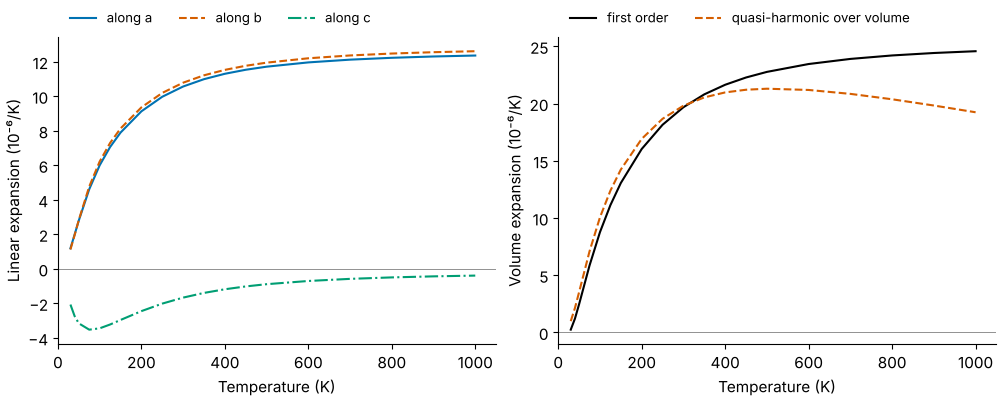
The coefficients of thermal expansion of S14, along the conventional cell's axes to first order (left) and of its volume (right). The quasi-harmonic curve ends where its least free energy leaves the volumes in the fit, or at 1,000 K.

#### The quasi-harmonic approximation over volume

At each of these volumes the cell's shape and the atoms were relaxed in the static potential, and the phonons were calculated again. Energies are in meV per atom, the static one being measured from the static minimum.

| Change (%) | Volume (Å³/atom) | Static energy | Static pressure (GPa) | Lowest mode (THz) | Mean (THz) | Phonons' free energy at 0 K | 300 K | 600 K | 900 K | In the fit |
| --- | --- | --- | --- | --- | --- | --- | --- | --- | --- | --- |
| −3.5 | 11.839 | 8.71 | 6.730 | 0.43 | 10.956 | 67.96 | 43.06 | −39.94 | −159.74 | no |
| −2.0 | 12.023 | 2.76 | 3.674 | 0.43 | 10.730 | 66.57 | 40.93 | −43.48 | −164.83 | yes |
| −1.0 | 12.145 | 0.68 | 1.782 | 0.43 | 10.580 | 65.63 | 39.44 | −46.00 | −168.46 | yes |
| 0.0 | 12.268 | 0.00 | 0.000 | 0.42 | 10.429 | 64.70 | 37.85 | −48.73 | −172.42 | yes |
| 1.0 | 12.391 | 0.62 | −1.566 | 0.41 | 10.312 | 63.97 | 36.72 | −50.65 | −175.19 | yes |
| 2.0 | 12.513 | 2.37 | −2.979 | 0.41 | 10.208 | 63.33 | 35.71 | −52.37 | −177.67 | yes |
| 3.5 | 12.697 | 6.90 | −4.858 | 0.39 | 10.062 | 62.42 | 34.13 | −55.13 | −181.69 | yes |
| 5.0 | 12.881 | 13.42 | −6.456 | 0.12i | 9.925 | 61.57 | 32.48 | −58.09 | −186.02 | no |
| 7.0 | 13.127 | 24.63 | −8.122 | 0.26 | 9.779 | 60.67 | 30.70 | −61.33 | −190.79 | no |
| 9.5 | 13.433 | 41.58 | −9.349 | 0.14 | 9.614 | 59.64 | 28.03 | −66.40 | −198.33 | no |

Modes that are imaginary or under 0.1 THz are left out of the sums, and take their entropy with them. So the fit uses the longest run of volumes round the static one in which a real lowest mode keeps a third of its frequency, the share that is left out changes by under 0.05%, the cell relaxed, and the results lie on smooth curves.

The static energy is fitted by a third-order Birch–Murnaghan curve, which gives the calculated pressures within 0.04 GPa, and the phonons' free energy by a parabola, which misses it at 300 K by at most 0.131 meV per atom. Their sum F is least at the equilibrium volume. There B = V·∂²F/∂V², α = (∂s/∂V)/B with s the entropy, and Cp = Cv + T·V·B·α².

| T (K) | Volume (Å³/atom) | B (GPa) | α volume (10⁻⁶/K) | The same to first order | Cp (J/(K mol of atoms)) |
| --- | --- | --- | --- | --- | --- |
| 0 | 12.3445 | 168.9 | 0.0 | 0.0 | 0.000 |
| 50 | 12.3450 | 169.0 | 3.5 | 2.5 | 2.315 |
| 75 | 12.3467 | 169.2 | 7.1 | 5.9 | 5.318 |
| 100 | 12.3494 | 169.2 | 10.1 | 8.8 | 8.225 |
| 125 | 12.3529 | 169.3 | 12.4 | 11.1 | 10.731 |
| 150 | 12.3570 | 169.3 | 14.2 | 13.1 | 12.820 |
| 200 | 12.3668 | 169.4 | 16.9 | 16.0 | 15.977 |
| 250 | 12.3777 | 169.5 | 18.7 | 18.1 | 18.169 |
| 300 | 12.3897 | 169.7 | 19.8 | 19.7 | 19.729 |
| 350 | 12.4022 | 170.0 | 20.5 | 20.8 | 20.867 |
| 400 | 12.4150 | 170.3 | 21.0 | 21.6 | 21.716 |
| 450 | 12.4282 | 170.7 | 21.2 | 22.3 | 22.363 |
| 500 | 12.4413 | 171.1 | 21.3 | 22.8 | 22.865 |
| 600 | 12.4678 | 172.2 | 21.2 | 23.5 | 23.580 |
| 700 | 12.4941 | 173.4 | 20.8 | 23.9 | 24.053 |
| 800 | 12.5199 | 174.9 | 20.4 | 24.2 | 24.381 |
| 900 | 12.5451 | 176.5 | 19.8 | 24.4 | 24.618 |
| 1000 | 12.5697 | 178.3 | 19.2 | 24.6 | 24.794 |

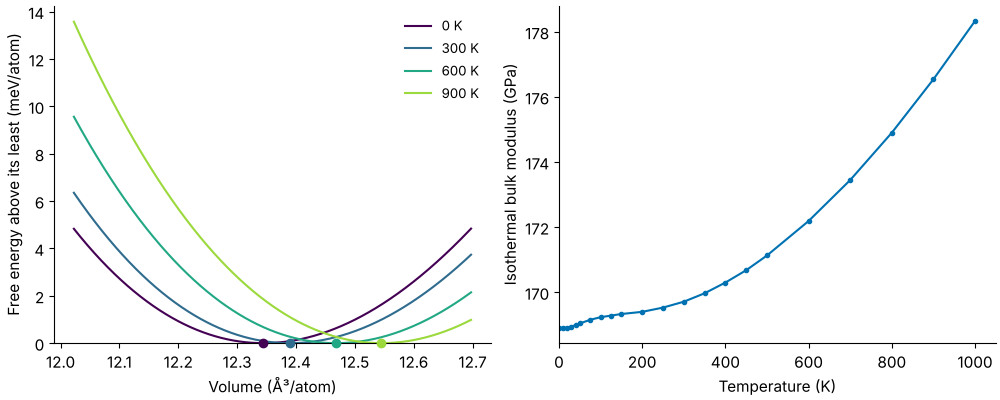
The fitted quasi-harmonic free energy of S14 against volume, each curve measured from its own lowest value, with a dot on each minimum that lies inside the range (left). The bulk modulus is the curvature at the minimum (right).

#### Error bars

The first-order calculation was repeated with a supercell of 1560 atoms, a mesh of 8×6×2 and strains of ±1.0%. Its lowest mode is 0.07 THz. At 300 K the two runs give the following.

| Run | α along a (10⁻⁶/K) | along b | along c | α volume | γ = αBV/Cv | Static B (GPa) | Cp (J/(K mol of atoms)) | Entropy (J/(K mol of atoms)) |
| --- | --- | --- | --- | --- | --- | --- | --- | --- |
| Main | 10.56 | 10.78 | −1.67 | 19.68 | 1.25 | 167.70 | 19.69 | 19.71 |
| Repeated | 10.98 | 11.16 | −3.13 | 19.01 | 1.20 | 167.11 | 19.70 | 19.71 |

The fit over volume was repeated without an outer volume.

| Fit | B (GPa) | α volume (10⁻⁶/K) |
| --- | --- | --- |
| All volumes | 169.71 | 19.81 |
| Without the smallest | 169.32 | 19.79 |
| Without the largest | 178.30 | 17.43 |

The potential was tested against r²SCAN+rVV10 in a cell of 60 atoms of S14, at rest and with every atom moved at random by about 0.06 Å along each axis, one way and then the opposite way. The part of the forces that changes sign is harmonic, and the part that keeps its sign is anharmonic.

| Part | DFT's rms force (eV/Å) | The potential's over DFT's, by least squares | Rms miss |
| --- | --- | --- | --- |
| Harmonic | 1.4917 | 0.99 | 5% |
| Anharmonic | 0.4273 | 0.98 | 4% |

Scaling each set of constants to match DFT gives a further row. The expansion goes as the cubic constants over the square of the harmonic ones, γ as their plain ratio, B as the harmonic ones, and the entropy as −1.5R times their logarithm.

| Value | Source | Arithmetic | Change |
| --- | --- | --- | --- |
| Volume expansion, first order (10⁻⁶/K) | supercell, mesh and strain | 19.01 − 19.68 | −0.67 |
| Volume expansion, first order (10⁻⁶/K) | the two theories | 19.81 − 19.68 | 0.13 |
| Volume expansion, first order (10⁻⁶/K) | the potential against DFT | 19.68 × (0.99²/0.98 − 1) | 0.00 |
| Volume expansion, quasi-harmonic over volume (10⁻⁶/K) | the two theories | 19.68 − 19.81 | −0.13 |
| Volume expansion, quasi-harmonic over volume (10⁻⁶/K) | the fit's range | 17.43 − 19.81 | −2.38 |
| Volume expansion, quasi-harmonic over volume (10⁻⁶/K) | the potential against DFT | 19.81 × (0.99²/0.98 − 1) | 0.00 |
| Grüneisen parameter, αBV/Cv | supercell, mesh and strain | 1.20 − 1.25 | −0.05 |
| Grüneisen parameter, αBV/Cv | the two theories | 0.13 × 0.0636, which is BV/Cv in 10⁶ K | 0.01 |
| Grüneisen parameter, αBV/Cv | the potential against DFT | 1.25 × (0.99/0.98 − 1) | 0.01 |
| Cp (J/(K mol of atoms)) | supercell, mesh and strain | 19.70 − 19.69 | 0.01 |
| Cp (J/(K mol of atoms)) | the expansion's bar | 2 × 0.68/23.07 × 0.20, which is Cp − Cv; 23.07 is the sum of the principal expansions without their signs | 0.01 |
| Vibrational entropy (J/(K mol of atoms)) | supercell, mesh and strain | 19.71 − 19.71 | 0.00 |
| Vibrational entropy (J/(K mol of atoms)) | the potential against DFT | 1.5R × ln 0.99 | −0.13 |
| Static bulk modulus (GPa) | supercell, mesh and strain | 167.11 − 167.70 | −0.59 |
| Static bulk modulus (GPa) | the potential against DFT | 167.70 × (1/0.99 − 1) | 1.69 |
| Bulk modulus, quasi-harmonic over volume (GPa) | the fit's range | 178.30 − 169.71 | 8.59 |
| Bulk modulus, quasi-harmonic over volume (GPa) | the potential against DFT | 169.71 × (1/0.99 − 1) | 1.71 |

A value's bar is the root of the sum of the squares of its changes, and at least one in the last place that is printed.

### The polymorph's values

| At 300 K | Value | Error bar | The bar covers |
| --- | --- | --- | --- |
| Volume expansion, first order (10⁻⁶/K) | 19.7 | ±0.7 | supercell, mesh and strain; the two theories; the potential against DFT |
| Volume expansion, quasi-harmonic over volume (10⁻⁶/K) | 19.8 | ±2.4 | the two theories; the fit's range; the potential against DFT |
| Grüneisen parameter, αBV/Cv | 1.25 | ±0.05 | supercell, mesh and strain; the two theories; the potential against DFT |
| Cp (J/(K mol of atoms)) | 19.69 | ±0.01 | supercell, mesh and strain; the expansion's bar |
| Vibrational entropy (J/(K mol of atoms)) | 19.71 | ±0.13 | supercell, mesh and strain; the potential against DFT |
| Static bulk modulus (GPa) | 167.7 | ±1.8 | supercell, mesh and strain; the potential against DFT |
| Bulk modulus, quasi-harmonic over volume (GPa) | 169.7 | ±8.8 | the fit's range; the potential against DFT |
| Cp (J/(g K)) | 0.495 | ±0.001 | supercell, mesh and strain; the expansion's bar |
| Debye temperature of the hot limit, from the mean square frequency (K) | 756 | not calculated | nothing |

The linear expansion of S14 at 300 K, to first order and in 10⁻⁶/K, is:

| Run | Along a | Along b | Along c | Least principal value | Middle | Greatest |
| --- | --- | --- | --- | --- | --- | --- |
| Main | 10.6 | 10.8 | −1.7 | −1.7 | 10.6 | 10.8 |
| Repeated with other settings | 11.0 | 11.2 | −3.1 | −3.1 | 11.0 | 11.2 |

As a test, six supercells were drawn from the harmonic phonons' own distribution of displacements, with zero-point motion. This is the rms force that the harmonic constants miss in them, as a share of the whole, at the first of 100, 300 and 600 K where it passes 40%. The test's supercell is smaller than the phonons', and has harmonic constants of its own. A large share need not shift an element's mean frequency much.

| T (K) | All atoms of S14 | O | K | V | Nb | Sb | Ta |
| --- | --- | --- | --- | --- | --- | --- | --- |
| 300 | 32% | 28% | 19% | 32% | 55% | 25% | 37% |
| 600 | 45% | 42% | 27% | 37% | 63% | 30% | 58% |

No bar covers anharmonicity beyond the quasi-harmonic level or the functional's error. The test against DFT enters only as overall ratios of the forces in a fixed cell, and strains nothing, so the potential's error can be far over these bars, most of all in the bulk modulus. In S14 45% of the rms force at 600 K isn't harmonic, so its values at that temperature and above are rough. For Nb in S14 55% of the rms force isn't harmonic at 300 K, so that element's motion is rough from there. No separate long-range electric term is added to the phonons, so the splitting of longitudinal from transverse optical modes is missing at Γ and rough near it. Values above room temperature assume that the phase survives.

The quasi-harmonic bulk modulus rises on warming here, which is suspect. The scan over volume keeps the shape of least static energy at each volume, and not that of least free energy. In another structure, where that was tested by freeing all six strains, it had left the expansion above 300 K too low. So the quasi-harmonic values are rough, most of all when hot.

## Optical properties of K4TaNbVSbO12 in polymorph S14

Values are for ordering S39 (Cm) alone. It stands for 100% of this polymorph's weight at 300 K, which includes any orderings that have no DFT of their own.

#### Set-up

The cell has 60 atoms, and these vectors in Å, which fix the axes x, y and z and all fractional coordinates: a₁ = (0.0000, -5.6171, 0.0000); a₂ = (-8.4731, 2.8085, 0.0001); a₃ = (0.0005, 0.0000, -15.5732). The ground state is that of r²SCAN+rVV10 in VASP, at 600 eV on a 3×2×1 mesh, with 486 valence electrons.

```
       N       E                     dE             d eps       ncg     rms          rms(c)
DAV:   1    -0.812256150368E+03   -0.81226E+03   -0.15525E+01  4552   0.267E+01    0.675E+01
DAV:   2    -0.812205865704E+03    0.50285E-01   -0.32156E+00  4608   0.251E+01    0.415E+01
DAV:   3    -0.822795805137E+03   -0.10590E+02   -0.12913E+01  4496   0.617E+01    0.260E+01
DAV:   4    -0.813036809784E+03    0.97590E+01   -0.81998E+00  4416   0.420E+01    0.108E+01
DAV:   5    -0.811480640586E+03    0.15562E+01   -0.16441E+00  4696   0.114E+01    0.592E+00
DAV:   6    -0.811364306820E+03    0.11633E+00   -0.44465E-01  4728   0.433E+00    0.522E+00
DAV:   7    -0.811377546668E+03   -0.13240E-01   -0.66997E-02  4776   0.208E+00    0.504E+00
DAV:   8    -0.811403560263E+03   -0.26014E-01   -0.20255E-01  4480   0.436E+00    0.569E+00
DAV:   9    -0.811307763118E+03    0.95797E-01   -0.97538E-02  4632   0.348E+00    0.355E+00
DAV:  10    -0.811299220134E+03    0.85430E-02   -0.55763E-02  4632   0.113E+00    0.228E+00
DAV:  11    -0.811297267109E+03    0.19530E-02   -0.13454E-02  4624   0.732E-01    0.155E+00
DAV:  12    -0.811295759847E+03    0.15073E-02   -0.70722E-03  4488   0.481E-01    0.752E-01
DAV:  13    -0.811295666990E+03    0.92857E-04   -0.30533E-03  4448   0.374E-01    0.382E-01
DAV:  14    -0.811295630755E+03    0.36236E-04   -0.82488E-04  3544   0.198E-01    0.201E-01
DAV:  15    -0.811295609133E+03    0.21622E-04   -0.37371E-04  3288   0.132E-01    0.573E-02
DAV:  16    -0.811295607228E+03    0.19044E-05   -0.10948E-04  2936   0.102E-01
   1 F= -.81129561E+03 E0= -.81129561E+03  d E =-.505058E-12
```

Its density was then held while many empty bands were found on other meshes. ε₂ is the sum of the squared dipoles of all the vertical transitions at each energy, broadened by Gaussians of 0.1 eV, since tetrahedra need too much memory in so large a cell. This treats electrons and holes as independent, so it has no excitons, no local fields and no transitions that need a phonon. These are the optical run's main settings.

```
ENCUT = 600
NBANDS = 456
ISMEAR = 0
SIGMA = 0.1
METAGGA = R2SCAN
LUSE_VDW = True
BPARAM = 11.95
CPARAM = 0.0093
ICHARG = 11
LOPTICS = True
OMEGAMAX = 120
NEDOS = 12001
CSHIFT = 1e-06
```

#### Convergence

On the 3×2×1 mesh VASP's real part begins with the static tensor:

```
  frequency dependent      REAL DIELECTRIC FUNCTION (independent particle, no local field effects) density-density
     E(ev)        X           Y           Z
    0.000000    4.601850    5.002608    5.027758
```

On the 4×3×2 mesh VASP's real part begins with the static tensor:

```
  frequency dependent      REAL DIELECTRIC FUNCTION (independent particle, no local field effects) density-density
     E(ev)        X           Y           Z
    0.000000    4.608322    4.956287    4.996026
```

| Mesh | Distinct points | Bands | Complete to (eV) | Least direct gap (eV) | ε₁(0) along x | Along y | Along z | Mean |
| --- | --- | --- | --- | --- | --- | --- | --- | --- |
| 3×2×1 | 4 | 456 | 21.28 | 2.643 | 4.602 | 5.002 | 5.027 | 4.877 |
| 4×3×2 | 14 | 464 | 22.03 | 2.611 | 4.608 | 4.956 | 4.995 | 4.853 |

A run is complete up to its top band's lowest level, measured from the valence top. VASP rounds the number of bands up to suit its processors, so two meshes can have unlike numbers. The finer mesh is the one used from here on. As a check, the static limit was also summed directly from the dipoles at the mesh's points, as ε = 1 + (8π e²/V) Σ w r²/ΔE, where r² is the squared dipole as a mean over x, y and z, with e² = 14.400 eV Å, V = 741.19 Å³ and w each point's weight with its spins. That gives 4.853, against 4.854 from VASP. Up to 19 eV, where both runs are complete, this sum is 4.470 on the coarser mesh and 4.430 on the finer. The table shows how this sum and the oscillator strengths build up with the transitions' energy.

| Up to (eV) | ε₁(0) so far | Electrons' worth of strength |
| --- | --- | --- |
| 3 | 1.002 | 0.01 |
| 4 | 1.456 | 3.31 |
| 5 | 2.189 | 11.31 |
| 6 | 2.790 | 21.06 |
| 7 | 3.147 | 29.04 |
| 8 | 3.321 | 34.26 |
| 9 | 3.467 | 39.94 |
| 10 | 3.648 | 48.85 |
| 12 | 3.973 | 69.75 |
| 14 | 4.172 | 87.62 |
| 16 | 4.299 | 102.91 |
| 18 | 4.391 | 117.04 |
| 20 | 4.470 | 132.43 |
| 22 | 4.609 | 165.74 |
| 24 | 4.754 | 206.30 |
| 26 | 4.787 | 217.04 |
| 28 | 4.796 | 220.67 |
| 30 | 4.802 | 223.56 |
| all | 4.853 | 267.85 |

A complete set of bands would give about the cell's 486 electrons, so 218 are missing, all in transitions above 22.03 eV. One electron's strength at the energy ΔE adds (4π e² ħ²/mV)/ΔE² = 1.86 eV²/ΔE² to the static permittivity. So the permittivity here is too low, by at most 218 × 1.86/22.03² = 0.84, and by less as far as those transitions lie higher.

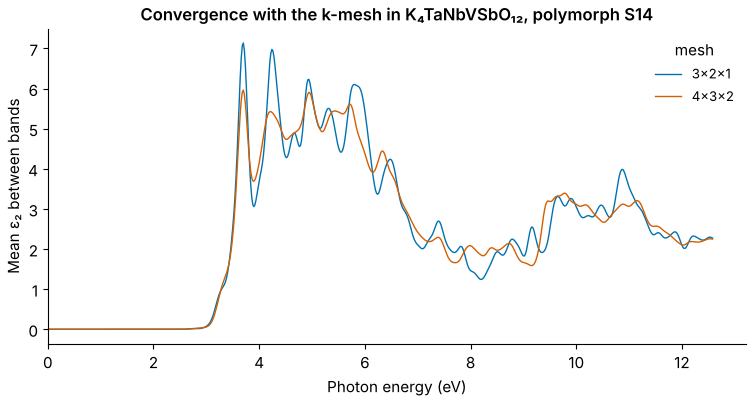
The mean ε₂ of transitions between bands on each k-mesh, as calculated, with no shift and no further smoothing.

#### The gap

The band edges were sought on the finer mesh and in a further run at the held density, at Γ and at the band edges' own points. These are VASP's levels in eV round the gap, where the edges and the least direct gap lie.

```
 k-point     2 :      -0.2000    0.3333    0.0000
  band No.  band energies     occupation
    242       4.3804      2.00000
    243       4.5799      2.00000
    244       7.1761      0.00000
    245       7.2463      0.00000
 k-point     3 :       0.0000    0.0000    0.0000
  band No.  band energies     occupation
    242       4.3768      2.00000
    243       4.3881      2.00000
    244       7.1662      0.00000
    245       7.1683      0.00000
```

So r²SCAN+rVV10 has the valence top at (-0.2, 0.333, 0) and the conduction bottom at Γ, and its gap is 7.1662 − 4.5799 = 2.586 eV. The least direct gap is 2.596 eV, at (-0.2, 0.333, 0).

A semilocal functional tends to make gaps too narrow, so the levels were calculated again in the hybrid HSE06. A gap needs fewer k-points than a spectrum does. It was run at 500 eV on a 3×2×1 mesh, with the band edges' own points added at no weight where the mesh lacks them. r²SCAN was run first with the same settings and no rVV10, to give the starting orbitals and a gap to compare with.

```
 k-point     3 :       0.0000    0.5000    0.0000
  band No.  band energies     occupation
    242       4.5937      2.00000
    243       4.6171      2.00000
    244       7.2627      0.00000
    245       7.3227      0.00000
 k-point     1 :       0.0000    0.0000    0.0000
  band No.  band energies     occupation
    242       4.3916      2.00000
    243       4.4029      2.00000
    244       7.1829      0.00000
    245       7.1861      0.00000
 k-point     5 :      -0.2000    0.3333    0.0000
  band No.  band energies     occupation
    242       4.3951      2.00000
    243       4.5933      2.00000
    244       7.1930      0.00000
    245       7.2631      0.00000
```

Its gap is 7.1829 − 4.6171 = 2.566 eV, and its least direct gap among these few points 2.600 eV. The hybrid then took these settings and cycles.

```
ENCUT = 500
NBANDS = 272
GGA = PE
LHFCALC = True
HFSCREEN = 0.20787
PRECFOCK = Fast
```

```
       N       E                     dE             d eps       ncg     rms          rms(c)
DAV:   1    -0.573522549536E+03   -0.57352E+03   -0.10230E+01  4592   0.199E+01    0.919E+01
DAV:   2    -0.573473224386E+03    0.49325E-01   -0.15780E+00  5312   0.863E+00    0.136E+02
DAV:   3    -0.573492076856E+03   -0.18852E-01   -0.41510E-01  5376   0.393E+00    0.137E+02
DAV:   4    -0.573477916055E+03    0.14161E-01   -0.98483E-02  4992   0.172E+00    0.125E+02
DAV:   5    -0.573477570185E+03    0.34587E-03   -0.55539E-02  4864   0.111E+00    0.108E+02
DAV:   6    -0.573480018218E+03   -0.24480E-02   -0.15729E-02  4032   0.672E-01    0.900E+01
DAV:   7    -0.573481045937E+03   -0.10277E-02   -0.55854E-03  2736   0.561E-01    0.732E+01
DAV:   8    -0.573482198920E+03   -0.11530E-02   -0.33480E-03  2272   0.440E-01    0.575E+01
DAV:   9    -0.573482944055E+03   -0.74514E-03   -0.22977E-03  2064   0.471E-01    0.452E+01
DAV:  10    -0.573483507271E+03   -0.56322E-03   -0.18115E-03  2080   0.429E-01
   1 F= -.57348351E+03 E0= -.57348351E+03  d E =-.223197E-24
```

These are its levels at every point that was run.

```
 k-point     1 :       0.0000    0.0000    0.0000
  band No.  band energies     occupation
    242       3.6373      2.00000
    243       3.6455      2.00000
    244       7.5167      0.00000
    245       7.5281      0.00000
 k-point     2 :       0.3333    0.0000    0.0000
  band No.  band energies     occupation
    242       3.8006      2.00000
    243       3.8087      2.00000
    244       7.5716      0.00000
    245       7.6245      0.00000
 k-point     3 :       0.0000    0.5000    0.0000
  band No.  band energies     occupation
    242       3.8476      2.00000
    243       3.8708      2.00000
    244       7.6337      0.00000
    245       7.6949      0.00000
 k-point     4 :       0.3333    0.5000    0.0000
  band No.  band energies     occupation
    242       3.7125      2.00000
    243       3.7254      2.00000
    244       7.5492      0.00000
    245       7.5827      0.00000
 k-point     5 :      -0.2000    0.3333    0.0000
  band No.  band energies     occupation
    242       3.6395      2.00000
    243       3.8471      2.00000
    244       7.5358      0.00000
    245       7.6168      0.00000
```

The valence top lies at (0, 0.5, 0) and the conduction bottom at Γ, so the gap is 7.5167 − 3.8708 = 3.646 eV. Among these points the least direct gap is 3.689 eV, at (-0.2, 0.333, 0). At the same settings the hybrid thus changes the gap by +1.080 eV. Those settings, with no rVV10, a lower cutoff and fewer points, take the gap from r²SCAN+rVV10's 2.586 to 2.566 eV, which no error bar here covers. Against the gap of the spectrum's own bands, HSE06's lies 3.6459 − 2.5863 = 1.0596 eV higher. Moving all their empty levels up by that puts their least direct gap at 2.596 + 1.060 = 3.66 eV.

For an error bar both were run again on a 2×2×1 mesh. First r²SCAN, then HSE06:

```
 k-point     3 :       0.0000    0.5000    0.0000
  band No.  band energies     occupation
    242       4.5967      2.00000
    243       4.6203      2.00000
    244       7.2644      0.00000
    245       7.3246      0.00000
 k-point     1 :       0.0000    0.0000    0.0000
  band No.  band energies     occupation
    242       4.3948      2.00000
    243       4.4061      2.00000
    244       7.1843      0.00000
    245       7.1871      0.00000
```

```
 k-point     3 :       0.0000    0.5000    0.0000
  band No.  band energies     occupation
    242       3.8492      2.00000
    243       3.8711      2.00000
    244       7.6311      0.00000
    245       7.6923      0.00000
 k-point     1 :       0.0000    0.0000    0.0000
  band No.  band energies     occupation
    242       3.6376      2.00000
    243       3.6461      2.00000
    244       7.5134      0.00000
    245       7.5255      0.00000
```

Here the gaps are 7.1843 − 4.6203 = 2.564 eV and 7.5134 − 3.8711 = 3.642 eV, so the hybrid's change is +1.078 eV. HSE06's gaps on the two meshes differ by |3.6459 − 3.6423| = 0.0036 eV.

Heavy atoms' orbitals make up part of the band edges, so r²SCAN was also run with spinors and spin–orbit coupling, self-consistently on a 2×2×1 mesh with the band edges' own points added. These are the edges without the coupling, and then with it, where each level holds one electron.

```
 k-point     3 :       0.0000    0.5000    0.0000
  band No.  band energies     occupation
    242       4.5968      2.00000
    243       4.6204      2.00000
    244       7.2646      0.00000
    245       7.3250      0.00000
 k-point     1 :       0.0000    0.0000    0.0000
  band No.  band energies     occupation
    242       4.3949      2.00000
    243       4.4062      2.00000
    244       7.1845      0.00000
    245       7.1874      0.00000
```

```
 k-point     3 :       0.0000    0.5000    0.0000
  band No.  band energies     occupation
    483       4.5973      1.00000
    484       4.5973      1.00000
    485       4.6231      1.00000
    486       4.6231      1.00000
    487       7.2531      0.00000
    488       7.2531      0.00000
    489       7.3163      0.00000
    490       7.3164      0.00000
 k-point     1 :       0.0000    0.0000    0.0000
  band No.  band energies     occupation
    483       4.3960      1.00000
    484       4.3960      1.00000
    485       4.4075      1.00000
    486       4.4075      1.00000
    487       7.1561      0.00000
    488       7.1561      0.00000
    489       7.2025      0.00000
    490       7.2025      0.00000
```

The gap goes from 7.1845 − 4.6204 = 2.564 eV to 7.1561 − 4.6231 = 2.533 eV, a change of -0.031 eV. Added to HSE06's gap, that gives 3.61 eV. The spectrum below leaves the coupling out.

#### Which transitions are allowed

A transition's oscillator strength along an axis is f = ΔE |r|² / (ħ²/2m), with r the dipole between its two states, read from VASP's file WAVEDER. It is added up over degenerate levels, for one spin. ħ²/2m is 3.810 eV Å². Here and below, physical constants are CODATA's. V1 is the highest filled band and C1 the lowest empty one. Here a transition counts as allowed if f reaches 0.05 along some axis, as forbidden if it stays under 0.001, and as weak in between. These are the lowest at the points of the further run, among those from at most the 11 highest filled bands to at most the 7 lowest empty ones, with r²SCAN+rVV10's own energies.

At (0.25, 0, 0):

| ΔE (eV) | From | To | r² along x, y, z (Å²) | f along x | f along y | f along z | Kind |
| --- | --- | --- | --- | --- | --- | --- | --- |
| 2.611 | V1 (O p 99%) | C1 (V d 73% and O p 19%) | 0.0000, 0.0000, 0.0001 | 0.0000 | 0.0000 | 0.0001 | forbidden |
| 2.644 | V1 (O p 99%) | C2 (V d 61% and O p 19%) | 0.0001, 0.0001, 0.0004 | 0.0001 | 0.0000 | 0.0003 | forbidden |
| 2.681 | V2 (O p 99%) | C1 (V d 73% and O p 19%) | 0.0001, 0.0000, 0.0001 | 0.0000 | 0.0000 | 0.0001 | forbidden |
| 2.714 | V2 (O p 99%) | C2 (V d 61% and O p 19%) | 0.0007, 0.0007, 0.0003 | 0.0005 | 0.0005 | 0.0002 | forbidden |
| 2.736 | V1 (O p 99%) | C3 (V d 65% and O p 20%) | 0.0001, 0.0001, 0.0004 | 0.0001 | 0.0001 | 0.0003 | forbidden |
| 2.806 | V2 (O p 99%) | C3 (V d 65% and O p 20%) | 0.0004, 0.0000, 0.0004 | 0.0003 | 0.0000 | 0.0003 | forbidden |
| 2.829 | V1 (O p 99%) | C4 (V d 67% and O p 20%) | 0.0000, 0.0000, 0.0001 | 0.0000 | 0.0000 | 0.0001 | forbidden |
| 2.899 | V2 (O p 99%) | C4 (V d 67% and O p 20%) | 0.0008, 0.0002, 0.0004 | 0.0006 | 0.0002 | 0.0003 | forbidden |
| 2.938 | V1 (O p 99%) | C5 (V d 70% and O p 20%) | 0.0004, 0.0016, 0.0000 | 0.0003 | 0.0012 | 0.0000 | weak |
| 3.009 | V2 (O p 99%) | C5 (V d 70% and O p 20%) | 0.0000, 0.0000, 0.0008 | 0.0000 | 0.0000 | 0.0006 | forbidden |
| 3.065 | V3 (O p 98%) | C1 (V d 73% and O p 19%) | 0.0001, 0.0000, 0.0000 | 0.0001 | 0.0000 | 0.0000 | forbidden |
| 3.079 | V4 (O p 98%) | C1 (V d 73% and O p 19%) | 0.0001, 0.0001, 0.0001 | 0.0001 | 0.0000 | 0.0001 | forbidden |

At (-0.2, 0.333, 0):

| ΔE (eV) | From | To | r² along x, y, z (Å²) | f along x | f along y | f along z | Kind |
| --- | --- | --- | --- | --- | --- | --- | --- |
| 2.596 | V1 (O p 100%) | C1 (V d 60%, O p 18% and Nb d 10%) | 0.0001, 0.0001, 0.0004 | 0.0001 | 0.0001 | 0.0003 | forbidden |
| 2.666 | V1 (O p 100%) | C2 (V d 70% and O p 19%) | 0.0000, 0.0000, 0.0002 | 0.0000 | 0.0000 | 0.0001 | forbidden |
| 2.739 | V1 (O p 100%) | C3 (V d 67% and O p 20%) | 0.0001, 0.0001, 0.0004 | 0.0001 | 0.0001 | 0.0003 | forbidden |
| 2.796 | V2 (O p 98%) | C1 (V d 60%, O p 18% and Nb d 10%) | 0.0015, 0.0015, 0.0003 | 0.0011 | 0.0011 | 0.0002 | weak |
| 2.821 | V1 (O p 100%) | C4 (V d 67% and O p 20%) | 0.0000, 0.0000, 0.0001 | 0.0000 | 0.0000 | 0.0001 | forbidden |
| 2.866 | V2 (O p 98%) | C2 (V d 70% and O p 19%) | 0.0002, 0.0000, 0.0003 | 0.0001 | 0.0000 | 0.0002 | forbidden |
| 2.929 | V3 (O p 98%) | C1 (V d 60%, O p 18% and Nb d 10%) | 0.0000, 0.0001, 0.0000 | 0.0000 | 0.0001 | 0.0000 | forbidden |
| 2.933 | V4 (O p 98%) | C1 (V d 60%, O p 18% and Nb d 10%) | 0.0007, 0.0003, 0.0000 | 0.0005 | 0.0002 | 0.0000 | forbidden |
| 2.938 | V2 (O p 98%) | C3 (V d 67% and O p 20%) | 0.0011, 0.0001, 0.0002 | 0.0008 | 0.0001 | 0.0002 | forbidden |
| 2.949 | V5 (O p 98%) | C1 (V d 60%, O p 18% and Nb d 10%) | 0.0006, 0.0007, 0.0001 | 0.0004 | 0.0005 | 0.0001 | forbidden |
| 2.987 | V6 (O p 98%) | C1 (V d 60%, O p 18% and Nb d 10%) | 0.0001, 0.0000, 0.0001 | 0.0001 | 0.0000 | 0.0000 | forbidden |
| 2.999 | V3 (O p 98%) | C2 (V d 70% and O p 19%) | 0.0000, 0.0001, 0.0000 | 0.0000 | 0.0000 | 0.0000 | forbidden |

At Γ:

| ΔE (eV) | From | To | r² along x, y, z (Å²) | f along x | f along y | f along z | Kind |
| --- | --- | --- | --- | --- | --- | --- | --- |
| 2.778 | V1 (O p 99%) | C1 (V d 60% and O p 19%) | 0.0000, 0.0027, 0.0000 | 0.0000 | 0.0020 | 0.0000 | weak |
| 2.780 | V1 (O p 99%) | C2 (V d 58%, O p 18% and Nb d 13%) | 0.0034, 0.0000, 0.0002 | 0.0024 | 0.0000 | 0.0001 | weak |
| 2.789 | V2 (O p 99%) | C1 (V d 60% and O p 19%) | 0.0000, 0.0010, 0.0000 | 0.0000 | 0.0007 | 0.0000 | forbidden |
| 2.792 | V2 (O p 99%) | C2 (V d 58%, O p 18% and Nb d 13%) | 0.0001, 0.0000, 0.0001 | 0.0001 | 0.0000 | 0.0001 | forbidden |
| 2.925 | V3 (O p 97%) | C1 (V d 60% and O p 19%) | 0.0028, 0.0000, 0.0019 | 0.0022 | 0.0000 | 0.0014 | weak |
| 2.927 | V3 (O p 97%) | C2 (V d 58%, O p 18% and Nb d 13%) | 0.0000, 0.0017, 0.0000 | 0.0000 | 0.0013 | 0.0000 | weak |
| 2.931 | V4 (O p 97%) | C1 (V d 60% and O p 19%) | 0.0001, 0.0000, 0.0015 | 0.0001 | 0.0000 | 0.0011 | weak |
| 2.934 | V4 (O p 97%) | C2 (V d 58%, O p 18% and Nb d 13%) | 0.0000, 0.0000, 0.0000 | 0.0000 | 0.0000 | 0.0000 | forbidden |
| 2.948 | V1 (O p 99%) | C3 (V d 68% and O p 23%) | 0.0000, 0.0001, 0.0000 | 0.0000 | 0.0001 | 0.0000 | forbidden |
| 2.960 | V2 (O p 99%) | C3 (V d 68% and O p 23%) | 0.0000, 0.0000, 0.0000 | 0.0000 | 0.0000 | 0.0000 | forbidden |
| 2.976 | V5 (O p 98%) | C1 (V d 60% and O p 19%) | 0.0000, 0.0003, 0.0000 | 0.0000 | 0.0002 | 0.0000 | forbidden |
| 2.978 | V5 (O p 98%) | C2 (V d 58%, O p 18% and Nb d 13%) | 0.0016, 0.0000, 0.0008 | 0.0012 | 0.0000 | 0.0006 | weak |

The lowest transition, at (-0.2, 0.333, 0), goes from O p 100% to V d 60%, O p 18% and Nb d 10%. It is forbidden. None of the transitions listed is allowed.

#### The spectrum

These are rows of VASP's imaginary part, every 0.1 eV and then every 0.5, on the 4×3×2 mesh, from just under the gap, before any shift.

```
  frequency dependent IMAGINARY DIELECTRIC FUNCTION (independent particle, no local field effects) density-density
     E(ev)      X         Y         Z
    2.300000    0.000000    0.000000    0.000000
    2.400000    0.000006    0.000003    0.000005
    2.500000    0.000324    0.000139    0.000205
    2.600000    0.003176    0.001386    0.002148
    2.700000    0.009661    0.005377    0.011236
    2.800000    0.017668    0.012162    0.034467
    2.900000    0.029255    0.022390    0.051725
    3.000000    0.045017    0.049814    0.082345
    3.100000    0.132869    0.180662    0.230266
    3.200000    0.519108    0.558342    0.641824
    3.300000    1.087206    1.022534    1.175058
    3.400000    1.077431    1.275537    2.105256
    3.500000    1.000846    1.774323    4.347277
    3.600000    1.729164    2.916349    8.507345
    3.700000    2.628114    4.160738   11.011978
    3.800000    2.213487    3.512757    7.844819
    3.900000    2.111008    3.802223    5.132878
    4.000000    2.439914    5.363539    4.580248
    4.100000    2.766758    8.205697    3.995297
    4.200000    3.690967    8.765861    3.798563
    4.300000    4.418092    7.293012    4.185621
    4.400000    4.043030    6.341233    4.768414
    4.500000    3.553489    5.550742    5.049103
    4.600000    3.745914    5.473569    5.285918
    4.700000    4.874420    4.683698    5.219862
    4.800000    6.228447    3.876833    5.311992
    4.900000    7.503723    3.751674    6.153955
    5.000000    7.900841    3.731360    5.472892
    5.100000    6.852746    3.914721    4.725338
    5.200000    5.185937    5.091763    4.527509
    5.300000    4.351676    6.940800    4.317183
    5.400000    4.689696    7.031144    4.516328
    5.500000    5.567389    5.946010    4.785889
    5.600000    5.882704    5.806782    4.451977
    5.700000    5.918800    6.151838    4.712055
    5.800000    5.312751    5.565723    4.983999
    5.900000    5.041425    4.478848    4.781556
    6.000000    4.971411    4.105250    4.058814
    6.100000    4.257833    4.059873    3.646362
    6.200000    4.019866    4.232698    3.654299
    6.300000    4.097024    5.093840    3.986796
    6.400000    4.064196    4.773185    3.979074
    6.500000    3.958235    3.970602    3.703832
    6.600000    3.742593    3.531222    3.442143
    6.700000    3.281381    3.132190    3.103689
    6.800000    2.787923    2.695474    3.237320
    6.900000    2.492146    2.314979    3.155309
    7.000000    2.173987    2.184178    2.913704
    7.100000    1.962387    2.185340    2.643751
    7.200000    1.995623    2.206082    2.352586
    7.300000    2.060039    2.304586    2.297966
    7.400000    2.136368    2.576799    2.162496
    7.500000    1.943771    2.507549    1.720953
    7.600000    1.663675    1.978797    1.568260
    7.700000    1.647344    1.718865    1.611405
    7.800000    1.876435    1.804342    1.518757
    7.900000    2.638985    1.737634    1.573765
    8.000000    2.975776    1.578865    1.669931
    8.100000    2.355699    1.682023    1.865334
    8.200000    2.071637    1.677340    1.825031
    8.300000    1.939011    1.914776    1.816650
    8.400000    1.811606    2.394058    1.897993
    8.500000    1.770455    2.257850    1.865288
    8.600000    1.894073    2.190959    1.965413
    8.700000    1.835745    2.445283    2.117888
    8.800000    1.699130    2.326434    2.110108
    8.900000    1.593608    1.954923    1.809826
    9.000000    1.531843    1.757255    1.717781
    9.100000    1.572876    1.582720    1.672118
    9.200000    1.634753    1.634704    1.587601
    9.300000    2.533798    2.168641    1.602518
    9.400000    4.447128    2.650498    1.852978
    9.500000    3.999654    3.264070    2.236627
    9.600000    3.406830    4.150127    2.308274
    9.700000    3.425192    4.254737    2.265789
    9.800000    3.486868    4.237603    2.433707
    9.900000    3.041356    3.922326    2.641195
   10.000000    2.986384    3.736721    2.679788
   10.100000    3.104946    3.078432    3.033286
   10.200000    3.189372    2.887284    3.168412
   10.300000    3.070002    2.921320    2.845801
   10.400000    2.856885    2.829771    2.676324
   10.500000    2.577591    2.678030    2.772216
   10.600000    2.539762    2.793974    2.891684
   10.700000    2.700044    2.904711    3.062430
   10.800000    2.969415    2.997196    3.133665
   10.900000    2.991136    3.240923    3.106388
   11.000000    3.033008    3.213361    2.972920
   11.100000    3.219615    3.275107    3.017055
   11.200000    3.398694    3.107007    2.986416
   11.300000    3.038448    2.770499    2.771911
   11.400000    2.607067    2.531023    2.675308
   11.500000    2.441010    2.571382    2.677397
   11.600000    2.388732    2.592716    2.567527
   11.700000    2.337983    2.421523    2.491053
   11.800000    2.399685    2.236475    2.332285
   11.900000    2.361977    2.069972    2.163115
   12.000000    2.264209    1.954414    2.083948
   12.100000    2.356719    1.992330    2.089223
   12.200000    2.395690    2.108793    2.042399
   12.300000    2.289445    2.105130    2.106803
   12.400000    2.210782    2.197866    2.210266
   12.500000    2.132636    2.330271    2.289837
   13.000000    1.989707    2.113159    2.236301
   13.500000    1.841956    1.594095    1.963302
   14.000000    1.733424    1.700906    1.764899
   14.500000    1.609416    1.659178    1.632916
   15.000000    1.327397    1.439594    1.457232
   15.500000    1.323447    1.282018    1.350789
   16.000000    1.455376    1.437769    1.279576
   16.500000    1.323661    1.279409    1.449779
   17.000000    1.180649    1.248339    1.201326
   17.500000    1.146688    1.047857    1.133265
   18.000000    1.053557    1.152889    1.168867
   18.500000    1.235086    1.133087    1.142872
   19.000000    1.163346    1.111073    1.185996
   19.500000    1.153731    1.236241    1.226999
   20.000000    1.440496    1.425308    1.555578
   20.500000    1.899927    1.755967    1.925925
   21.000000    2.516782    2.325229    2.565007
   21.500000    2.665168    2.724675    2.470198
   22.000000    2.580607    2.470325    2.657546
```

Every transition under 30 eV was moved up by the 1.060 eV that brings the gap to HSE06's, with its dipole kept, and ε₁ was found again. That takes the mean static permittivity from 4.85 to 4.33, with principal values from 4.14 to 4.43.

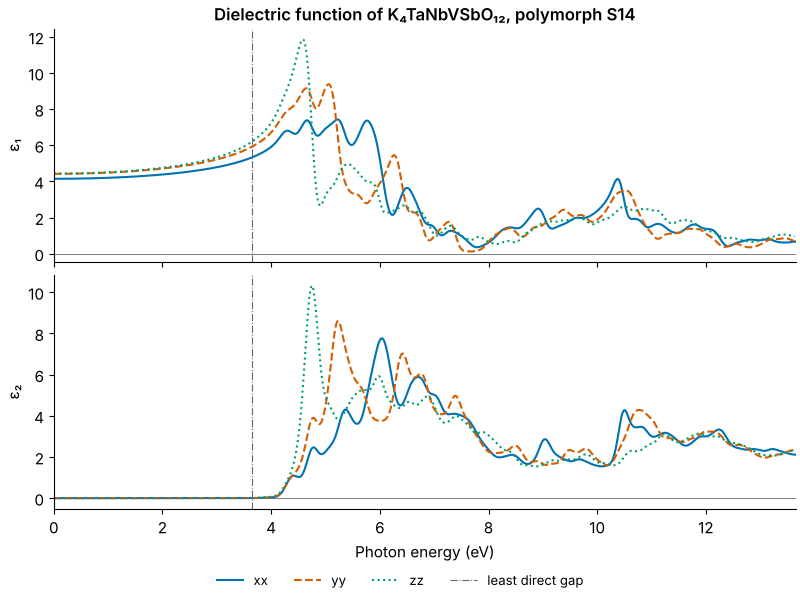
The real (top) and imaginary (bottom) diagonal parts of the dielectric tensor from independent transitions in r²SCAN+rVV10, moved up by 1.06 eV to HSE06's gap, smoothed by 0.05 eV.

The table gives the tensor that results, in the axes above, each value as a mean over 0.02 eV. The complex index is n + ik = √ε, the absorption coefficient is α = 4πk/λ, and the reflectance face on is |(√ε − 1)/(√ε + 1)|². In the table n, k and α are those of the mean of the tensor's diagonal, and R is the mean over its three principal polarisations.

| Energy (eV) | ε₁ xx | ε₁ yy | ε₁ zz | ε₁ xz | ε₂ xx | ε₂ yy | ε₂ zz | ε₂ xz | n | k | α (1/µm) | R (%) |
| --- | --- | --- | --- | --- | --- | --- | --- | --- | --- | --- | --- | --- |
| 0.0 | 4.14 | 4.42 | 4.43 | -0.01 | 0.00 | 0.00 | 0.00 | 0.00 | 2.081 | 0.000 | 0.00 | 12.3 |
| 0.5 | 4.16 | 4.43 | 4.45 | -0.01 | 0.00 | 0.00 | 0.00 | 0.00 | 2.085 | 0.000 | 0.00 | 12.4 |
| 1.0 | 4.20 | 4.48 | 4.50 | -0.01 | 0.00 | 0.00 | 0.00 | 0.00 | 2.096 | 0.000 | 0.00 | 12.5 |
| 1.5 | 4.27 | 4.57 | 4.60 | -0.01 | 0.00 | 0.00 | 0.00 | 0.00 | 2.116 | 0.000 | 0.00 | 12.8 |
| 2.0 | 4.38 | 4.71 | 4.75 | -0.01 | 0.00 | 0.00 | 0.00 | 0.00 | 2.148 | 0.000 | 0.00 | 13.3 |
| 2.5 | 4.54 | 4.91 | 4.98 | -0.01 | 0.00 | 0.00 | 0.00 | 0.00 | 2.193 | 0.000 | 0.00 | 14.0 |
| 2.7 | 4.63 | 5.02 | 5.10 | -0.02 | 0.00 | 0.00 | 0.00 | 0.00 | 2.217 | 0.000 | 0.00 | 14.3 |
| 2.8 | 4.67 | 5.08 | 5.17 | -0.02 | 0.00 | 0.00 | 0.00 | 0.00 | 2.230 | 0.000 | 0.00 | 14.5 |
| 2.9 | 4.73 | 5.14 | 5.24 | -0.02 | 0.00 | 0.00 | 0.00 | 0.00 | 2.244 | 0.000 | 0.00 | 14.7 |
| 3.0 | 4.78 | 5.21 | 5.33 | -0.02 | 0.00 | 0.00 | 0.00 | 0.00 | 2.260 | 0.000 | 0.00 | 14.9 |
| 3.1 | 4.84 | 5.29 | 5.42 | -0.02 | 0.00 | 0.00 | 0.00 | 0.00 | 2.277 | 0.000 | 0.00 | 15.2 |
| 3.2 | 4.91 | 5.38 | 5.53 | -0.02 | 0.00 | 0.00 | 0.00 | 0.00 | 2.296 | 0.000 | 0.00 | 15.4 |
| 3.3 | 4.99 | 5.48 | 5.64 | -0.02 | 0.00 | 0.00 | 0.00 | 0.00 | 2.317 | 0.000 | 0.00 | 15.7 |
| 3.4 | 5.07 | 5.58 | 5.77 | -0.03 | 0.00 | 0.00 | 0.00 | 0.00 | 2.340 | 0.000 | 0.00 | 16.1 |
| 3.5 | 5.16 | 5.70 | 5.93 | -0.03 | 0.00 | 0.00 | 0.00 | 0.00 | 2.366 | 0.000 | 0.00 | 16.4 |
| 3.6 | 5.27 | 5.84 | 6.10 | -0.03 | 0.00 | 0.00 | 0.00 | 0.00 | 2.395 | 0.000 | 0.00 | 16.9 |
| 3.7 | 5.39 | 6.00 | 6.31 | -0.03 | 0.01 | 0.00 | 0.00 | 0.00 | 2.429 | 0.001 | 0.03 | 17.3 |
| 3.8 | 5.53 | 6.19 | 6.56 | -0.04 | 0.01 | 0.01 | 0.02 | 0.01 | 2.469 | 0.003 | 0.10 | 17.9 |
| 3.9 | 5.69 | 6.41 | 6.85 | -0.05 | 0.02 | 0.02 | 0.04 | 0.01 | 2.514 | 0.005 | 0.21 | 18.5 |
| 4.0 | 5.90 | 6.70 | 7.22 | -0.07 | 0.03 | 0.03 | 0.06 | 0.01 | 2.570 | 0.008 | 0.32 | 19.3 |
| 4.1 | 6.19 | 7.09 | 7.74 | -0.09 | 0.06 | 0.08 | 0.11 | 0.00 | 2.647 | 0.016 | 0.67 | 20.3 |
| 4.2 | 6.61 | 7.58 | 8.44 | -0.13 | 0.25 | 0.31 | 0.37 | -0.02 | 2.747 | 0.056 | 2.38 | 21.7 |
| 4.3 | 6.87 | 7.94 | 9.14 | -0.14 | 0.79 | 0.77 | 0.85 | -0.08 | 2.830 | 0.142 | 6.19 | 22.8 |
| 4.4 | 6.63 | 8.10 | 10.03 | -0.12 | 1.16 | 1.13 | 1.46 | -0.10 | 2.881 | 0.217 | 9.69 | 23.5 |
| 4.5 | 6.66 | 8.53 | 11.27 | -0.17 | 0.97 | 1.41 | 2.78 | -0.15 | 2.984 | 0.288 | 13.15 | 24.8 |
| 4.6 | 7.28 | 9.12 | 12.25 | -0.13 | 1.18 | 2.12 | 5.74 | -0.33 | 3.127 | 0.482 | 22.46 | 27.1 |
| 4.7 | 7.45 | 9.16 | 9.83 | 0.16 | 2.20 | 3.60 | 10.28 | -0.31 | 3.092 | 0.866 | 41.26 | 29.2 |
| 4.8 | 6.55 | 7.87 | 4.05 | 0.17 | 2.57 | 4.01 | 10.21 | -0.10 | 2.690 | 1.040 | 50.60 | 28.2 |
| 4.9 | 6.55 | 8.29 | 2.31 | 0.11 | 2.05 | 3.37 | 6.36 | -0.03 | 2.516 | 0.781 | 38.78 | 25.2 |
| 5.0 | 6.95 | 9.25 | 3.32 | 0.00 | 2.24 | 4.38 | 4.79 | 0.01 | 2.649 | 0.717 | 36.36 | 24.4 |
| 5.1 | 7.13 | 9.55 | 3.61 | -0.09 | 2.57 | 6.42 | 4.41 | -0.04 | 2.726 | 0.819 | 42.34 | 25.3 |
| 5.2 | 7.48 | 7.35 | 4.06 | -0.20 | 3.02 | 8.94 | 3.78 | -0.15 | 2.693 | 0.974 | 51.34 | 26.0 |
| 5.3 | 7.26 | 4.43 | 4.76 | -0.22 | 4.17 | 8.12 | 3.93 | -0.39 | 2.567 | 1.053 | 56.57 | 26.2 |
| 5.4 | 6.19 | 3.62 | 5.03 | -0.08 | 4.35 | 6.88 | 4.41 | -0.69 | 2.462 | 1.058 | 57.93 | 25.4 |
| 5.5 | 5.93 | 3.28 | 4.81 | 0.42 | 3.76 | 5.96 | 4.93 | -0.88 | 2.391 | 1.021 | 56.90 | 24.6 |
| 5.6 | 6.47 | 3.33 | 4.51 | 0.87 | 3.53 | 5.54 | 5.16 | -0.62 | 2.398 | 0.989 | 56.14 | 24.5 |
| 5.7 | 7.26 | 2.84 | 4.12 | 1.13 | 4.07 | 5.25 | 5.29 | -0.27 | 2.401 | 1.014 | 58.59 | 25.1 |
| 5.8 | 7.42 | 2.78 | 3.90 | 1.30 | 5.50 | 4.22 | 5.19 | 0.19 | 2.402 | 1.035 | 60.84 | 24.5 |
| 5.9 | 6.73 | 3.43 | 4.00 | 1.28 | 6.72 | 3.79 | 5.60 | 0.87 | 2.435 | 1.102 | 65.92 | 24.8 |
| 6.0 | 5.31 | 3.89 | 2.83 | 0.57 | 7.84 | 3.74 | 6.12 | 1.54 | 2.361 | 1.250 | 76.03 | 26.0 |
| 6.1 | 3.22 | 4.40 | 2.13 | -0.31 | 7.63 | 3.77 | 5.07 | 1.29 | 2.194 | 1.251 | 77.36 | 25.4 |
| 6.2 | 2.02 | 5.25 | 2.35 | -0.58 | 6.18 | 4.20 | 4.65 | 0.79 | 2.140 | 1.171 | 73.59 | 24.9 |
| 6.3 | 2.32 | 5.60 | 2.41 | -0.57 | 4.69 | 5.88 | 4.41 | 0.45 | 2.181 | 1.145 | 73.11 | 24.2 |
| 6.4 | 3.28 | 3.99 | 2.66 | -0.48 | 4.41 | 7.28 | 4.34 | 0.27 | 2.190 | 1.220 | 79.12 | 24.6 |
| 6.5 | 3.76 | 2.33 | 2.66 | -0.46 | 5.05 | 6.57 | 4.70 | 0.22 | 2.132 | 1.276 | 84.06 | 25.6 |
| 6.6 | 3.31 | 2.29 | 2.22 | -0.42 | 5.75 | 5.78 | 4.64 | 0.06 | 2.073 | 1.300 | 86.94 | 25.6 |
| 6.7 | 2.65 | 2.25 | 2.36 | -0.30 | 5.91 | 5.93 | 4.46 | 0.09 | 2.046 | 1.329 | 90.24 | 25.8 |
| 6.8 | 1.81 | 1.33 | 2.24 | -0.41 | 5.75 | 6.14 | 4.86 | 0.17 | 1.957 | 1.427 | 98.34 | 27.4 |
| 6.9 | 1.58 | 0.59 | 1.63 | -0.60 | 5.07 | 5.02 | 4.99 | -0.04 | 1.796 | 1.400 | 97.90 | 26.9 |
| 7.0 | 1.52 | 0.96 | 0.99 | -0.42 | 5.07 | 4.26 | 4.53 | -0.36 | 1.720 | 1.343 | 95.28 | 25.4 |
| 7.1 | 0.97 | 1.35 | 1.03 | -0.16 | 4.73 | 4.07 | 3.81 | -0.33 | 1.653 | 1.271 | 91.50 | 23.6 |
| 7.2 | 1.09 | 1.62 | 1.39 | -0.09 | 4.07 | 4.06 | 3.61 | -0.23 | 1.661 | 1.179 | 86.02 | 21.6 |
| 7.3 | 1.31 | 1.88 | 1.60 | -0.07 | 4.09 | 4.58 | 3.78 | -0.22 | 1.738 | 1.193 | 88.30 | 22.1 |
| 7.4 | 1.17 | 0.95 | 1.33 | -0.03 | 4.10 | 5.16 | 4.06 | -0.16 | 1.694 | 1.311 | 98.36 | 24.4 |
| 7.5 | 0.98 | 0.15 | 0.97 | -0.07 | 4.01 | 4.36 | 3.83 | -0.15 | 1.553 | 1.309 | 99.53 | 24.6 |
| 7.6 | 0.74 | 0.14 | 0.83 | -0.05 | 3.89 | 3.80 | 3.64 | -0.19 | 1.482 | 1.275 | 98.23 | 24.0 |
| 7.7 | 0.42 | 0.12 | 0.71 | 0.02 | 3.58 | 3.36 | 3.26 | -0.21 | 1.386 | 1.226 | 95.67 | 23.0 |
| 7.8 | 0.32 | 0.16 | 0.98 | 0.07 | 3.07 | 2.97 | 3.13 | -0.13 | 1.338 | 1.142 | 90.28 | 21.2 |
| 7.9 | 0.46 | 0.30 | 0.85 | 0.04 | 2.66 | 2.52 | 3.25 | -0.11 | 1.303 | 1.079 | 86.37 | 19.6 |
| 8.0 | 0.60 | 0.66 | 0.63 | 0.06 | 2.35 | 2.23 | 3.05 | -0.12 | 1.275 | 0.998 | 80.90 | 17.3 |
| 8.1 | 0.85 | 0.98 | 0.55 | 0.08 | 2.06 | 2.17 | 2.82 | -0.09 | 1.279 | 0.919 | 75.43 | 15.2 |
| 8.2 | 1.19 | 1.18 | 0.52 | 0.08 | 1.96 | 2.20 | 2.51 | -0.07 | 1.302 | 0.854 | 70.94 | 13.8 |
| 8.3 | 1.40 | 1.33 | 0.70 | 0.08 | 2.03 | 2.23 | 2.31 | -0.08 | 1.344 | 0.814 | 68.46 | 13.0 |
| 8.4 | 1.48 | 1.46 | 0.70 | 0.11 | 2.10 | 2.41 | 2.28 | -0.05 | 1.376 | 0.823 | 70.06 | 13.3 |
| 8.5 | 1.39 | 1.22 | 0.58 | 0.11 | 2.09 | 2.62 | 2.00 | -0.04 | 1.329 | 0.840 | 72.36 | 13.6 |
| 8.6 | 1.44 | 0.86 | 0.86 | 0.14 | 1.81 | 2.30 | 1.59 | 0.01 | 1.270 | 0.748 | 65.21 | 11.3 |
| 8.7 | 1.78 | 1.04 | 1.18 | 0.10 | 1.63 | 1.82 | 1.61 | 0.07 | 1.319 | 0.639 | 56.33 | 9.1 |
| 8.8 | 2.17 | 1.41 | 1.29 | 0.03 | 1.70 | 1.73 | 1.56 | 0.07 | 1.405 | 0.593 | 52.85 | 8.7 |
| 8.9 | 2.57 | 1.50 | 1.53 | 0.02 | 2.13 | 1.84 | 1.53 | 0.03 | 1.498 | 0.612 | 55.17 | 9.6 |
| 9.0 | 2.27 | 1.55 | 1.70 | 0.03 | 2.91 | 1.64 | 1.61 | 0.03 | 1.517 | 0.677 | 61.77 | 10.5 |
| 9.1 | 1.42 | 1.87 | 1.83 | 0.03 | 2.77 | 1.61 | 1.77 | 0.03 | 1.478 | 0.693 | 63.94 | 10.9 |
| 9.2 | 1.39 | 2.00 | 1.75 | 0.03 | 2.19 | 1.69 | 1.86 | 0.03 | 1.463 | 0.654 | 60.95 | 10.1 |
| 9.3 | 1.53 | 2.28 | 1.79 | 0.05 | 2.01 | 1.70 | 1.79 | 0.05 | 1.497 | 0.612 | 57.68 | 9.6 |
| 9.4 | 1.65 | 2.51 | 1.86 | 0.00 | 1.89 | 2.15 | 1.88 | 0.10 | 1.553 | 0.635 | 60.51 | 10.3 |
| 9.5 | 1.81 | 2.13 | 1.84 | -0.04 | 1.76 | 2.39 | 1.88 | 0.05 | 1.535 | 0.655 | 63.04 | 10.4 |
| 9.6 | 2.01 | 2.05 | 1.94 | -0.04 | 1.85 | 2.21 | 1.87 | 0.05 | 1.552 | 0.637 | 61.94 | 10.3 |
| 9.7 | 1.96 | 2.19 | 1.99 | -0.08 | 1.90 | 2.27 | 2.05 | 0.02 | 1.574 | 0.658 | 64.72 | 10.8 |
| 9.8 | 1.99 | 1.97 | 1.81 | -0.06 | 1.77 | 2.48 | 2.16 | -0.04 | 1.549 | 0.689 | 68.47 | 11.1 |
| 9.9 | 2.13 | 1.71 | 1.58 | -0.01 | 1.64 | 2.17 | 2.01 | -0.06 | 1.493 | 0.649 | 65.17 | 10.2 |
| 10.0 | 2.34 | 1.88 | 1.71 | 0.05 | 1.57 | 1.86 | 1.70 | -0.02 | 1.516 | 0.564 | 57.15 | 8.9 |
| 10.1 | 2.67 | 2.12 | 1.87 | 0.02 | 1.53 | 1.68 | 1.74 | 0.05 | 1.579 | 0.522 | 53.48 | 9.0 |
| 10.2 | 3.05 | 2.55 | 1.94 | -0.06 | 1.59 | 1.55 | 1.62 | 0.04 | 1.656 | 0.480 | 49.60 | 9.2 |
| 10.3 | 3.79 | 3.14 | 2.17 | -0.08 | 1.83 | 1.79 | 1.58 | -0.01 | 1.806 | 0.480 | 50.15 | 10.9 |
| 10.4 | 4.38 | 3.42 | 2.47 | -0.08 | 3.29 | 2.37 | 1.66 | -0.10 | 1.953 | 0.625 | 65.84 | 14.0 |
| 10.5 | 2.78 | 3.48 | 2.66 | 0.06 | 4.60 | 2.87 | 2.03 | -0.13 | 1.913 | 0.828 | 88.11 | 16.5 |
| 10.6 | 1.84 | 3.48 | 2.47 | 0.09 | 3.63 | 3.64 | 2.32 | 0.00 | 1.832 | 0.873 | 93.75 | 16.8 |
| 10.7 | 1.95 | 2.71 | 2.34 | 0.01 | 3.41 | 4.28 | 2.27 | 0.02 | 1.788 | 0.928 | 100.68 | 17.0 |
| 10.8 | 1.84 | 2.04 | 2.46 | 0.01 | 3.50 | 4.30 | 2.30 | -0.07 | 1.745 | 0.965 | 105.62 | 17.6 |
| 10.9 | 1.41 | 1.45 | 2.50 | 0.16 | 3.33 | 4.10 | 2.53 | -0.04 | 1.666 | 0.996 | 110.04 | 18.1 |
| 11.0 | 1.52 | 1.16 | 2.37 | 0.13 | 2.95 | 3.87 | 2.65 | 0.10 | 1.622 | 0.973 | 108.49 | 17.4 |
| 11.1 | 1.67 | 0.74 | 2.43 | 0.07 | 3.01 | 3.44 | 2.79 | 0.18 | 1.595 | 0.965 | 108.59 | 17.4 |
| 11.2 | 1.60 | 0.95 | 2.17 | -0.11 | 3.17 | 2.94 | 3.17 | 0.20 | 1.587 | 0.974 | 110.51 | 17.3 |
| 11.3 | 1.33 | 1.12 | 1.72 | -0.17 | 3.17 | 2.94 | 3.04 | 0.03 | 1.540 | 0.990 | 113.35 | 17.2 |
| 11.4 | 1.17 | 1.12 | 1.67 | -0.07 | 2.98 | 2.86 | 2.77 | -0.01 | 1.496 | 0.959 | 110.82 | 16.4 |
| 11.5 | 1.12 | 1.13 | 1.80 | -0.10 | 2.75 | 2.78 | 2.69 | 0.04 | 1.484 | 0.922 | 107.50 | 15.7 |
| 11.6 | 1.31 | 1.31 | 1.87 | -0.15 | 2.52 | 2.68 | 2.82 | -0.06 | 1.510 | 0.884 | 103.96 | 14.8 |
| 11.7 | 1.55 | 1.40 | 1.84 | -0.07 | 2.59 | 2.88 | 2.95 | -0.09 | 1.553 | 0.903 | 107.12 | 15.3 |
| 11.8 | 1.65 | 1.35 | 1.67 | -0.08 | 2.82 | 2.93 | 3.12 | -0.07 | 1.565 | 0.944 | 112.89 | 16.2 |
| 11.9 | 1.47 | 1.37 | 1.46 | -0.07 | 3.03 | 3.11 | 3.14 | -0.13 | 1.555 | 0.994 | 119.95 | 17.3 |
| 12.0 | 1.36 | 1.08 | 1.25 | -0.03 | 2.97 | 3.25 | 3.05 | -0.19 | 1.510 | 1.024 | 124.49 | 17.8 |
| 12.1 | 1.36 | 0.94 | 1.24 | 0.12 | 3.10 | 3.22 | 2.96 | -0.23 | 1.497 | 1.032 | 126.61 | 18.0 |
| 12.2 | 1.16 | 0.64 | 1.11 | 0.24 | 3.33 | 3.24 | 3.04 | -0.06 | 1.469 | 1.091 | 134.89 | 19.5 |
| 12.3 | 0.62 | 0.38 | 0.88 | 0.13 | 3.32 | 2.97 | 2.90 | 0.08 | 1.370 | 1.119 | 139.44 | 20.3 |
| 12.4 | 0.36 | 0.38 | 0.86 | 0.07 | 2.83 | 2.65 | 2.71 | 0.04 | 1.287 | 1.060 | 133.24 | 19.1 |
| 12.5 | 0.50 | 0.55 | 0.90 | 0.06 | 2.49 | 2.53 | 2.68 | 0.06 | 1.284 | 1.000 | 126.71 | 17.5 |
| 12.6 | 0.65 | 0.55 | 0.78 | 0.02 | 2.43 | 2.61 | 2.65 | 0.05 | 1.286 | 0.998 | 127.40 | 17.3 |
| 12.7 | 0.69 | 0.39 | 0.72 | 0.03 | 2.35 | 2.53 | 2.54 | 0.02 | 1.255 | 0.986 | 126.88 | 17.2 |
| 12.8 | 0.80 | 0.34 | 0.65 | 0.04 | 2.36 | 2.35 | 2.43 | 0.07 | 1.235 | 0.964 | 125.06 | 16.7 |
| 12.9 | 0.75 | 0.38 | 0.65 | -0.02 | 2.39 | 2.15 | 2.25 | 0.07 | 1.212 | 0.935 | 122.25 | 16.0 |
| 13.0 | 0.73 | 0.49 | 0.74 | -0.05 | 2.33 | 2.01 | 2.12 | 0.02 | 1.205 | 0.893 | 117.68 | 14.9 |
| 13.1 | 0.81 | 0.68 | 0.86 | -0.03 | 2.27 | 1.95 | 2.09 | -0.02 | 1.230 | 0.855 | 113.47 | 13.7 |
| 13.2 | 0.79 | 0.82 | 0.90 | 0.02 | 2.40 | 2.04 | 2.08 | -0.04 | 1.258 | 0.864 | 115.59 | 13.9 |
| 13.3 | 0.65 | 0.80 | 1.00 | 0.06 | 2.35 | 2.13 | 2.06 | 0.00 | 1.254 | 0.869 | 117.13 | 14.1 |
| 13.4 | 0.61 | 0.84 | 1.07 | 0.04 | 2.26 | 2.12 | 2.15 | 0.05 | 1.260 | 0.864 | 117.36 | 14.0 |
| 13.5 | 0.62 | 0.86 | 1.05 | 0.00 | 2.18 | 2.26 | 2.24 | 0.05 | 1.269 | 0.877 | 119.95 | 14.3 |
| 13.6 | 0.65 | 0.71 | 0.98 | -0.01 | 2.11 | 2.34 | 2.31 | 0.02 | 1.258 | 0.896 | 123.50 | 14.8 |
| 14.0 | 0.52 | 0.46 | 0.75 | 0.01 | 2.04 | 2.15 | 2.25 | -0.02 | 1.183 | 0.908 | 128.86 | 15.4 |
| 14.5 | 0.68 | 0.42 | 0.68 | 0.01 | 1.83 | 1.65 | 1.91 | 0.02 | 1.115 | 0.806 | 118.38 | 13.0 |
| 15.0 | 0.60 | 0.76 | 0.58 | -0.05 | 1.73 | 1.65 | 1.75 | -0.02 | 1.113 | 0.769 | 116.96 | 12.0 |
| 15.5 | 0.51 | 0.61 | 0.49 | -0.01 | 1.67 | 1.69 | 1.69 | -0.05 | 1.073 | 0.784 | 123.15 | 12.6 |
| 16.0 | 0.46 | 0.51 | 0.69 | 0.03 | 1.40 | 1.47 | 1.43 | -0.02 | 1.021 | 0.700 | 113.57 | 10.8 |
| 16.5 | 0.80 | 0.67 | 0.63 | 0.03 | 1.33 | 1.28 | 1.40 | -0.04 | 1.051 | 0.636 | 106.35 | 8.9 |
| 17.0 | 0.79 | 0.85 | 0.79 | 0.04 | 1.47 | 1.39 | 1.28 | 0.04 | 1.098 | 0.629 | 108.30 | 8.4 |
| 17.5 | 0.65 | 0.55 | 0.82 | 0.01 | 1.36 | 1.35 | 1.45 | 0.01 | 1.053 | 0.658 | 116.68 | 9.5 |
| 18.0 | 0.81 | 0.82 | 0.83 | -0.02 | 1.20 | 1.24 | 1.19 | -0.04 | 1.068 | 0.566 | 103.17 | 7.1 |
| 18.5 | 0.86 | 0.87 | 0.97 | 0.03 | 1.15 | 1.04 | 1.10 | 0.01 | 1.077 | 0.509 | 95.49 | 5.8 |
| 19.0 | 1.08 | 0.99 | 1.01 | -0.03 | 1.01 | 1.13 | 1.17 | 0.03 | 1.126 | 0.489 | 94.19 | 5.4 |
| 19.5 | 1.18 | 1.06 | 1.03 | 0.00 | 1.22 | 1.15 | 1.19 | 0.01 | 1.162 | 0.512 | 101.15 | 5.9 |
| 20.0 | 1.18 | 1.17 | 1.32 | -0.03 | 1.18 | 1.12 | 1.15 | 0.02 | 1.204 | 0.478 | 96.89 | 5.3 |
| 20.5 | 1.40 | 1.39 | 1.44 | 0.01 | 1.15 | 1.22 | 1.20 | -0.02 | 1.277 | 0.466 | 96.84 | 5.4 |
| 21.0 | 1.73 | 1.63 | 1.76 | 0.02 | 1.38 | 1.37 | 1.48 | -0.01 | 1.401 | 0.503 | 107.13 | 6.9 |
| 21.5 | 1.65 | 1.62 | 1.69 | -0.03 | 1.91 | 1.76 | 1.87 | 0.04 | 1.437 | 0.642 | 139.93 | 9.5 |
| 22.0 | 1.63 | 1.41 | 1.29 | 0.02 | 2.49 | 2.39 | 2.60 | 0.05 | 1.471 | 0.847 | 188.95 | 13.8 |
| 22.5 | 0.89 | 1.13 | 0.91 | -0.07 | 2.70 | 2.72 | 2.47 | -0.01 | 1.376 | 0.957 | 218.26 | 16.1 |
| 23.0 | 0.70 | 0.75 | 0.49 | 0.06 | 2.56 | 2.43 | 2.71 | 0.02 | 1.282 | 0.999 | 232.97 | 17.4 |

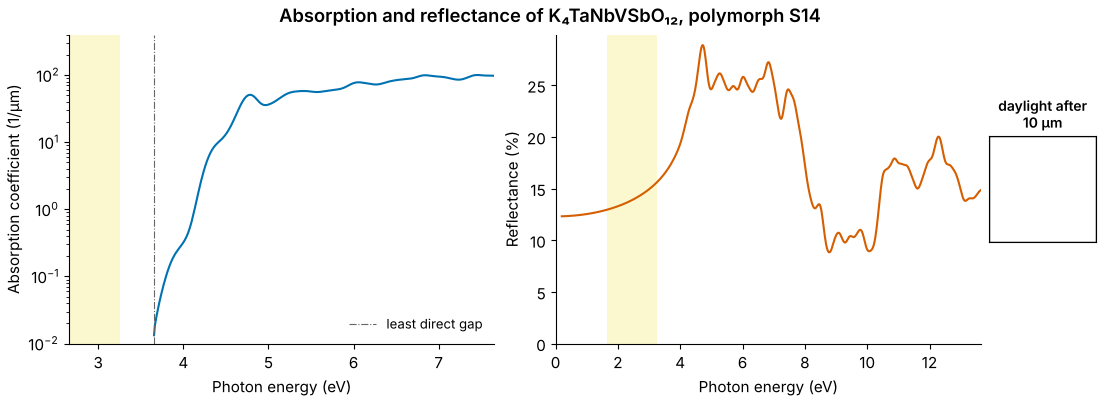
The absorption coefficient of the mean permittivity (left), and the reflectance face on as a mean over polarisations, smoothed by 0.05 eV (middle), moved up by 1.06 eV to HSE06's gap. Yellow marks the visible range. The square is the colour of daylight after 10 µm of the crystal, with no loss to reflection.

Daylight that has passed 10 µm of the crystal has the CIELAB coordinates L* 100, a* 0, b* 0, which is colourless. With no shift it has L* 100, a* -16, b* 37, which is yellow-green. Daylight and the eye are the CIE's standards, D65 and the observer of 1931. Excitons, which are left out, absorb below the gap, and so could colour it.

These are the most prominent peaks of the mean ε₂ between bands below 14 eV, after smoothing by 0.1 eV. The shares are those of the transitions within 0.25 eV of each, by the shells on which they start and end.

| Energy (eV) | ε₂ | Largest shares |
| --- | --- | --- |
| 4.78 | 4.90 | O p → V d 61% and O p → O p 18% |
| 6.00 | 5.57 | O p → Nb d 37%, O p → O p 19% and O p → V d 18% |
| 10.80 | 3.32 | O p → Nb d 17%, O p → O p 13% and O p → Ta d 10% |

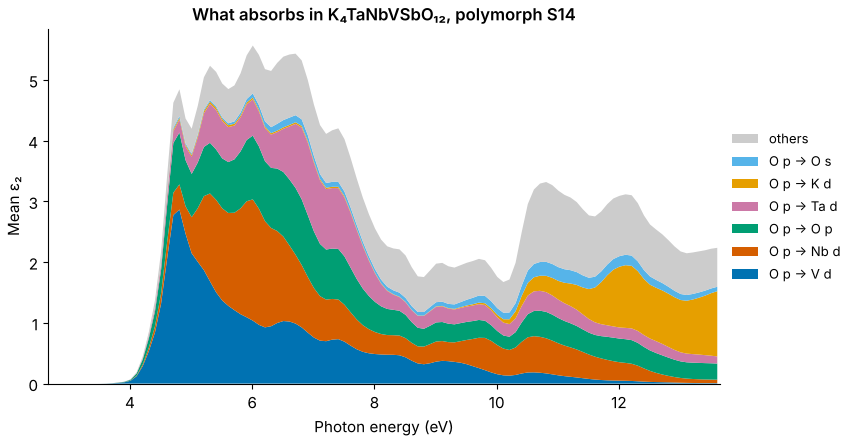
The mean ε₂, moved up by 1.06 eV to HSE06's gap, smoothed by 0.1 eV and split by the shells on which its transitions start and end. The shares are those at the coarser mesh's points, by the states' weights in the atoms' spheres.

#### Energy loss and films

A fast electron loses energy in proportion to −Im(1/ε), which peaks at a plasmon, where ε₁ passes through zero. A peak at which ε₁ stays far from zero comes from transitions between bands, and the main plasmon can lie above the range shown. Local fields, which are left out, move such peaks, and transitions above 30 eV count here only by their static part.

A free-standing film of thickness d passes the share |(1 − r²) e^(iδ) / (1 − r² e^(2iδ))|² of the light, with r = (√ε − 1)/(√ε + 1) and δ = 2π √ε d/λ. The table gives it in %, for the mean permittivity.

| Wavelength (nm) | 50 nm | 200 nm | 1000 nm |
| --- | --- | --- | --- |
| 193 | 1.3 | 0.0 | 0.0 |
| 248 | 10.8 | 0.0 | 0.0 |
| 355 | 58.5 | 58.3 | 60.1 |
| 405 | 55.3 | 71.5 | 75.8 |
| 486 | 57.4 | 80.6 | 98.3 |
| 589 | 62.7 | 58.6 | 66.2 |
| 656 | 66.2 | 68.2 | 59.0 |
| 1064 | 81.7 | 80.1 | 98.5 |
| 1550 | 90.1 | 61.0 | 69.9 |
| 2500 | 95.9 | 67.4 | 67.5 |

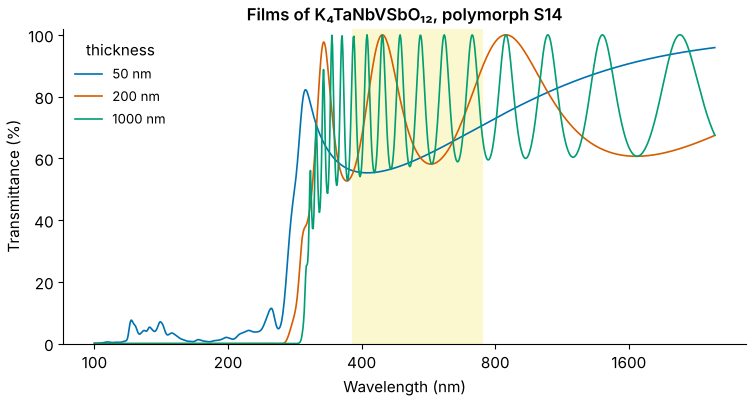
The transmittance of free-standing films of fine grains, with their interference fringes, moved up by 1.06 eV to HSE06's gap. Yellow marks the visible range.

#### Refractive index

Under the gap the principal indices are the roots of the tensor's eigenvalues, and the birefringence is the greatest less the least. The lattice's part, which lowers the index in the infrared, is left out.

| Wavelength (nm) | Least | Middle | Greatest | Mean | Birefringence |
| --- | --- | --- | --- | --- | --- |
| 355 | 2.270 | 2.386 | 2.432 | 2.363 | 0.162 |
| 405 | 2.195 | 2.294 | 2.321 | 2.270 | 0.125 |
| 486 | 2.136 | 2.221 | 2.238 | 2.198 | 0.102 |
| 589 | 2.100 | 2.178 | 2.189 | 2.155 | 0.089 |
| 656 | 2.086 | 2.162 | 2.170 | 2.139 | 0.085 |
| 1064 | 2.053 | 2.123 | 2.128 | 2.102 | 0.075 |
| 1550 | 2.044 | 2.112 | 2.116 | 2.090 | 0.072 |
| 2500 | 2.038 | 2.105 | 2.109 | 2.084 | 0.071 |
| 5000 | 2.036 | 2.103 | 2.106 | 2.082 | 0.070 |

The Abbe number is (n₅₈₉ − 1)/(n₄₈₆ − n₆₅₆) = 1.1554/0.05894 = 20. Infrared phonons and excitons, which are missing, would both lower it.

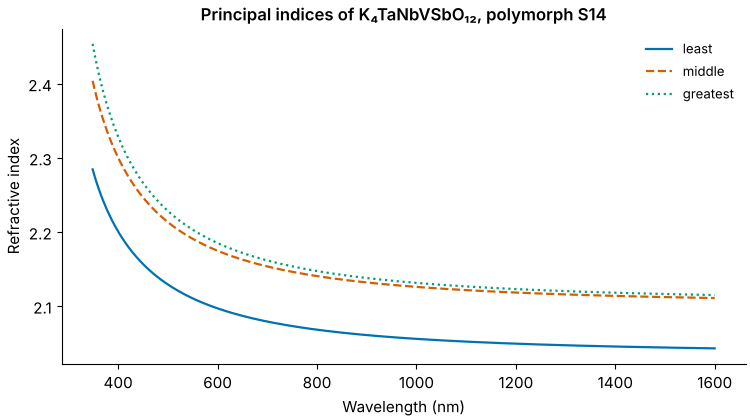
The three principal refractive indices where the crystal doesn't absorb by direct transitions, moved up by 1.06 eV to HSE06's gap. The lattice's part is left out.

Up to 2.74 eV the mean permittivity fits Sellmeier's form n² = 2.3761 + 1.9541 λ²/(λ² − 0.04846), with λ in µm, and misses by 1.9e-04 as a root mean square. From it come the group index, n − λ dn/dλ, and the dispersion of the group velocity, λ³/(2πc²) d²n/dλ². The lattice's part, which turns the dispersion negative in the infrared, is left out.

| Wavelength (nm) | Index | Group index | Dispersion (fs²/mm) |
| --- | --- | --- | --- |
| 486 | 2.199 | 2.487 | 969 |
| 589 | 2.156 | 2.327 | 637 |
| 656 | 2.140 | 2.270 | 523 |
| 1064 | 2.102 | 2.145 | 258 |
| 1550 | 2.091 | 2.110 | 166 |
| 2500 | 2.085 | 2.092 | 99 |

#### Excitons

The gap is indirect, so this is the exciton between the two band edges, and not the one that light makes directly. The band structure's run gave the edges' curvatures along x, y and z, as inverse masses in units of the free electron's: 0.520, 0.483, 0.829 for holes and 0.430, 0.394, 0.541 for electrons. Their means are 0.611 and 0.455, so the reduced mass is μ = 1/(0.611 + 0.455) = 0.938. With the electronic permittivity ε = 4.33, the hydrogen model binds an exciton by 13.606 eV × μ/ε² = 681 meV, at a radius of 0.529 Å × ε/μ = 2.4 Å. That radius is under 8 Å, the least at which the model is trusted here, so the number only says that the exciton is tightly bound.

#### As a solar absorber

A film of thickness d with a mirror behind it absorbs the share 1 − exp(−2αd) of each energy in the standard spectrum AM1.5G (ASTM G173, 1000 W/m²), which gives its short-circuit current J. Its dark current is taken as the emission of a perfect absorber with its gap of 3.6459 eV, without spin–orbit coupling, at 300 K: J₀ = 2πq (kT)³ (x² + 2x + 2) exp(−x)/(h³c²) = 3.11e-55 mA/cm², with q the electron's charge and x the gap over kT. So a weak edge lowers the current, and isn't allowed to raise the open-circuit voltage, V = kT ln(J/J₀ + 1)/q. The efficiency is the greatest power on the diode's curve, J × V × the fill factor, over the sunlight's. All the sunlight above the gap would give 0.2 mA/cm² and 0.7%, which is Shockley and Queisser's limit. Defects, reflection and transport are left out.

| Thickness (nm) | J (mA/cm²) | Share of the light above the gap (%) | V (V) | Fill factor | Efficiency (%) |
| --- | --- | --- | --- | --- | --- |
| 50 | 0.00 | 1 | 3.088 | 0.952 | 0.0 |
| 100 | 0.00 | 2 | 3.105 | 0.952 | 0.0 |
| 200 | 0.01 | 4 | 3.123 | 0.952 | 0.0 |
| 500 | 0.02 | 9 | 3.145 | 0.953 | 0.1 |
| 1000 | 0.04 | 16 | 3.161 | 0.953 | 0.1 |
| 2000 | 0.07 | 29 | 3.175 | 0.953 | 0.2 |
| 5000 | 0.12 | 51 | 3.190 | 0.953 | 0.4 |

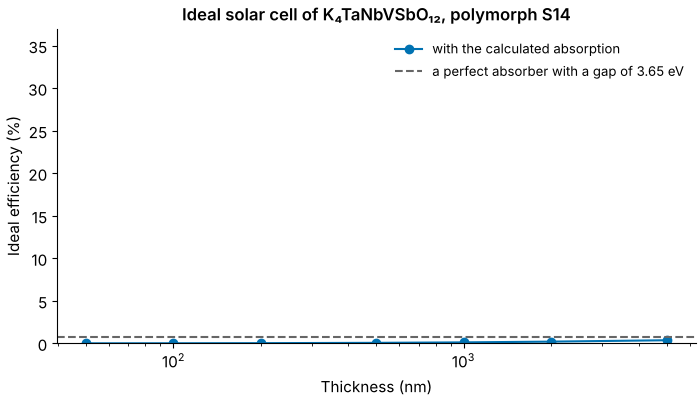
An ideal solar cell's efficiency against the film's thickness, with two passes of the light and a perfect absorber's dark current.

#### Error bars

Each value was found again from the coarser mesh's spectrum, and with the gap raised by its own error bar. Its error bar is the root of the sum of the two changes' squares. That covers the sampling of the Brillouin zone alone. The last column has each value with r²SCAN+rVV10's own gap, and so shows how much it hangs on the functional. Neither covers excitons, local fields or the lattice's motion.

|  | Finer mesh | Coarser mesh | Gap raised by its error bar | ± | With no shift |
| --- | --- | --- | --- | --- | --- |
| Mean electronic permittivity after the shift | 4.330 | 4.361 | 4.328 | 0.031 | 4.853 |
| Least principal permittivity | 4.142 | 4.150 | 4.141 | 0.008 | 4.608 |
| Greatest principal permittivity | 4.431 | 4.467 | 4.429 | 0.037 | 4.996 |
| Mean index at 589 nm | 2.1554 | 2.1643 | 2.1549 | 0.0089 | 2.3451 |
| Birefringence at 589 nm without local fields | 0.0890 | 0.0971 | 0.0889 | 0.0081 | 0.1366 |
| Abbe number | 19.6 | 19.3 | 19.6 | 0.3 | – |
| Energy at which absorption first reaches 1 per µm (eV) | 4.132 | 4.106 | 4.135 | 0.026 | 3.096 |
| Absorption 0.5 eV above the least direct gap (1/µm) | 1.36 | 1.85 | 1.36 | 0.48 | 1.00 |
| Absorption 1 eV above the least direct gap (1/µm) | 32.26 | 35.04 | 32.29 | 2.77 | 24.69 |
| Ideal solar efficiency of a 500 nm film (%) | 0.06 | 0.07 | 0.06 | 0.00 | 3.83 |
| Ideal solar efficiency of a 2 µm film (%) | 0.21 | 0.22 | 0.20 | 0.01 | 5.88 |
| Solar limit of a perfect absorber with the same gap (%) | 0.73 | 0.73 | 0.72 | 0.01 | 10.93 |
| Reflectance at 589 nm (%) | 13.41 | 13.54 | 13.40 | 0.13 | 16.17 |

The error bar of HSE06's gaps is the 0.0036 eV between its two meshes, and covers the mesh alone.

#### Limits

The shift rests on HSE06. Another hybrid can give another gap, which the error bars don't cover.

The exciton's radius is too small for the hydrogen model, so its binding is only a rough size.

Local fields differ between the axes, so they can change the birefringence by far more than its error bar here. A self-consistent response to a field includes them, and this spectrum doesn't.

Gaussians at a few k-points give the absorption just above the edge as separate bumps, and what they spill under the least direct gap is cut from ε₂ but kept in ε₁. So the onset and any thin film's efficiency are rough.



Further known sources of error: the limited number of empty bands.

## Carrier masses, polarons and mobility

The bands are VASP's, in r²SCAN, with a Hubbard U where the polymorph has one.

### Carrier masses, polarons and mobility of K4TaNbVSbO12 (S14)

State S39 stands for the polymorph. Values are also given for S10, which has no share of its own.

### Ordering S39

#### The bands

The cell, in Å, is the one relaxed in r²SCAN+rVV10, with 60 atoms. Tensors below are in its Cartesian frame, directions in square brackets are the nearest short multiples of its vectors, within 8°, and k-points are fractions of its reciprocal vectors.

```
    0.0000    -5.6171     0.0000
   -8.4731     2.8085     0.0001
    0.0005     0.0000   -15.5732
```

The density was found in r²SCAN without spin–orbit coupling, in VASP, with plane waves to 500 eV on a 5×5×2 mesh. rVV10, which serves the forces, is left out.

VASP printed these iterations, with the energy, its change and the residuals:

```
       N       E                     dE             d eps       ncg     rms          rms(c)
DAV:   1    -0.824905914860E+03   -0.82491E+03   -0.13564E+01 18984   0.223E+01    0.585E+01
DAV:   2    -0.824555481087E+03    0.35043E+00   -0.22035E+00 20504   0.189E+01    0.367E+01
DAV:   3    -0.829822174149E+03   -0.52667E+01   -0.71616E+00 19784   0.408E+01    0.167E+01
DAV:   4    -0.824247594522E+03    0.55746E+01   -0.27186E+00 19832   0.205E+01    0.512E+00
DAV:   5    -0.824228458616E+03    0.19136E-01   -0.12005E+00 20936   0.660E+00    0.481E+00
DAV:   6    -0.824227131220E+03    0.13274E-02   -0.17290E-01 21272   0.301E+00    0.477E+00
DAV:   7    -0.824234492830E+03   -0.73616E-02   -0.32552E-02 18472   0.120E+00    0.562E+00
DAV:   8    -0.824240517058E+03   -0.60242E-02   -0.24465E-02 19600   0.174E+00    0.154E+00
DAV:   9    -0.824220691474E+03    0.19826E-01   -0.19741E-02 16944   0.168E+00    0.560E-01
DAV:  10    -0.824221566169E+03   -0.87470E-03   -0.84959E-03 17656   0.514E-01    0.519E-01
DAV:  11    -0.824221706935E+03   -0.14077E-03   -0.11382E-03 14600   0.255E-01    0.517E-01
DAV:  12    -0.824221701572E+03    0.53636E-05   -0.38611E-04 10864   0.172E-01    0.429E-01
DAV:  13    -0.824222098370E+03   -0.39680E-03   -0.35422E-03 16392   0.385E-01    0.206E-01
DAV:  14    -0.824221917643E+03    0.18073E-03   -0.41558E-04 11496   0.250E-01    0.167E-01
DAV:  15    -0.824221743707E+03    0.17394E-03   -0.10890E-04  8144   0.113E-01    0.135E-01
DAV:  16    -0.824221645438E+03    0.98268E-04   -0.24857E-04  9408   0.122E-01    0.820E-02
DAV:  17    -0.824221617775E+03    0.27663E-04   -0.86074E-05  7248   0.111E-01    0.649E-02
DAV:  18    -0.824221606147E+03    0.11628E-04   -0.16325E-04  7432   0.103E-01    0.459E-02
DAV:  19    -0.824221603559E+03    0.25885E-05   -0.12100E-04  7152   0.100E-01    0.283E-02
DAV:  20    -0.824221605212E+03   -0.16538E-05   -0.61619E-05  6680   0.932E-02
   1 F= -.82422161E+03 E0= -.82422161E+03  d E =-.643222E-15
```

Transport needs the bands' slopes within a few kT of each edge, which a uniform mesh smooths over where a valley is narrow. So the levels were found on an 8×8×4 mesh, and its spacing was then halved at some of the places where a band bends sharply near an edge, the sharpest first. That gave 96 distinct k-points, 78 of them on the uniform mesh. 31 valence and 15 conduction bands come within 1.2 eV of the edges, and BoltzTraP2 fitted each by a Fourier series that reaches 125 Å in real space. The density, the levels and the fit took 19866 s on 16 CPUs (AMD EPYC).

These are the levels in eV that VASP returned at those k-points, beginning with the nearest to either edge. V1 is the highest valence level and C1 the lowest conduction level.

| k | V3 | V2 | V1 | C1 | C2 | C3 |
| --- | --- | --- | --- | --- | --- | --- |
| (0, 0.5, 0) | 4.5595 | 4.5931 | 4.6166 | 7.2647 | 7.3242 | 7.3821 |
| (0.25, −0.125, 0.5) | 4.4171 | 4.4705 | 4.4716 | 7.1750 | 7.2838 | 7.2947 |
| (0.25, −0.125, 0.25) | 4.2889 | 4.5379 | 4.5394 | 7.1780 | 7.2815 | 7.2925 |
| (0.25, −0.125, 0) | 4.1002 | 4.5672 | 4.5688 | 7.1810 | 7.2767 | 7.2920 |
| (0, 0, 0) | 4.2573 | 4.3911 | 4.4024 | 7.1843 | 7.1877 | 7.3554 |
| (0, 0.375, 0) | 4.5292 | 4.5687 | 4.6035 | 7.2453 | 7.3303 | 7.3320 |
| (0.375, 0.25, 0) | 4.3289 | 4.3525 | 4.4345 | 7.1890 | 7.2205 | 7.4896 |
| (0.125, 0.125, 0) | 4.3206 | 4.3405 | 4.5821 | 7.1891 | 7.2805 | 7.2998 |
| (0.125, 0.25, 0) | 4.4227 | 4.4419 | 4.6007 | 7.2007 | 7.2990 | 7.3536 |
| (0.25, 0.25, 0) | 4.3182 | 4.3328 | 4.5303 | 7.1909 | 7.2363 | 7.3984 |
| (0, 0.125, 0) | 4.3279 | 4.3911 | 4.4945 | 7.1926 | 7.2070 | 7.3494 |
| (0, 0, 0.25) | 4.2511 | 4.3747 | 4.3848 | 7.1956 | 7.2141 | 7.3471 |
| (0.25, 0.375, 0) | 4.3164 | 4.4066 | 4.4764 | 7.1960 | 7.2112 | 7.4785 |
| (0, 0.125, 0.25) | 4.3421 | 4.3614 | 4.4717 | 7.1986 | 7.2263 | 7.3445 |
| (0.25, 0, 0.5) | 4.4280 | 4.4302 | 4.4867 | 7.1990 | 7.2564 | 7.3180 |
| (0.375, 0.25, −0.25) | 4.3099 | 4.3329 | 4.4122 | 7.1993 | 7.2281 | 7.4787 |
| (0.125, 0, 0) | 4.1955 | 4.4495 | 4.5315 | 7.1997 | 7.2333 | 7.2775 |
| (0.25, 0, −0.25) | 4.3016 | 4.4914 | 4.5568 | 7.1999 | 7.2435 | 7.3237 |
| (0.375, 0.25, 0.25) | 4.3112 | 4.3318 | 4.4112 | 7.2018 | 7.2316 | 7.4770 |
| (0.25, 0, 0.25) | 4.3017 | 4.4909 | 4.5567 | 7.2031 | 7.2513 | 7.3215 |
| (0.25, 0.25, −0.25) | 4.3133 | 4.3154 | 4.5013 | 7.2031 | 7.2386 | 7.3943 |
| (0.25, 0.125, 0) | 4.2059 | 4.4384 | 4.5751 | 7.2034 | 7.2554 | 7.3284 |
| (0.25, 0, 0) | 4.1363 | 4.5179 | 4.5877 | 7.2053 | 7.2369 | 7.3281 |
| (0.125, 0.125, 0.25) | 4.3207 | 4.3495 | 4.5520 | 7.2045 | 7.2739 | 7.3023 |
| (0.125, 0.125, −0.25) | 4.3226 | 4.3486 | 4.5519 | 7.2052 | 7.2825 | 7.3031 |
| (0.25, 0.25, 0.25) | 4.3099 | 4.3175 | 4.5006 | 7.2052 | 7.2470 | 7.3940 |
| (0, 0.125, −0.25) | 4.3406 | 4.3591 | 4.4719 | 7.2065 | 7.2341 | 7.3397 |
| (0.125, 0.375, 0) | 4.4827 | 4.5303 | 4.5848 | 7.2295 | 7.2731 | 7.4027 |
| (0.25, 0.375, 0.25) | 4.3248 | 4.3791 | 4.4498 | 7.2078 | 7.2210 | 7.4731 |
| (0.5, 0, 0) | 4.3286 | 4.3388 | 4.5703 | 7.2078 | 7.3270 | 7.3895 |
| (0.375, 0.125, 0) | 4.1993 | 4.4454 | 4.5103 | 7.2083 | 7.2471 | 7.3919 |
| (0.125, 0.25, 0.25) | 4.4120 | 4.4251 | 4.5683 | 7.2097 | 7.2997 | 7.3498 |
| (0.125, 0, −0.25) | 4.2915 | 4.4269 | 4.5039 | 7.2099 | 7.2512 | 7.2728 |
| (0, 0, 0.5) | 4.3160 | 4.3377 | 4.3449 | 7.2105 | 7.2435 | 7.3346 |
| (0.25, 0.125, −0.25) | 4.3043 | 4.4161 | 4.5445 | 7.2105 | 7.2545 | 7.3229 |
| (0, 0.5, 0.25) | 4.5536 | 4.5596 | 4.5803 | 7.2596 | 7.3289 | 7.3767 |
| (0.375, 0.25, 0.5) | 4.2822 | 4.3158 | 4.3580 | 7.2132 | 7.2410 | 7.4644 |
| (0, 0.25, 0.25) | 4.4450 | 4.4642 | 4.5359 | 7.2143 | 7.2680 | 7.3381 |
| (0.375, 0.125, −0.25) | 4.2503 | 4.4213 | 4.4846 | 7.2147 | 7.2481 | 7.3895 |
| (0, 0.25, 0) | 4.4455 | 4.4988 | 4.5631 | 7.2150 | 7.2598 | 7.3382 |
| (0, 0.125, 0.5) | 4.3115 | 4.3820 | 4.4274 | 7.2159 | 7.2560 | 7.3312 |
| (0.375, −0.25, 0) | 4.0777 | 4.5629 | 4.5754 | 7.2298 | 7.3129 | 7.3396 |
| (0.125, 0, 0.25) | 4.2909 | 4.4265 | 4.5042 | 7.2164 | 7.2375 | 7.2757 |
| (0.5, 0.125, 0) | 4.2088 | 4.4373 | 4.5556 | 7.2164 | 7.2963 | 7.4228 |
| (0.125, 0.25, −0.25) | 4.4108 | 4.4251 | 4.5685 | 7.2179 | 7.2909 | 7.3558 |
| (0.25, 0.25, 0.5) | 4.2739 | 4.3892 | 4.4371 | 7.2190 | 7.2499 | 7.3882 |
| (0.5, 0, 0.25) | 4.3095 | 4.3199 | 4.5407 | 7.2197 | 7.3185 | 7.3874 |
| (0, 0.375, 0.25) | 4.5268 | 4.5306 | 4.5716 | 7.2382 | 7.3287 | 7.3363 |
| (0, 0.375, −0.25) | 4.5266 | 4.5299 | 4.5716 | 7.2540 | 7.3225 | 7.3436 |
| (0.25, 0.125, 0.25) | 4.3050 | 4.4151 | 4.5440 | 7.2200 | 7.2572 | 7.3276 |
| (0.25, 0.375, 0.5) | 4.3195 | 4.3623 | 4.3968 | 7.2203 | 7.2328 | 7.4659 |
| (0.375, 0.125, 0.25) | 4.2524 | 4.4202 | 4.4840 | 7.2222 | 7.2576 | 7.3856 |
| (0.125, 0.125, 0.5) | 4.3010 | 4.4295 | 4.4866 | 7.2226 | 7.2746 | 7.3062 |
| (0.5, 0.125, 0.25) | 4.2756 | 4.4145 | 4.5266 | 7.2238 | 7.3015 | 7.4104 |
| (0.125, 0, 0.5) | 4.3718 | 4.3943 | 4.4429 | 7.2271 | 7.2534 | 7.2745 |
| (0.125, 0.25, 0.5) | 4.4069 | 4.4467 | 4.5047 | 7.2277 | 7.2921 | 7.3516 |
| (0, 0.25, −0.25) | 4.4446 | 4.4626 | 4.5360 | 7.2289 | 7.2818 | 7.3282 |
| (0.375, 0.125, 0.5) | 4.3614 | 4.3730 | 4.4227 | 7.2292 | 7.2599 | 7.3820 |
| (0.5, 0.125, −0.25) | 4.2747 | 4.4134 | 4.5270 | 7.2293 | 7.2894 | 7.4184 |
| (0.25, 0.125, 0.5) | 4.3615 | 4.4196 | 4.4751 | 7.2294 | 7.2554 | 7.3212 |
| (0, 0.25, 0.5) | 4.4258 | 4.4392 | 4.4921 | 7.2295 | 7.2909 | 7.3266 |
| (0.125, 0.375, 0.25) | 4.4792 | 4.4985 | 4.5517 | 7.2298 | 7.2838 | 7.3988 |
| (0.375, −0.25, 0.25) | 4.2864 | 4.5336 | 4.5456 | 7.2301 | 7.3067 | 7.3321 |
| (0, 0.312, 0.375) | 4.4612 | 4.4834 | 4.5295 | 7.2304 | 7.3059 | 7.3328 |
| (0.5, 0.25, 0) | 4.1221 | 4.5113 | 4.5117 | 7.2311 | 7.2686 | 7.4390 |
| (0.062, 0.312, 0.375) | 4.4634 | 4.4870 | 4.5373 | 7.2312 | 7.3117 | 7.3451 |
| (0.375, −0.25, −0.25) | 4.2865 | 4.5332 | 4.5457 | 7.2313 | 7.3143 | 7.3368 |
| (0.375, −0.25, 0.5) | 4.4196 | 4.4652 | 4.4767 | 7.2317 | 7.3078 | 7.3291 |
| (0, 0.5, 0.5) | 4.5125 | 4.5218 | 4.5595 | 7.2548 | 7.3333 | 7.3712 |
| (0, 0.5, 0.375) | 4.5202 | 4.5369 | 4.5594 | 7.2560 | 7.3319 | 7.3728 |
| (0.5, 0, 0.5) | 4.2736 | 4.4155 | 4.4728 | 7.2329 | 7.3113 | 7.3844 |
| (0.375, 0, 0) | 4.0810 | 4.5196 | 4.5577 | 7.2355 | 7.2897 | 7.3173 |
| (0, 0.438, 0.375) | 4.5120 | 4.5323 | 4.5553 | 7.2498 | 7.3348 | 7.3586 |
| (0, 0.438, −0.375) | 4.5143 | 4.5317 | 4.5553 | 7.2570 | 7.3275 | 7.3662 |
| (0.375, 0, −0.25) | 4.2765 | 4.4921 | 4.5289 | 7.2368 | 7.2835 | 7.3171 |
| (0.5, 0.25, 0.25) | 4.2513 | 4.4844 | 4.4854 | 7.2368 | 7.2744 | 7.4351 |
| (0.5, 0.125, 0.5) | 4.3581 | 4.4050 | 4.4604 | 7.2376 | 7.2948 | 7.4063 |
| (0, 0.438, 0.5) | 4.5079 | 4.5153 | 4.5537 | 7.2523 | 7.3321 | 7.3617 |
| (0, 0.312, 0.5) | 4.4662 | 4.4698 | 4.5173 | 7.2379 | 7.3146 | 7.3268 |
| (0.062, 0.312, 0.5) | 4.4691 | 4.4723 | 4.5212 | 7.2384 | 7.3097 | 7.3473 |
| (0.125, 0.375, −0.25) | 4.4791 | 4.4978 | 4.5522 | 7.2414 | 7.2702 | 7.4008 |
| (0, 0.375, 0.375) | 4.4919 | 4.5145 | 4.5450 | 7.2404 | 7.3332 | 7.3343 |
| (0.125, 0.375, 0.5) | 4.4571 | 4.4605 | 4.5039 | 7.2408 | 7.2827 | 7.3966 |
| (0.062, 0.375, 0.375) | 4.4886 | 4.5123 | 4.5426 | 7.2410 | 7.3157 | 7.3655 |
| (0.062, 0.312, −0.375) | 4.4652 | 4.4866 | 4.5374 | 7.2426 | 7.3066 | 7.3496 |
| (0, 0.312, −0.375) | 4.4637 | 4.4827 | 4.5295 | 7.2431 | 7.3173 | 7.3229 |
| (0.5, 0.25, 0.5) | 4.3736 | 4.4220 | 4.4232 | 7.2447 | 7.2793 | 7.4270 |
| (0.375, 0, 0.25) | 4.2778 | 4.4913 | 4.5286 | 7.2456 | 7.2950 | 7.3168 |
| (0, 0.375, 0.5) | 4.4929 | 4.4976 | 4.5387 | 7.2460 | 7.3293 | 7.3397 |
| (0.062, 0.375, 0.5) | 4.4893 | 4.4936 | 4.5347 | 7.2461 | 7.3124 | 7.3678 |
| (0, 0.375, −0.375) | 4.4947 | 4.5138 | 4.5450 | 7.2519 | 7.3240 | 7.3441 |
| (0.062, 0.438, −0.375) | 4.5054 | 4.5230 | 4.5447 | 7.2539 | 7.3084 | 7.3854 |
| (0.062, 0.438, 0.375) | 4.5038 | 4.5232 | 4.5446 | 7.2497 | 7.3125 | 7.3831 |
| (0.375, 0, 0.5) | 4.4069 | 4.4271 | 4.4624 | 7.2469 | 7.2895 | 7.3160 |
| (0.062, 0.438, 0.5) | 4.4971 | 4.5048 | 4.5430 | 7.2513 | 7.3118 | 7.3832 |
| (0.062, 0.375, −0.375) | 4.4909 | 4.5120 | 4.5427 | 7.2508 | 7.3074 | 7.3711 |

BoltzTraP2 returned 4.6165 eV for the valence band's top and 7.1749 eV for the conduction band's bottom. Their difference is a gap of 2.558 eV, against 2.588 eV in the run that relaxed the cell, which had rVV10 and other settings. A semilocal gap is too narrow, and a hybrid functional widens it by mixing in exact exchange. In separate runs in our DFT code, the dielectric-dependent hybrid of r²SCAN made this state's gap 1.755 eV wider than r²SCAN did, so for transport the two sides were moved that much further apart. That matters only for carriers that heat excites across it, and leaves the masses as they are.

A series can swing between its points, so 40 further k-points beside the edges were calculated and kept out of the fit:

| k | V1 calculated | V1 fitted | C1 calculated | C1 fitted |
| --- | --- | --- | --- | --- |
| (−0.004, 0.009, 0.018) | 4.4053 | 4.4031 | 7.1845 | 7.1844 |
| (0.02, −0.034, 0.013) | 4.4232 | 4.4128 | 7.1852 | 7.1859 |
| (0.012, 0.023, −0.048) | 4.4240 | 4.4122 | 7.1856 | 7.1860 |
| (0.051, −0.08, −0.088) | 4.4656 | 4.4512 | 7.1890 | 7.1932 |
| (−0.004, 0.384, 0.018) | 4.6048 | 4.6049 | 7.2462 | 7.2462 |
| (0.02, 0.341, 0.013) | 4.5988 | 4.5977 | 7.2375 | 7.2375 |
| (0.012, 0.398, −0.048) | 4.6078 | 4.6076 | 7.2538 | 7.2538 |
| (0.051, 0.295, −0.088) | 4.5927 | 4.5897 | 7.2279 | 7.2291 |
| (−0.004, −0.491, 0.018) | 4.6164 | 4.6163 | 7.2646 | 7.2646 |
| (0.02, 0.466, 0.013) | 4.6149 | 4.6145 | 7.2628 | 7.2626 |
| (0.012, −0.477, −0.048) | 4.6143 | 4.6137 | 7.2620 | 7.2620 |
| (0.051, 0.42, −0.088) | 4.6041 | 4.6027 | 7.2572 | 7.2562 |
| (0.121, 0.134, 0.018) | 4.5830 | 4.5825 | 7.1892 | 7.1892 |
| (0.145, 0.091, 0.013) | 4.5814 | 4.5836 | 7.1918 | 7.1908 |
| (0.137, 0.148, −0.048) | 4.5907 | 4.5925 | 7.1905 | 7.1894 |
| (0.176, 0.045, −0.088) | 4.5784 | 4.5838 | 7.2025 | 7.1944 |
| (0.121, 0.259, 0.018) | 4.6008 | 4.6006 | 7.2025 | 7.2027 |
| (0.145, 0.216, 0.013) | 4.5988 | 4.6007 | 7.1937 | 7.1931 |
| (0.137, 0.273, −0.048) | 4.5965 | 4.5976 | 7.2046 | 7.2061 |
| (0.176, 0.17, −0.088) | 4.5917 | 4.5963 | 7.1928 | 7.1925 |
| (0.121, 0.384, 0.018) | 4.5844 | 4.5849 | 7.2321 | 7.2315 |
| (0.145, 0.341, 0.013) | 4.5819 | 4.5816 | 7.2159 | 7.2178 |
| (0.137, 0.398, −0.048) | 4.5685 | 4.5732 | 7.2346 | 7.2301 |
| (0.176, 0.295, −0.088) | 4.5713 | 4.5726 | 7.2042 | 7.2067 |
| (0.246, 0.009, 0.018) | 4.5880 | 4.5887 | 7.2088 | 7.2058 |
| (0.27, −0.034, 0.013) | 4.5856 | 4.5827 | 7.1947 | 7.2043 |
| (0.262, 0.023, −0.048) | 4.5843 | 4.5856 | 7.2137 | 7.2109 |
| (0.301, −0.08, −0.088) | 4.5785 | 4.5753 | 7.1899 | 7.2043 |
| (0.246, −0.116, 0.018) | 4.5689 | 4.5687 | 7.1821 | 7.1809 |
| (0.27, −0.159, 0.013) | 4.5778 | 4.5747 | 7.1790 | 7.1860 |
| (0.262, −0.102, −0.048) | 4.5767 | 4.5712 | 7.1800 | 7.1849 |
| (0.301, −0.205, −0.088) | 4.5783 | 4.5754 | 7.1867 | 7.2013 |
| (0.246, −0.116, 0.268) | 4.5355 | 4.5336 | 7.1786 | 7.1779 |
| (0.27, −0.159, 0.263) | 4.5448 | 4.5393 | 7.1765 | 7.1811 |
| (0.262, −0.102, 0.202) | 4.5583 | 4.5546 | 7.1785 | 7.1826 |
| (0.301, −0.205, 0.162) | 4.5694 | 4.5663 | 7.1860 | 7.1990 |
| (0.246, −0.116, −0.482) | 4.4731 | 4.4721 | 7.1758 | 7.1755 |
| (0.27, −0.159, −0.487) | 4.4798 | 4.4742 | 7.1744 | 7.1774 |
| (0.262, −0.102, 0.452) | 4.4868 | 4.4778 | 7.1752 | 7.1772 |
| (0.301, −0.205, 0.412) | 4.5027 | 4.4900 | 7.1841 | 7.1930 |

Over all the bands, weighted by how near each level is to its edge, the root mean square miss is 5.4 meV. The series doesn't overshoot the calculated edges.

#### Valleys and band edges

A valley is a minimum of a band's distance from the gap. Minima with a barrier of under 15 meV between them count as one valley, which is placed at a point of symmetry if it holds one, and its depth is that of its lowest point. These lie within 0.3 eV of their edge. Copies are those that symmetry makes, less any that are joined in that way, and more copies or bands hold more carriers at the same energy.

| Carriers | k | Depth (eV) | Copies | Bands |
| --- | --- | --- | --- | --- |
| holes | (0, 0.5, 0) | 0.000 | 1 | 1 |
| holes | (0, 0.5, 0) | 0.023 | 1 | 1 |
| holes | (−0.306, 0.153, 0) | 0.031 | 2 | 1 |
| holes | (0, 0.5, 0) | 0.052 | 1 | 1 |
| holes | (0, 0.5, 0) | 0.096 | 1 | 2 |
| holes | (0, 0.5, 0.5) | 0.183 | 1 | 1 |
| holes | (0.306, −0.153, 0.5) | 0.185 | 2 | 1 |
| holes | (0, 0.5, 0.5) | 0.200 | 1 | 1 |
| holes | (0.361, 0.319, 0) | 0.265 | 2 | 1 |
| electrons | (0.25, −0.125, 0.5) | 0.000 | 2 | 1 |
| electrons | (0, 0, 0) | 0.013 | 1 | 1 |
| electrons | (0.306, 0.347, 0) | 0.031 | 2 | 1 |
| electrons | (0.389, −0.194, 0.5) | 0.222 | 2 | 1 |
| electrons | (0, 0.5, 0.5) | 0.227 | 1 | 1 |
| electrons | (0, 0.5, 0.5) | 0.258 | 1 | 1 |
| electrons | (0.333, −0.167, 0) | 0.267 | 2 | 1 |

The highest valence band is 0.27 eV wide among the calculated points, and the lowest conduction band 0.09 eV.

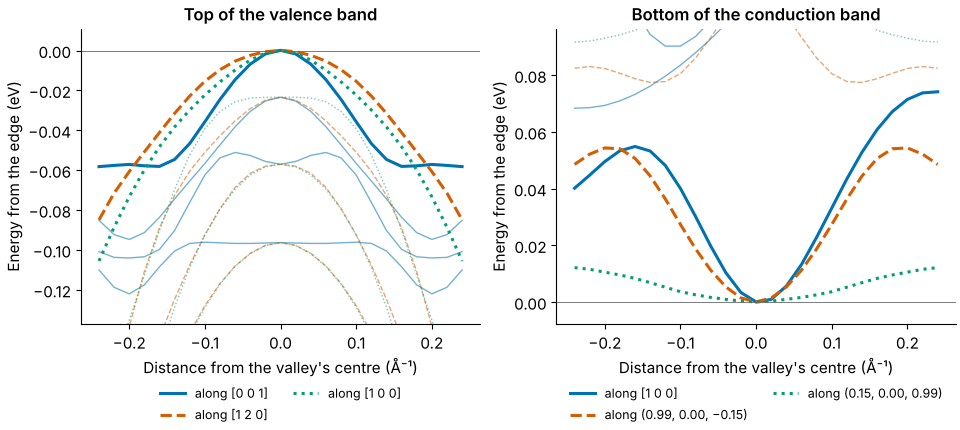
The interpolated bands of ordering S39 of K4TaNbVSbO12 (S14) near each edge, in r²SCAN, along the three principal axes of that side's conductivity. Thick lines are the band at the edge, and thin ones any of the next three that come into view. The two panels have their own scales.

The band at the holes' edge, in eV from that edge, through k = (0, 0.5, 0):

| Distance (Å⁻¹) | Along [0 0 1] | Along [1 2 0] | Along [1 0 0] |
| --- | --- | --- | --- |
| −0.24 | −0.0582 | −0.0849 | −0.1055 |
| −0.22 | −0.0576 | −0.0715 | −0.0886 |
| −0.20 | −0.0571 | −0.0607 | −0.0733 |
| −0.18 | −0.0578 | −0.0508 | −0.0598 |
| −0.16 | −0.0581 | −0.0411 | −0.0482 |
| −0.14 | −0.0546 | −0.0315 | −0.0383 |
| −0.12 | −0.0466 | −0.0228 | −0.0298 |
| −0.10 | −0.0357 | −0.0154 | −0.0223 |
| −0.08 | −0.0245 | −0.0096 | −0.0157 |
| −0.06 | −0.0146 | −0.0053 | −0.0098 |
| −0.04 | −0.0068 | −0.0024 | −0.0048 |
| −0.02 | −0.0017 | −0.0006 | −0.0013 |
| 0.00 | 0.0001 | 0.0001 | 0.0001 |
| 0.02 | −0.0017 | −0.0006 | −0.0013 |
| 0.04 | −0.0068 | −0.0024 | −0.0048 |
| 0.06 | −0.0146 | −0.0053 | −0.0098 |
| 0.08 | −0.0245 | −0.0096 | −0.0157 |
| 0.10 | −0.0357 | −0.0154 | −0.0223 |
| 0.12 | −0.0466 | −0.0228 | −0.0298 |
| 0.14 | −0.0546 | −0.0315 | −0.0383 |
| 0.16 | −0.0581 | −0.0411 | −0.0482 |
| 0.18 | −0.0578 | −0.0508 | −0.0598 |
| 0.20 | −0.0571 | −0.0607 | −0.0733 |
| 0.22 | −0.0576 | −0.0715 | −0.0886 |
| 0.24 | −0.0582 | −0.0849 | −0.1055 |

Its rise is its mean move away from the gap at ±0.04 Å⁻¹, and a parabola has m/mₑ = 3.81 eV Å² × k² over that rise. These masses are the fitted series' at this one point, and the next section's average over all the warm carriers. A rise that is smaller than the fit's miss of 5.4 meV gives only a rough one.

| Along | Rise (meV) | Mass (mₑ) |
| --- | --- | --- |
| [0 0 1] | 6.90 | 0.88 |
| [1 2 0] | 2.50 | 2.4 |
| [1 0 0] | 4.90 | 1.2 |

The band at the electrons' edge, in eV from that edge, through k = (0.25, −0.125, 0.5):

| Distance (Å⁻¹) | Along [1 0 0] | Along (0.99, 0.00, −0.15) | Along (0.15, 0.00, 0.99) |
| --- | --- | --- | --- |
| −0.24 | 0.0402 | 0.0486 | 0.0122 |
| −0.22 | 0.0448 | 0.0522 | 0.0116 |
| −0.20 | 0.0496 | 0.0544 | 0.0106 |
| −0.18 | 0.0534 | 0.0541 | 0.0096 |
| −0.16 | 0.0549 | 0.0507 | 0.0084 |
| −0.14 | 0.0533 | 0.0445 | 0.0069 |
| −0.12 | 0.0482 | 0.0364 | 0.0053 |
| −0.10 | 0.0401 | 0.0274 | 0.0037 |
| −0.08 | 0.0302 | 0.0188 | 0.0026 |
| −0.06 | 0.0198 | 0.0113 | 0.0017 |
| −0.04 | 0.0104 | 0.0054 | 0.0010 |
| −0.02 | 0.0034 | 0.0015 | 0.0004 |
| 0.00 | 0.0001 | 0.0001 | 0.0001 |
| 0.02 | 0.0010 | 0.0015 | 0.0004 |
| 0.04 | 0.0057 | 0.0054 | 0.0010 |
| 0.06 | 0.0133 | 0.0113 | 0.0017 |
| 0.08 | 0.0229 | 0.0188 | 0.0026 |
| 0.10 | 0.0332 | 0.0274 | 0.0037 |
| 0.12 | 0.0435 | 0.0364 | 0.0053 |
| 0.14 | 0.0529 | 0.0445 | 0.0069 |
| 0.16 | 0.0609 | 0.0507 | 0.0084 |
| 0.18 | 0.0672 | 0.0541 | 0.0096 |
| 0.20 | 0.0715 | 0.0544 | 0.0106 |
| 0.22 | 0.0738 | 0.0522 | 0.0116 |
| 0.24 | 0.0742 | 0.0486 | 0.0122 |

Its rises and masses are found in the same way. A rise that is smaller than the fit's miss gives only a rough mass.

| Along | Rise (meV) | Mass (mₑ) |
| --- | --- | --- |
| [1 0 0] | 7.95 | 0.77 |
| (0.99, 0.00, −0.15) | 5.30 | 1.2 |
| (0.15, 0.00, 0.99) | 0.90 | 6.8 |

#### Effective masses

The mass that counts for conduction averages over every valley and band that the carriers occupy. With one time τ between collisions, σ = ne²τ/m, so the calculated σ/τ and n give the tensor 1/m without any knowledge of τ.

For holes at 300 K, BoltzTraP2 returned these densities and conductivities, with σ/τ in 10¹⁶ S/(m s):

| Fermi level into the band (eV) | Holes per cm³ | xx | xy | xz | yy | yz | zz |
| --- | --- | --- | --- | --- | --- | --- | --- |
| −0.260 | 1.07×10¹⁶ | 0.0138 | 0.0000 | 0.0000 | 0.0126 | 0.0000 | 0.0220 |
| −0.240 | 2.32×10¹⁶ | 0.0298 | 0.0000 | 0.0001 | 0.0272 | 0.0000 | 0.0477 |
| −0.220 | 5.03×10¹⁶ | 0.0646 | 0.0000 | 0.0002 | 0.0590 | 0.0000 | 0.1035 |
| −0.200 | 1.09×10¹⁷ | 0.1401 | 0.0000 | 0.0004 | 0.1279 | 0.0000 | 0.2243 |
| −0.180 | 2.36×10¹⁷ | 0.3036 | 0.0000 | 0.0009 | 0.2772 | 0.0000 | 0.4861 |
| −0.160 | 5.12×10¹⁷ | 0.6580 | 0.0000 | 0.0020 | 0.6008 | 0.0000 | 1.0533 |
| −0.140 | 1.11×10¹⁸ | 1.4254 | 0.0000 | 0.0044 | 1.3016 | 0.0000 | 2.2817 |
| −0.120 | 2.40×10¹⁸ | 3.0862 | 0.0000 | 0.0096 | 2.8180 | 0.0000 | 4.9391 |
| −0.100 | 5.20×10¹⁸ | 6.6731 | 0.0001 | 0.0208 | 6.0926 | 0.0000 | 10.6740 |
| −0.080 | 1.12×10¹⁹ | 14.3871 | 0.0001 | 0.0448 | 13.1336 | 0.0000 | 22.9890 |
| −0.060 | 2.40×10¹⁹ | 30.8310 | 0.0002 | 0.0959 | 28.1358 | 0.0000 | 49.1545 |
| −0.040 | 5.07×10¹⁹ | 65.2546 | 0.0001 | 0.2026 | 59.5154 | 0.0000 | 103.5570 |

Between those rows, the 1.0×10¹⁷ holes per cm³ of a net doping of 10¹⁷ have this σ/τ, in the same unit:

```
    0.1284     0.0000     0.0004
    0.0000     0.1172     0.0000
    0.0004     0.0000     0.2056
```

Dividing by ne²/mₑ = 0.2818, also in that unit, gives 1/m in 1/mₑ:

```
    0.456     0.000     0.001
    0.000     0.416     0.000
    0.001     0.000     0.729
```

Its principal masses are 1.4 along [0 0 −1], 2.2 along [−1 −2 0] and 2.4 along [−1 0 0]. The conductivity mass of grains side by side is their harmonic mean, 1.87 mₑ. The Fermi level lies 0.202 eV from the edge, inside the gap, where one parabolic band of free electrons would hold 1.00×10¹⁶ per cm³. The density-of-states mass is therefore (1.00×10¹⁷/1.00×10¹⁶)^(2/3) = 4.63 mₑ.

With four different tenths of the k-points left out of the fit, though never the two at the edges, the conductivity mass is 1.835, 1.889, 1.736 and 1.866. Its largest change, 0.14 mₑ, is taken as the error from the sampling.

For electrons at 300 K, BoltzTraP2 returned these densities and conductivities, with σ/τ in 10¹⁶ S/(m s):

| Fermi level into the band (eV) | Electrons per cm³ | xx | xy | xz | yy | yz | zz |
| --- | --- | --- | --- | --- | --- | --- | --- |
| −0.290 | 1.04×10¹⁶ | 0.0049 | 0.0000 | −0.0004 | 0.0054 | 0.0000 | 0.0023 |
| −0.270 | 2.26×10¹⁶ | 0.0106 | 0.0000 | −0.0009 | 0.0116 | 0.0000 | 0.0049 |
| −0.250 | 4.89×10¹⁶ | 0.0229 | 0.0000 | −0.0020 | 0.0251 | 0.0000 | 0.0107 |
| −0.230 | 1.06×10¹⁷ | 0.0496 | 0.0000 | −0.0042 | 0.0545 | 0.0000 | 0.0232 |
| −0.210 | 2.30×10¹⁷ | 0.1075 | 0.0000 | −0.0092 | 0.1182 | 0.0000 | 0.0504 |
| −0.190 | 4.98×10¹⁷ | 0.2329 | 0.0000 | −0.0199 | 0.2561 | 0.0000 | 0.1091 |
| −0.170 | 1.08×10¹⁸ | 0.5046 | 0.0000 | −0.0431 | 0.5549 | 0.0000 | 0.2365 |
| −0.150 | 2.34×10¹⁸ | 1.0930 | 0.0000 | −0.0934 | 1.2018 | 0.0000 | 0.5121 |
| −0.130 | 5.06×10¹⁸ | 2.3653 | 0.0000 | −0.2021 | 2.6004 | 0.0000 | 1.1079 |
| −0.110 | 1.10×10¹⁹ | 5.1088 | 0.0000 | −0.4365 | 5.6156 | 0.0001 | 2.3918 |
| −0.090 | 2.36×10¹⁹ | 10.9891 | 0.0000 | −0.9386 | 12.0745 | 0.0002 | 5.1389 |
| −0.070 | 5.07×10¹⁹ | 23.4334 | −0.0001 | −1.9995 | 25.7261 | 0.0004 | 10.9303 |

Between those rows, the 1.0×10¹⁷ electrons per cm³ of a net doping of 10¹⁷ have this σ/τ, in the same unit:

```
    0.046757     0.000000    -0.003996
    0.000000     0.051413     0.000001
   -0.003996     0.000001     0.021911
```

Dividing by ne²/mₑ = 0.2818, also in that unit, gives 1/m in 1/mₑ:

```
    0.16593     0.00000    -0.01418
    0.00000     0.18245     0.00000
   -0.01418     0.00000     0.07776
```

Its principal masses are 5.5 along [−1 0 0], 5.9 along (0.99, 0.00, −0.15) and 13 along (0.15, 0.00, 0.99). The conductivity mass of grains side by side is their harmonic mean, 7.04 mₑ. The Fermi level lies 0.232 eV from the edge, inside the gap, where one parabolic band of free electrons would hold 3.24×10¹⁵ per cm³. The density-of-states mass is therefore (1.00×10¹⁷/3.24×10¹⁵)^(2/3) = 9.84 mₑ.

With four different tenths of the k-points left out of the fit, though never the two at the edges, the conductivity mass is 7.085, 7.066, 7.106 and 7.160. Its largest change, 0.12 mₑ, is taken as the error from the sampling. BoltzTraP2's four fits and sums, for both carriers, took 30 s on 4 CPUs (AMD EPYC).

Hotter carriers reach further from the edge, where a band is no longer a parabola and other valleys begin:

| Carriers | T (K) | Lightest | Middle | Heaviest | Conductivity mass | Density-of-states mass |
| --- | --- | --- | --- | --- | --- | --- |
| holes | 300 | 1.37 | 2.19 | 2.40 | 1.87 | 4.63 |
| holes | 600 | 1.94 | 2.23 | 2.47 | 2.19 | 5.18 |
| holes | 900 | 2.40 | 2.47 | 2.73 | 2.52 | 5.21 |
| electrons | 300 | 5.48 | 5.95 | 13.2 | 7.04 | 9.84 |
| electrons | 600 | 8.33 | 8.41 | 29.0 | 11.0 | 8.90 |
| electrons | 900 | 9.60 | 10.5 | over 30 | 13.6 | 7.84 |

#### Polarons

A carrier in a polar crystal polarises the ions round it, and drags that cloud along. The coupling comes from the gap between the electronic permittivity ε∞ and the static one ε₀, which were calculated with the infrared response:

```
    4.477     0.000    -0.023
    0.000     4.727     0.000
   -0.023     0.000     5.039
```

```
   30.162     0.000    -7.273
    0.000    38.879     0.000
   -7.273     0.000    71.607
```

For long waves along x, y and z the longitudinal modes are the zeros of ε(ω), and each contributes a part of 1/ε∞ − 1/ε₀, here divided by three for the mean over the directions. The strongest are:

| Wave along | Energy (meV) | Frequency (THz) | Part of 1/ε∞ − 1/ε₀ |
| --- | --- | --- | --- |
| y | 106.8 | 25.82 | 0.0327 |
| z | 101.7 | 24.59 | 0.0233 |
| x | 107.7 | 26.04 | 0.0190 |
| z | 102.4 | 24.75 | 0.0188 |
| x | 89.6 | 21.67 | 0.0164 |
| x | 48.9 | 11.81 | 0.0106 |
| y | 54.3 | 13.13 | 0.0086 |
| z | 53.7 | 12.98 | 0.0085 |
| y | 44.8 | 10.84 | 0.0064 |
| y | 70.4 | 17.01 | 0.0055 |
| x | 100.1 | 24.21 | 0.0040 |
| x | 56.8 | 13.74 | 0.0037 |
| y | 83.0 | 20.07 | 0.0029 |
| z | 54.0 | 13.07 | 0.0026 |
| x | 57.9 | 13.99 | 0.0015 |
| z | 67.7 | 16.38 | 0.0013 |
| z | 56.9 | 13.75 | 0.0012 |
| x | 66.1 | 15.99 | 0.0011 |
| z | 81.4 | 19.68 | 0.0010 |
| y | 33.7 | 8.15 | 0.0010 |
| y | 53.1 | 12.85 | 0.0009 |
| x | 74.4 | 17.98 | 0.0009 |
| z | 76.5 | 18.49 | 0.0009 |
| y | 67.1 | 16.22 | 0.0008 |

All of them add up to 0.1868. They are replaced by the one phonon that a slow carrier would absorb as often, which is 70.2 meV at 300 K.

For holes, with their conductivity mass at 300 K, Fröhlich's coupling is α = (1/ε∞ − 1/ε₀) √(m Ry/ħω) = 0.1868 × √(1.87 × 13.606/0.0702) = 3.56. Feynman's model ties the carrier by a spring to a second particle that stands for the cloud, and chooses its two frequencies v and w, in units of ω, to make the energy least. At 0 K they are 3.55 and 2.46, which binds the polaron by 264 meV. At 300 K the free energy is least for 4.42 and 2.44. The length √(ħ/mω) is 7.6 Å, so the radius is 7.6 × √(3v/(2(v² − w²))) = 5.3 Å. That is only a few atoms, so the continuum is marginal. The mass rises by a factor of about (v/w)² = 3.29, and Hellwarth and Biaggio's formula gives a mobility of 3.3 cm²/(V s).

For electrons, with their conductivity mass at 300 K, Fröhlich's coupling is α = (1/ε∞ − 1/ε₀) √(m Ry/ħω) = 0.1868 × √(7.04 × 13.606/0.0702) = 6.90. Feynman's model ties the carrier by a spring to a second particle that stands for the cloud, and chooses its two frequencies v and w, in units of ω, to make the energy least. At 0 K they are 5.67 and 1.63, which binds the polaron by 559 meV. At 300 K the free energy is least for 7.98 and 1.68. The length √(ħ/mω) is 3.9 Å, so the radius is 3.9 × √(3v/(2(v² − w²))) = 1.7 Å. That is under 5 Å, no more than a few bonds, so the continuum fails: its binding isn't to be believed, and its mass and mobility aren't given. Such a carrier is likely to trap itself on one site and move by hopping.

| Carriers | T (K) | Phonon (meV) | α | v | w | Radius (Å) | Mobility (cm²/(V s)) |
| --- | --- | --- | --- | --- | --- | --- | --- |
| holes | 300 | 70.2 | 3.56 | 4.42 | 2.44 | 5.3 | 3.3 |
| holes | 600 | 74.9 | 3.45 | 6.45 | 4.00 | 4.5 | none |
| holes | 900 | 75.8 | 3.43 | 8.70 | 5.86 | 4.1 | none |
| electrons | 300 | 70.2 | 6.90 | 7.98 | 1.68 | 1.7 | none |
| electrons | 600 | 74.9 | 6.68 | 9.62 | 2.92 | 1.6 | none |
| electrons | 900 | 75.8 | 6.64 | 11.79 | 4.58 | 1.5 | none |

The model takes one round, parabolic band, with its mass at 300 K in every row, and one phonon, and leaves out the short-range pull of the lattice, which can trap a carrier even where the radius is large. Unlike the Boltzmann solver below, it allows for a collision that only deflects a carrier slightly, and doesn't follow hot carriers into other parts of the bands.

#### Deformation potentials

A sound wave scatters a carrier by moving its level. So the cell was stretched and sheared by 1% in each of the six ways, which takes 6 distinct runs, and every level was followed on a 4×4×3 mesh, without spin–orbit coupling. The atoms shift with each strain, as they would in a sound wave, by the linear response of the potential PET-MAD, at most 0.012 Å here. Without rVV10 the cell isn't quite at rest, so a strain can lower the energy. A periodic cell has no vacuum to measure from, so levels are measured from the mean electrostatic potential at the atoms' cores. The table has the highest valence and lowest conduction levels on that mesh. The first strained cell took 3835 s on 16 CPUs (AMD EPYC).

For the unstrained cell VASP printed:

```
       N       E                     dE             d eps       ncg     rms          rms(c)
DAV:   1    -0.847125659420E+03   -0.84713E+03   -0.87604E+01 27390   0.422E+01    0.857E+01
DAV:   2    -0.825325615198E+03    0.21800E+02   -0.40793E+01 30448   0.445E+01    0.417E+01
DAV:   3    -0.826738585539E+03   -0.14130E+01   -0.16285E+01 29520   0.328E+01    0.221E+01
DAV:   4    -0.828084893652E+03   -0.13463E+01   -0.89936E+00 26864   0.544E+01    0.154E+01
DAV:   5    -0.824641090652E+03    0.34438E+01   -0.27009E+00 29000   0.184E+01    0.997E+00
DAV:   6    -0.824299036237E+03    0.34205E+00   -0.11795E+00 29416   0.892E+00    0.896E+00
DAV:   7    -0.824249618798E+03    0.49417E-01   -0.40967E-01 30704   0.516E+00    0.653E+00
DAV:   8    -0.824231745760E+03    0.17873E-01   -0.12358E-01 30688   0.303E+00    0.176E+00
DAV:   9    -0.824235230467E+03   -0.34847E-02   -0.56472E-02 30424   0.170E+00    0.146E+00
DAV:  10    -0.824226668129E+03    0.85623E-02   -0.12449E-02 27432   0.124E+00    0.114E+00
DAV:  11    -0.824220065093E+03    0.66030E-02   -0.61097E-03 24480   0.717E-01    0.666E-01
DAV:  12    -0.824219095679E+03    0.96941E-03   -0.23111E-03 24624   0.415E-01    0.466E-01
DAV:  13    -0.824216790088E+03    0.23056E-02   -0.35134E-03 23384   0.574E-01    0.277E-01
DAV:  14    -0.824216910681E+03   -0.12059E-03   -0.12087E-03 21808   0.286E-01    0.159E-01
DAV:  15    -0.824216898898E+03    0.11783E-04   -0.11076E-04 12456   0.161E-01
   1 F= -.82421690E+03 E0= -.82421690E+03  d E =-.398046E-40
```

Its potentials at the cores, in eV, are O −117.7847, O −117.7547, O −117.7548, O −117.7668, O −118.3264, O −118.3269, O −117.7365, O −117.8203, O −117.8206, O −117.8054, O −117.7536, O −117.7534, O −117.6950, O −117.6974, O −117.6978, O −117.7644, O −118.3570, O −118.3575, O −117.7553, O −117.7551, O −117.7553, O −117.7686, O −117.6718, O −117.6723, O −117.7747, O −117.8101, O −117.8106, O −117.7242, O −118.3281, O −118.3286, O −117.7665, O −117.7127, O −117.7133, O −117.6855, O −117.7555, O −117.7557, K −78.8359, K −78.7278, K −78.7391, K −78.8353, K −78.8324, K −78.7320, K −78.7377, K −78.8256, K −78.8276, K −78.7372, K −78.7209, K −78.8436, V −102.5713, V −102.5584, V −102.5468, Nb −110.5518, Nb −110.5476, Nb −110.5209, Sb −87.3159, Sb −87.2912, Sb −87.3134, Ta −95.5067, Ta −95.4566 and Ta −95.4622. A shift in the table is the change in a level less the change in their mean.

| Strain | Energy change (meV) | Core potential (eV) | Valence top (eV) | Conduction bottom (eV) | Top's shift (meV) | Bottom's shift (meV) |
| --- | --- | --- | --- | --- | --- | --- |
| none | 0.0 | −106.2592 | 4.6158 | 7.1830 | 0.0 | 0.0 |
| +xx | −2.0 | −106.3726 | 4.5032 | 7.0872 | +0.7 | +17.5 |
| +yy | −3.0 | −106.3725 | 4.5131 | 7.0744 | +10.5 | +4.6 |
| +zz | 23.2 | −106.3745 | 4.5235 | 6.9739 | +23.0 | −93.8 |
| +yz | 23.2 | −106.2591 | 4.6167 | 7.1825 | +0.8 | −0.6 |
| +xz | 22.9 | −106.2600 | 4.6161 | 7.1817 | +1.1 | −0.5 |
| +xy | 29.0 | −106.2595 | 4.6166 | 7.1699 | +1.0 | −12.9 |

A deformation potential is the size of a level's shift over the strain. AMSET takes each level's own. To sum them up, each level counts by exp(−ΔE/30 meV), where ΔE is its distance from the edge. These levels have 71% of the weight at the holes' edge, with their potentials in eV:

| Level | k | ΔE (meV) | Weight | xx | yy | zz | yz | xz | xy |
| --- | --- | --- | --- | --- | --- | --- | --- | --- | --- |
| V1 | (0, 0.5, 0) | 0 | 0.158 | 0.07 | 1.05 | 2.30 | 0.08 | 0.11 | 0.10 |
| V2 | (0, 0.5, 0) | 23 | 0.072 | 0.97 | 0.07 | 2.59 | 0.06 | 0.06 | 0.06 |
| V1 | (0.25, 0, 0) | 29 | 0.061 | 0.53 | 0.62 | 2.37 | 0.04 | 0.07 | 0.34 |
| V1 | (−0.25, 0, 0) | 29 | 0.061 | 0.53 | 0.62 | 2.37 | 0.04 | 0.07 | 0.34 |
| V1 | (0.25, −0.25, 0) | 29 | 0.060 | 0.52 | 0.62 | 2.37 | 0.07 | 0.07 | 0.34 |
| V1 | (−0.25, 0.25, 0) | 29 | 0.060 | 0.52 | 0.62 | 2.37 | 0.07 | 0.07 | 0.34 |
| V1 | (0.5, 0.5, 0) | 46 | 0.034 | 0.56 | 0.63 | 2.29 | 0.02 | 0.09 | 0.48 |
| V1 | (0.5, 0, 0) | 46 | 0.034 | 0.56 | 0.64 | 2.28 | 0.05 | 0.09 | 0.48 |
| V1 | (0, 0.25, 0) | 53 | 0.027 | 0.01 | 1.04 | 2.49 | 0.04 | 0.07 | 0.09 |
| V1 | (0, −0.25, 0) | 53 | 0.027 | 0.01 | 1.04 | 2.49 | 0.04 | 0.07 | 0.09 |
| V1 | (0, 0.5, 0.333) | 57 | 0.024 | 3.04 | 2.74 | 1.57 | 0.07 | 0.16 | 0.12 |
| V1 | (0, 0.5, −0.333) | 57 | 0.024 | 3.04 | 2.74 | 1.57 | 0.07 | 0.16 | 0.12 |
| V3 | (0, 0.5, 0) | 57 | 0.023 | 3.07 | 2.78 | 1.01 | 0.05 | 0.11 | 0.12 |
| V2 | (0, 0.5, 0.333) | 64 | 0.019 | 0.32 | 0.96 | 1.65 | 0.03 | 0.02 | 0.12 |
| V2 | (0, 0.5, −0.333) | 64 | 0.019 | 0.32 | 0.96 | 1.65 | 0.03 | 0.02 | 0.12 |
| V1 | (0.25, 0, −0.333) | 83 | 0.010 | 0.50 | 0.62 | 2.28 | 0.04 | 0.07 | 0.37 |

The mean over all the levels is:

```
    0.74     0.23     0.09
    0.23     0.91     0.06
    0.09     0.06     2.24
```

These levels have 42% of the weight at the electrons' edge, with their potentials in eV:

| Level | k | ΔE (meV) | Weight | xx | yy | zz | yz | xz | xy |
| --- | --- | --- | --- | --- | --- | --- | --- | --- | --- |
| C1 | (0, 0, 0) | 0 | 0.039 | 1.75 | 0.46 | 9.38 | 0.06 | 0.05 | 1.29 |
| C2 | (0, 0, 0) | 3 | 0.035 | 2.88 | 1.69 | 4.20 | 0.09 | 0.04 | 1.12 |
| C1 | (0.25, 0.25, 0) | 7 | 0.031 | 2.20 | 0.75 | 7.34 | 0.06 | 0.01 | 1.28 |
| C1 | (−0.25, −0.25, 0) | 7 | 0.031 | 2.20 | 0.75 | 7.34 | 0.06 | 0.01 | 1.28 |
| C1 | (0.25, 0.5, 0) | 7 | 0.031 | 2.19 | 0.76 | 7.37 | 0.07 | 0.00 | 1.28 |
| C1 | (−0.25, 0.5, 0) | 7 | 0.031 | 2.19 | 0.76 | 7.37 | 0.07 | 0.00 | 1.28 |
| C1 | (0.25, 0, −0.333) | 14 | 0.024 | 2.32 | 0.51 | 4.25 | 0.16 | 0.18 | 0.59 |
| C1 | (0.25, −0.25, 0.333) | 14 | 0.024 | 2.32 | 0.52 | 4.26 | 0.16 | 0.18 | 0.59 |
| C1 | (−0.25, 0, 0.333) | 14 | 0.024 | 2.32 | 0.51 | 4.25 | 0.16 | 0.18 | 0.59 |
| C1 | (−0.25, 0.25, −0.333) | 14 | 0.024 | 2.32 | 0.52 | 4.26 | 0.16 | 0.18 | 0.59 |
| C1 | (0.25, 0, 0.333) | 17 | 0.022 | 2.43 | 0.57 | 3.90 | 0.16 | 0.10 | 0.71 |
| C1 | (0.25, −0.25, −0.333) | 17 | 0.022 | 2.43 | 0.57 | 3.90 | 0.16 | 0.10 | 0.71 |
| C1 | (−0.25, 0, −0.333) | 17 | 0.022 | 2.43 | 0.57 | 3.90 | 0.16 | 0.10 | 0.71 |
| C1 | (−0.25, 0.25, 0.333) | 17 | 0.022 | 2.43 | 0.57 | 3.90 | 0.16 | 0.10 | 0.71 |
| C1 | (0, 0, 0.333) | 18 | 0.021 | 2.97 | 0.32 | 9.58 | 0.09 | 0.11 | 0.76 |
| C1 | (0, 0, −0.333) | 18 | 0.021 | 2.97 | 0.32 | 9.58 | 0.09 | 0.11 | 0.76 |

The mean over all the levels is:

```
    2.26     0.93     0.07
    0.93     0.62     0.11
    0.07     0.11     6.69
```

#### Mobility from the Boltzmann equation

AMSET 0.6.0 sums each state's rate of scattering into all the others, weighted by the overlaps of their orbitals (from the strained runs' mesh, without spin–orbit coupling), and then solves the Boltzmann equation with each state's own time. It counts polar optical phonons, from the permittivities and the one effective phonon above; sound waves, from the deformation potentials and the elastic constants; their piezoelectric fields; and ionised dopants, screened by the carriers. The carriers aren't allowed to screen the phonons' fields. To shorten its table of energies, AMSET is given a gap of 25 kT at most, which shows in the Fermi levels that it prints and lets heat excite too many carriers. That can spoil the conductivity and the Seebeck coefficient of the lightest doping, of which only the mobility is used. The elastic constants from the calculation of the elasticity, in GPa, were:

```
  304.3   105.4    88.8     0.0    -0.2     0.0
  105.4   308.6    83.9     0.0    -0.2     0.0
   88.8    83.9   392.0     0.0    -0.1     0.0
    0.0     0.0     0.0   106.2     0.0     0.0
   -0.2    -0.2    -0.1     0.0   106.0     0.0
    0.0     0.0     0.0     0.0     0.0   133.1
```

The piezoelectric constants from the calculation of the infrared response, in C/m², with rows for x, y and z and columns for the strains xx, yy, zz, yz, xz and xy, were:

```
    0.588     0.491    -0.212     0.000    -0.047     0.000
    0.000     0.000     0.000     0.014     0.000     0.481
    0.117     0.078     0.079     0.000     0.550     0.000
```

For holes at 300 K the rates were summed on a 17×17×7 mesh. Its first doping is so light that it stands for the pure crystal, and a negative one means electrons. AMSET printed:

```
DOS parameters:
  ├── emin: -0.62 eV
  ├── emax: 0.73 eV
  ├── dos weight: 2
  └── n points: 313
Generating tetrahedral DOS:
  └── time: 0.3183 s
Intrinsic DOS Fermi level: 0.3231 eV
Calculated Fermi levels:
  conc [cm⁻³]    temp [K]    E_fermi [eV]
-------------  ----------  --------------
     1.00e+15         300          0.3003
     3.00e+17         300          0.1716
     1.00e+18         300          0.1405
     3.00e+18         300          0.1120
     1.00e+19         300          0.0807
     3.00e+19         300          0.0519
     1.00e+20         300          0.0191
     3.00e+20         300         -0.0139
     1.00e+21         300         -0.0607
Calculated Fermi–Dirac cut-offs:
  ├── min: -0.380 eV
  └── max: 0.768 eV
Scattering mechanisms to be calculated: ADP, IMP, PIE, POP
Initializing deformation potential interpolator
Inverse screening length (β) and impurity concentration (Nᵢᵢ):
  conc [cm⁻³]    temp [K]    β² [a₀⁻²]    Nᵢᵢ [cm⁻³]
-------------  ----------  -----------  ------------
     1.00e+15         300     1.31e-07      1.00e+15
     3.00e+17         300     1.25e-05      3.00e+17
     1.00e+18         300     4.18e-05      1.00e+18
     3.00e+18         300     1.25e-04      3.00e+18
     1.00e+19         300     4.14e-04      1.00e+19
     3.00e+19         300     1.22e-03      3.00e+19
     1.00e+20         300     3.84e-03      1.00e+20
     3.00e+20         300     9.93e-03      3.00e+20
     1.00e+21         300     2.24e-02      1.00e+21
Initializing POP scattering
  ├── average N_po: 0.0709
  ├── ω_po: 106.7 2π THz
  └── ħω: 0.0702 eV
Forking 16 processes to calculate scattering
  └── time: 1.7610 s
Scattering information:
  └── # ir k-points: 540
Calculating rates for spin-up band 1
  ├── # k-points within Fermi–Dirac cut-offs: 0
  └── time: 0.0009 s
Calculating rates for spin-up band 2
  ├── # k-points within Fermi–Dirac cut-offs: 0
  └── time: 0.0006 s
Calculating rates for spin-up band 3
  ├── # k-points within Fermi–Dirac cut-offs: 0
  └── time: 0.0088 s
Calculating rates for spin-up band 4
  ├── # k-points within Fermi–Dirac cut-offs: 0
  └── time: 0.0008 s
Calculating rates for spin-up band 5
  ├── # k-points within Fermi–Dirac cut-offs: 0
  └── time: 0.0005 s
Calculating rates for spin-up band 6
  ├── # k-points within Fermi–Dirac cut-offs: 12
  └── time: 27.3120 s
Calculating rates for spin-up band 7
  ├── # k-points within Fermi–Dirac cut-offs: 80
  └── time: 27.2448 s
Calculating rates for spin-up band 8
  ├── # k-points within Fermi–Dirac cut-offs: 409
  └── time: 77.8230 s
Calculating rates for spin-up band 9
  ├── # k-points within Fermi–Dirac cut-offs: 811
  └── time: 142.8987 s
Calculating rates for spin-up band 10
  ├── # k-points within Fermi–Dirac cut-offs: 1073
  └── time: 149.1951 s
Calculating rates for spin-up band 11
  ├── # k-points within Fermi–Dirac cut-offs: 1621
  └── time: 216.5099 s
Calculating rates for spin-up band 12
  ├── # k-points within Fermi–Dirac cut-offs: 1827
  └── time: 226.6699 s
Calculating rates for spin-up band 13
  ├── # k-points within Fermi–Dirac cut-offs: 2023
  └── time: 210.6061 s
Calculating rates for spin-up band 14
  ├── # k-points within Fermi–Dirac cut-offs: 2023
  └── time: 145.6252 s
Calculating rates for spin-up band 15
  ├── # k-points within Fermi–Dirac cut-offs: 2023
  └── time: 34.1842 s
Interpolating missing scattering rates
  └── time: 0.1138 s
Filling scattering rates [s⁻¹] outside FD cutoffs with:
  conc [cm⁻³]    temp [K]       ADP       IMP       PIE       POP
-------------  ----------  --------  --------  --------  --------
     1.00e+15         300  4.25e+12  3.09e+10  3.37e+11  1.69e+14
     3.00e+17         300  4.25e+12  9.67e+11  3.37e+11  1.69e+14
     1.00e+18         300  4.25e+12  1.75e+12  3.37e+11  1.69e+14
     3.00e+18         300  4.25e+12  2.98e+12  3.37e+11  1.69e+14
     1.00e+19         300  4.25e+12  5.17e+12  3.37e+11  1.69e+14
     3.00e+19         300  4.25e+12  8.06e+12  3.37e+11  1.69e+14
     1.00e+20         300  4.25e+12  1.19e+13  3.37e+11  1.68e+14
     3.00e+20         300  4.25e+12  1.58e+13  3.37e+11  1.67e+14
     1.00e+21         300  4.25e+12  2.32e+13  3.37e+11  1.63e+14
Calculating conductivity, Seebeck, and electronic thermal conductivity
  └── time: 0.4459 s
Calculating overall mobility
  └── time: 0.2622 s
Average conductivity (σ), Seebeck (S) and mobility (μ) results:
  conc [cm⁻³]    temp [K]    σ [S/m]    S [µV/K]    μ [cm²/Vs]
-------------  ----------  ---------  ----------  ------------
     1.00e+15         300   4.79e-01    7.61e+02          12.2
     3.00e+17         300   5.75e+01    7.65e+02          12.0
     1.00e+18         300   1.88e+02    6.62e+02          11.8
     3.00e+18         300   5.50e+02    5.68e+02          11.4
     1.00e+19         300   1.75e+03    4.66e+02          10.9
     3.00e+19         300   4.94e+03    3.73e+02          10.3
     1.00e+20         300   1.49e+04    2.72e+02           9.3
     3.00e+20         300   3.85e+04    1.82e+02           8.0
     1.00e+21         300   8.67e+04    9.21e+01           5.4
```

Without the dopants' scattering, the mobility that it returned for the pure crystal is, in cm²/(V s):

```
    9.31     0.00     0.13
    0.00     8.53     0.00
    0.13     0.00    18.88
```

Its mean is 12.2, and a coarser mesh of 13×13×5 gives 12.0. Single entries are less sure, and any that symmetry forbids come from the mesh. By how much the mobility falls as each cause's rates rise, the scattering is 97% by polar optical phonons, 2% by sound waves' deformation of the bands and 1% by sound waves' piezoelectric fields. With a mass of 1.87 mₑ the time between collisions is τ = μm/e = 13 fs. The thermal speed √(3kT/m) is 0.85 Å/fs, so the free path is 11 Å. AMSET's two meshes together took 1633 s on 16 CPUs (AMD EPYC).

| Holes per cm³ | Fermi level into the band (eV) | μ xx | μ yy | μ zz | Mean μ | Mean without the dopants' scattering |
| --- | --- | --- | --- | --- | --- | --- |
| 3×10¹⁷ | −0.172 | 9.09 | 8.33 | 18.5 | 12.0 | 12.2 |
| 10¹⁸ | −0.141 | 8.93 | 8.18 | 18.2 | 11.8 | 12.2 |
| 3×10¹⁸ | −0.112 | 8.68 | 7.96 | 17.7 | 11.4 | 12.2 |
| 10¹⁹ | −0.081 | 8.25 | 7.57 | 17.0 | 10.9 | 12.1 |
| 3×10¹⁹ | −0.052 | 7.69 | 7.08 | 16.0 | 10.3 | 12.0 |
| 10²⁰ | −0.019 | 6.93 | 6.39 | 14.6 | 9.32 | 11.4 |
| 3×10²⁰ | +0.014 | 5.95 | 5.49 | 12.6 | 8.01 | 9.96 |
| 10²¹ | +0.061 | 4.33 | 3.90 | 8.01 | 5.41 | 6.70 |

For holes at 600 K the rates were summed on a 15×15×5 mesh. Its first doping is so light that it stands for the pure crystal, and a negative one means electrons. AMSET printed:

```
Average conductivity (σ), Seebeck (S) and mobility (μ) results:
  conc [cm⁻³]    temp [K]    σ [S/m]    S [µV/K]    μ [cm²/Vs]
-------------  ----------  ---------  ----------  ------------
     1.00e+15         600   1.84e-01    5.30e+02           1.9
     3.00e+17         600   9.09e+00    8.39e+02           1.9
     1.00e+18         600   3.01e+01    7.35e+02           1.9
     3.00e+18         600   8.97e+01    6.41e+02           1.9
     1.00e+19         600   2.95e+02    5.38e+02           1.8
     3.00e+19         600   8.64e+02    4.44e+02           1.8
     1.00e+20         600   2.75e+03    3.42e+02           1.7
     3.00e+20         600   7.61e+03    2.51e+02           1.6
     1.00e+21         600   2.09e+04    1.57e+02           1.3
```

Without the dopants' scattering, the mobility that it returned for the pure crystal is, in cm²/(V s):

```
    1.75     0.00     0.01
    0.00     1.59     0.00
    0.01     0.00     2.37
```

Its mean is 1.90, and a coarser mesh of 11×11×5 gives 1.95. By how much the mobility falls as each cause's rates rise, the scattering is 99% by polar optical phonons, 1% by sound waves' deformation of the bands and under 1% by sound waves' piezoelectric fields. With a mass of 2.19 mₑ the time between collisions is τ = μm/e = 2.4 fs. The thermal speed √(3kT/m) is 1.1 Å/fs, so the free path is 2.6 Å. That is no more than an atomic spacing, so the Boltzmann equation has failed here, and the value shows only that the mobility is low. AMSET's two meshes together took 2017 s on 16 CPUs (AMD EPYC).

| Holes per cm³ | Fermi level into the band (eV) | μ xx | μ yy | μ zz | Mean μ | Mean without the dopants' scattering |
| --- | --- | --- | --- | --- | --- | --- |
| 3×10¹⁷ | −0.407 | 1.74 | 1.58 | 2.35 | 1.89 | 1.90 |
| 10¹⁸ | −0.345 | 1.73 | 1.57 | 2.34 | 1.88 | 1.90 |
| 3×10¹⁸ | −0.288 | 1.72 | 1.56 | 2.32 | 1.87 | 1.90 |
| 10¹⁹ | −0.226 | 1.70 | 1.54 | 2.28 | 1.84 | 1.89 |
| 3×10¹⁹ | −0.169 | 1.67 | 1.51 | 2.22 | 1.80 | 1.88 |
| 10²⁰ | −0.105 | 1.60 | 1.45 | 2.10 | 1.72 | 1.83 |
| 3×10²⁰ | −0.045 | 1.50 | 1.36 | 1.88 | 1.58 | 1.71 |
| 10²¹ | +0.030 | 1.30 | 1.18 | 1.43 | 1.31 | 1.41 |

For holes at 900 K the rates were summed on a 13×13×5 mesh. Its first doping is so light that it stands for the pure crystal, and a negative one means electrons. AMSET printed:

```
Average conductivity (σ), Seebeck (S) and mobility (μ) results:
  conc [cm⁻³]    temp [K]    σ [S/m]    S [µV/K]    μ [cm²/Vs]
-------------  ----------  ---------  ----------  ------------
     1.00e+15         900   1.24e-01    5.31e+02           0.8
     3.00e+17         900   3.84e+00    8.96e+02           0.8
     1.00e+18         900   1.28e+01    7.93e+02           0.8
     3.00e+18         900   3.81e+01    6.99e+02           0.8
     1.00e+19         900   1.26e+02    5.95e+02           0.8
     3.00e+19         900   3.73e+02    5.01e+02           0.8
     1.00e+20         900   1.21e+03    3.99e+02           0.8
     3.00e+20         900   3.50e+03    3.06e+02           0.7
     1.00e+21         900   1.06e+04    2.09e+02           0.7
```

Without the dopants' scattering, the mobility that it returned for the pure crystal is, in cm²/(V s):

```
    0.77     0.00     0.00
    0.00     0.69     0.00
    0.00     0.00     0.94
```

Its mean is 0.802, and a coarser mesh of 11×11×5 gives 0.844. By how much the mobility falls as each cause's rates rise, the scattering is 99% by polar optical phonons, 1% by sound waves' deformation of the bands and under 1% by sound waves' piezoelectric fields. With a mass of 2.52 mₑ the time between collisions is τ = μm/e = 1.2 fs. The thermal speed √(3kT/m) is 1.3 Å/fs, so the free path is 1.5 Å. That is no more than an atomic spacing, so the Boltzmann equation has failed here, and the value shows only that the mobility is low. AMSET's two meshes together took 2059 s on 16 CPUs (AMD EPYC).

| Holes per cm³ | Fermi level into the band (eV) | μ xx | μ yy | μ zz | Mean μ | Mean without the dopants' scattering |
| --- | --- | --- | --- | --- | --- | --- |
| 3×10¹⁷ | −0.664 | 0.772 | 0.688 | 0.936 | 0.799 | 0.802 |
| 10¹⁸ | −0.571 | 0.770 | 0.687 | 0.932 | 0.796 | 0.802 |
| 3×10¹⁸ | −0.486 | 0.768 | 0.684 | 0.926 | 0.793 | 0.802 |
| 10¹⁹ | −0.392 | 0.762 | 0.680 | 0.916 | 0.786 | 0.801 |
| 3×10¹⁹ | −0.307 | 0.754 | 0.672 | 0.902 | 0.776 | 0.798 |
| 10²⁰ | −0.212 | 0.739 | 0.658 | 0.877 | 0.758 | 0.789 |
| 3×10²⁰ | −0.124 | 0.713 | 0.636 | 0.835 | 0.728 | 0.766 |
| 10²¹ | −0.019 | 0.661 | 0.587 | 0.741 | 0.663 | 0.700 |

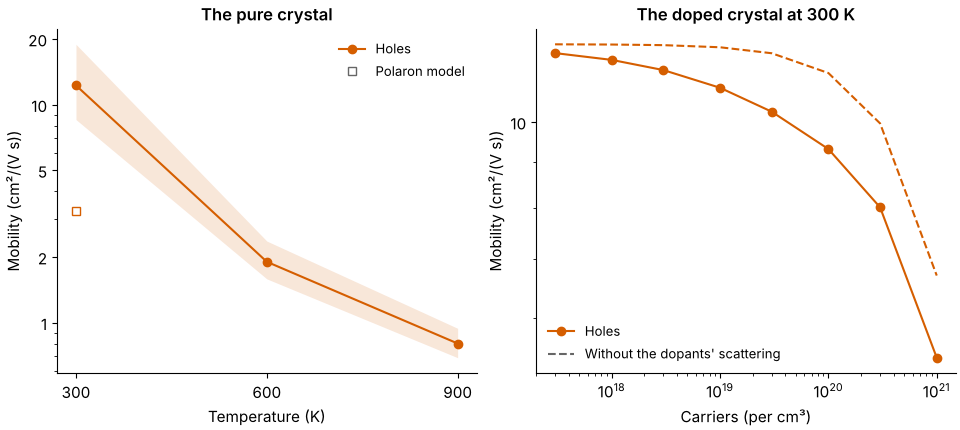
The mobility of holes in ordering S39 of K4TaNbVSbO12 (S14), from the Boltzmann equation with calculated scattering rates. Lines are means over the three directions, and the shading on the left runs from the worst direction to the best. Open squares are the polaron model's values, which count polar phonons alone and keep the mass at 300 K. On the right each carrier comes from one singly charged dopant. The free path is too short for the Boltzmann equation for holes at 600 and 900 K.

#### Rates of scattering

A carrier can emit a polar phonon only once it has that much energy, so that rate steps up there. Dopants scatter slow carriers most.

At 300 K AMSET returned these rates for holes, per ps, averaged over the states in each range of energy. The dopants' are for 10¹⁹ per cm³.

| Energy from the edge (eV) | States | Deformation | Dopants | Piezoelectric | Polar phonons |
| --- | --- | --- | --- | --- | --- |
| 0.003 | 4 | 0.0799 | 24.3 | 0.563 | 65.3 |
| 0.015 | 36 | 0.183 | 14.4 | 0.385 | 64.0 |
| 0.025 | 88 | 0.684 | 18.4 | 0.625 | 64.3 |
| 0.034 | 98 | 0.625 | 12.0 | 0.454 | 62.6 |
| 0.044 | 164 | 1.05 | 22.3 | 0.783 | 64.0 |
| 0.053 | 180 | 1.34 | 12.0 | 0.555 | 61.0 |
| 0.063 | 172 | 1.50 | 6.67 | 0.369 | 60.8 |
| 0.073 | 194 | 1.66 | 4.89 | 0.323 | 62.2 |
| 0.082 | 212 | 1.81 | 3.99 | 0.295 | 80.5 |
| 0.092 | 162 | 1.87 | 3.82 | 0.272 | 335 |
| 0.101 | 254 | 1.84 | 5.21 | 0.299 | 393 |
| 0.112 | 226 | 2.04 | 11.6 | 0.480 | 498 |
| 0.120 | 166 | 2.20 | 6.15 | 0.344 | 743 |
| 0.131 | 352 | 2.65 | 19.1 | 0.722 | 679 |
| 0.141 | 214 | 2.18 | 5.09 | 0.319 | 703 |
| 0.151 | 204 | 1.98 | 3.19 | 0.234 | 642 |
| 0.160 | 260 | 1.97 | 2.58 | 0.205 | 595 |
| 0.170 | 216 | 1.99 | 2.97 | 0.209 | 612 |
| 0.179 | 206 | 1.95 | 2.27 | 0.182 | 741 |
| 0.189 | 166 | 2.04 | 3.11 | 0.198 | 698 |
| 0.199 | 336 | 2.32 | 7.28 | 0.321 | 801 |
| 0.209 | 228 | 2.38 | 4.77 | 0.258 | 679 |
| 0.218 | 267 | 2.79×10⁹ | 4.42×10¹⁰ | 2.24×10⁹ | 608 |
| 0.227 | 251 | 2.77 | 5.84 | 7.97×10⁸ | 578 |

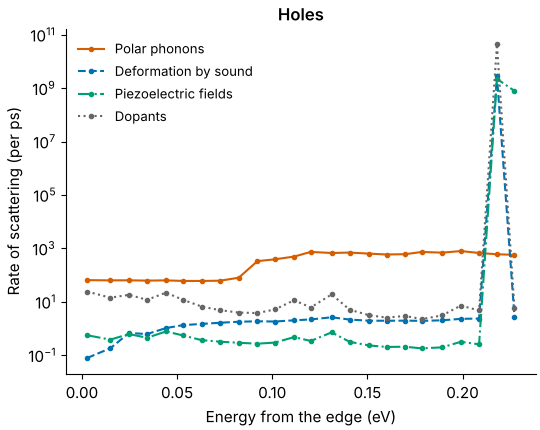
The rates at which holes in ordering S39 of K4TaNbVSbO12 (S14) are scattered at 300 K, by cause, averaged over the states at each energy. The dopants' rate is for the doping that the table gives.

#### The undoped crystal, and its dopants

A band holds carriers as N = 2(m kT/2πħ²)^(3/2) levels at its edge would, with m the density-of-states mass above. Heat then excites nᵢ = √(N_c N_v) exp(−E_g/2kT) of each kind. The gap is 2.558 + 1.755 = 4.313 eV, with the correction from the dielectric-dependent hybrid of r²SCAN, and is kept at its value for atoms at rest. Hybrids differ in how much exact exchange they mix in, and so in the gap. In the calculation of this polymorph's optics, HSE06 widens it by 3.646 − 2.586 = 1.060 eV. That would multiply nᵢ at 300 K by exp((1.755 − 1.060) eV/2kT), which is about 6.9×10⁵, and shows how uncertain nᵢ is.

| T (K) | N_c (per cm³) | N_v (per cm³) | E_g/2kT | nᵢ (per cm³) | Fermi level above the valence top (eV) |
| --- | --- | --- | --- | --- | --- |
| 300 | 7.75×10²⁰ | 2.50×10²⁰ | 83.42 | 2.59×10⁻¹⁶ | 2.142 |
| 600 | 1.88×10²¹ | 8.36×10²⁰ | 41.71 | 963 | 2.136 |
| 900 | 2.86×10²¹ | 1.55×10²¹ | 27.81 | 1.77×10⁹ | 2.133 |

A singly charged acceptor that kept the band's shape would hold one of its holes as a hydrogen atom does. With the mean static permittivity of 46.88, it is bound by 13.606 eV × 1.87/46.88² = 11.6 meV, at a radius of 0.529 Å × 46.88/1.87 = 13 Å.

A singly charged donor that kept the band's shape would hold one of its electrons as a hydrogen atom does. With the mean static permittivity of 46.88, it is bound by 13.606 eV × 7.04/46.88² = 43.6 meV, at a radius of 0.529 Å × 46.88/7.04 = 3.5 Å. That is under 5 Å, too small for this picture, so the real level depends on the dopant and is likely to be deep.

Doping fills the band, which moves the absorption edge up once the Fermi level is inside it, and the free carriers reflect light below their plasma energy ħ√((σ/τ)/(ε_vac ε∞)), where ε_vac is the vacuum's permittivity. Carriers with a mass over 3 are left out. With a mean ε∞ of 4.75, at 300 K:

| Carriers | Per cm³ | Fermi level into the band (eV) | Mean σ/τ (10¹⁶ S/(m s)) | Plasma energy (eV) |
| --- | --- | --- | --- | --- |
| holes | 10¹⁸ | −0.143 | 1.50 | 0.0124 |
| holes | 10¹⁹ | −0.083 | 15.0 | 0.0394 |
| holes | 10²⁰ | −0.021 | 150 | 0.124 |
| holes | 10²¹ | +0.059 | 1420 | 0.382 |

#### The Hall effect

With one kind of carrier alone, a Hall measurement gives n/r in place of the carriers' density n. With one time between collisions, the factor r is 1 for a single parabolic band, and departs from it where bands are warped or where light and heavy carriers conduct together. The sums were taken on a mesh of 99×63×33. For each carrier, S is the sum of v²(−∂f/∂E) along an axis, in 1/mₑ, and A is that of the slopes times the band's curvature in the plane of two axes, in 1/mₑ². For a field along axis 3, r₃ = A₁₂/(S₁S₂), and likewise for the others. None is given where the carriers would have to move along an axis with a mass over 3, since they would hop. A time that changes with energy would raise r. The fit and these sums took 10 s on 16 CPUs (AMD EPYC).

For holes, axes 1, 2 and 3 lie along [0 0 1], [1 2 0] and [1 0 0].

| T (K) | Per cm³ | S₁ | S₂ | S₃ | A₂₃ | A₁₃ | A₁₂ | r₁ | r₂ | r₃ |
| --- | --- | --- | --- | --- | --- | --- | --- | --- | --- | --- |
| 300 | 10¹⁷ | 0.7294 | 0.4556 | 0.4161 | 0.05744 | 0.3076 | 0.3332 | 0.30 | 1.01 | 1.00 |
| 300 | 10¹⁹ | 0.7285 | 0.4558 | 0.4161 | 0.05767 | 0.3072 | 0.3329 | 0.30 | 1.01 | 1.00 |
| 300 | 10²⁰ | 0.7196 | 0.4573 | 0.4167 | 0.05978 | 0.3040 | 0.3303 | 0.31 | 1.01 | 1.00 |
| 600 | 10¹⁷ | 0.5143 | 0.4483 | 0.4056 | 0.08726 | 0.2168 | 0.2366 | 0.48 | 1.04 | 1.03 |
| 600 | 10¹⁹ | 0.5135 | 0.4483 | 0.4055 | 0.08736 | 0.2165 | 0.2363 | 0.48 | 1.04 | 1.03 |
| 600 | 10²⁰ | 0.5066 | 0.4480 | 0.4052 | 0.08831 | 0.2135 | 0.2332 | 0.49 | 1.04 | 1.03 |
| 900 | 10¹⁷ | 0.4169 | 0.4054 | 0.3665 | 0.08657 | 0.1577 | 0.1738 | 0.58 | 1.03 | 1.03 |
| 900 | 10¹⁹ | 0.4165 | 0.4053 | 0.3664 | 0.08659 | 0.1575 | 0.1735 | 0.58 | 1.03 | 1.03 |
| 900 | 10²⁰ | 0.4129 | 0.4042 | 0.3654 | 0.08675 | 0.1555 | 0.1714 | 0.59 | 1.03 | 1.03 |

### Ordering S10

#### The bands

The cell, in Å, is the one relaxed in r²SCAN+rVV10, with 60 atoms. Tensors below are in its Cartesian frame, directions in square brackets are the nearest short multiples of its vectors, within 8°, and k-points are fractions of its reciprocal vectors.

```
    5.6486    -0.0006     0.0000
   -2.8227     8.4235     0.0000
   -0.0007    -0.0012    15.5706
```

The density was found in r²SCAN without spin–orbit coupling, in VASP, with plane waves to 500 eV on a 5×3×2 mesh. rVV10, which serves the forces, is left out.

VASP printed these iterations, with the energy, its change and the residuals:

```
       N       E                     dE             d eps       ncg     rms          rms(c)
DAV:   1    -0.824838401530E+03   -0.82484E+03   -0.13618E+01 17104   0.230E+01    0.579E+01
DAV:   2    -0.824535349697E+03    0.30305E+00   -0.20323E+00 17936   0.191E+01    0.362E+01
DAV:   3    -0.829418207826E+03   -0.48829E+01   -0.62738E+00 17520   0.399E+01    0.165E+01
DAV:   4    -0.824249730391E+03    0.51685E+01   -0.24174E+00 17296   0.213E+01    0.514E+00
DAV:   5    -0.824227989503E+03    0.21741E-01   -0.93559E-01 18760   0.588E+00    0.555E+00
DAV:   6    -0.824252689581E+03   -0.24700E-01   -0.13988E-01 18640   0.246E+00    0.667E+00
DAV:   7    -0.824231441113E+03    0.21248E-01   -0.32768E-02 15248   0.270E+00    0.486E+00
DAV:   8    -0.824233611521E+03   -0.21704E-02   -0.25485E-02 17208   0.141E+00    0.331E+00
DAV:   9    -0.824231309453E+03    0.23021E-02   -0.89004E-03 14576   0.125E+00    0.258E+00
DAV:  10    -0.824230406454E+03    0.90300E-03   -0.31362E-03 14064   0.535E-01    0.202E+00
DAV:  11    -0.824230572712E+03   -0.16626E-03   -0.10320E-03 11536   0.329E-01    0.152E+00
DAV:  12    -0.824230423859E+03    0.14885E-03   -0.50651E-04 10000   0.191E-01    0.130E+00
DAV:  13    -0.824230038004E+03    0.38585E-03   -0.42581E-04  9320   0.201E-01    0.101E+00
DAV:  14    -0.824229928316E+03    0.10969E-03   -0.14041E-03 12448   0.197E-01    0.186E-01
DAV:  15    -0.824229932735E+03   -0.44189E-05   -0.24699E-04  8800   0.188E-01    0.199E-01
DAV:  16    -0.824229945829E+03   -0.13094E-04   -0.62093E-05  6512   0.107E-01    0.117E-01
DAV:  17    -0.824229949291E+03   -0.34621E-05   -0.41579E-05  6304   0.108E-01
   1 F= -.82422995E+03 E0= -.82422995E+03  d E =-.538912E-23
```

Transport needs the bands' slopes within a few kT of each edge, which a uniform mesh smooths over where a valley is narrow. So the levels were found on an 8×6×4 mesh. It wasn't refined, though some bands bend sharply, so a light valley may come out too heavy. The mesh has 100 distinct k-points. 30 valence and 15 conduction bands come within 1.2 eV of the edges, and BoltzTraP2 fitted each by a Fourier series that reaches 115 Å in real space. The density, the levels and the fit took 19592 s on 16 CPUs (Intel Xeon).

These are the levels in eV that VASP returned at those k-points, beginning with the nearest to either edge. V1 is the highest valence level and C1 the lowest conduction level.

| k | V3 | V2 | V1 | C1 | C2 | C3 |
| --- | --- | --- | --- | --- | --- | --- |
| (0, 0.5, 0) | 4.5617 | 4.5979 | 4.6210 | 7.1876 | 7.1952 | 7.3102 |
| (0, 0, 0) | 4.2745 | 4.3826 | 4.3911 | 7.1600 | 7.1985 | 7.3573 |
| (0.125, 0.333, 0) | 4.4738 | 4.5062 | 4.6026 | 7.2051 | 7.2250 | 7.3125 |
| (0.125, −0.333, 0) | 4.3930 | 4.4101 | 4.6015 | 7.1888 | 7.2544 | 7.3095 |
| (0, 0.167, 0) | 4.3622 | 4.4509 | 4.5068 | 7.1794 | 7.2188 | 7.2901 |
| (0, 0.333, 0.5) | 4.4703 | 4.4750 | 4.5169 | 7.1802 | 7.2496 | 7.2711 |
| (0.125, 0.167, 0) | 4.3558 | 4.3703 | 4.5942 | 7.1806 | 7.2698 | 7.3000 |
| (0, 0.333, −0.25) | 4.5019 | 4.5366 | 4.5476 | 7.1832 | 7.2471 | 7.2735 |
| (0.125, 0.5, 0) | 4.4882 | 4.5281 | 4.5973 | 7.2101 | 7.2291 | 7.3016 |
| (0.375, 0.333, 0) | 4.3431 | 4.3725 | 4.4073 | 7.1839 | 7.2089 | 7.4833 |
| (0, 0.333, 0.25) | 4.5023 | 4.5371 | 4.5479 | 7.1850 | 7.2288 | 7.2704 |
| (0.25, 0.333, 0) | 4.3295 | 4.3842 | 4.5061 | 7.1852 | 7.2125 | 7.4120 |
| (0, 0, 0.25) | 4.2571 | 4.3626 | 4.3696 | 7.1857 | 7.2078 | 7.3491 |
| (0, 0.5, 0.25) | 4.5583 | 4.5618 | 4.5849 | 7.1860 | 7.1969 | 7.3061 |
| (0, 0.5, 0.5) | 4.5152 | 4.5215 | 4.5618 | 7.1861 | 7.1970 | 7.3035 |
| (0.25, 0.5, 0) | 4.3155 | 4.3373 | 4.5416 | 7.1882 | 7.2286 | 7.4028 |
| (0, 0.333, 0) | 4.5062 | 4.5697 | 4.5814 | 7.1886 | 7.2264 | 7.2725 |
| (0.25, 0, 0) | 4.1377 | 4.5207 | 4.5922 | 7.2285 | 7.3096 | 7.3631 |
| (0.25, 0.167, 0) | 4.2472 | 4.4088 | 4.5715 | 7.1893 | 7.2618 | 7.3933 |
| (0.125, −0.167, 0) | 4.2361 | 4.4164 | 4.5521 | 7.1905 | 7.2406 | 7.3289 |
| (0.125, 0, 0) | 4.1932 | 4.4497 | 4.5310 | 7.1916 | 7.2311 | 7.3399 |
| (0.25, −0.333, 0) | 4.1832 | 4.4708 | 4.5889 | 7.2105 | 7.2862 | 7.3887 |
| (0, 0.167, 0.25) | 4.3662 | 4.4225 | 4.4788 | 7.1944 | 7.2207 | 7.2874 |
| (0.375, 0.333, 0.25) | 4.3284 | 4.3525 | 4.3869 | 7.1951 | 7.2172 | 7.4659 |
| (0.25, 0.333, 0.25) | 4.3421 | 4.3554 | 4.4822 | 7.1960 | 7.2241 | 7.4062 |
| (0.125, 0.167, 0.25) | 4.3462 | 4.3709 | 4.5626 | 7.1961 | 7.2614 | 7.2996 |
| (0.375, 0.333, −0.25) | 4.3281 | 4.3536 | 4.3857 | 7.1961 | 7.2185 | 7.4666 |
| (0.25, 0.333, −0.25) | 4.3421 | 4.3552 | 4.4828 | 7.1986 | 7.2177 | 7.4050 |
| (0.25, −0.167, 0) | 4.1059 | 4.5578 | 4.5820 | 7.2551 | 7.3060 | 7.3489 |
| (0.125, 0.167, −0.25) | 4.3457 | 4.3705 | 4.5625 | 7.1993 | 7.2658 | 7.3022 |
| (0.25, 0.5, 0.25) | 4.3185 | 4.3313 | 4.5145 | 7.1993 | 7.2316 | 7.3979 |
| (0.375, 0.167, 0) | 4.2485 | 4.4245 | 4.4928 | 7.1997 | 7.2247 | 7.4681 |
| (0.25, 0.167, −0.25) | 4.3188 | 4.3876 | 4.5425 | 7.2006 | 7.2584 | 7.3885 |
| (0.375, −0.167, 0) | 4.0803 | 4.5757 | 4.5800 | 7.2924 | 7.3150 | 7.3799 |
| (0.125, −0.333, −0.25) | 4.3828 | 4.3997 | 4.5695 | 7.2009 | 7.2524 | 7.3032 |
| (0.25, 0.5, −0.25) | 4.3172 | 4.3309 | 4.5140 | 7.2014 | 7.2390 | 7.3978 |
| (0.5, 0.5, 0) | 4.3357 | 4.3430 | 4.5750 | 7.2025 | 7.3193 | 7.3739 |
| (0.125, −0.167, 0.25) | 4.2998 | 4.3939 | 4.5223 | 7.2034 | 7.2548 | 7.3226 |
| (0.125, −0.333, 0.25) | 4.3817 | 4.3993 | 4.5694 | 7.2041 | 7.2520 | 7.3114 |
| (0.25, 0.167, 0.25) | 4.3192 | 4.3866 | 4.5419 | 7.2041 | 7.2693 | 7.3879 |
| (0, 0.167, −0.25) | 4.3653 | 4.4211 | 4.4787 | 7.2050 | 7.2291 | 7.2826 |
| (0.125, 0, −0.25) | 4.2805 | 4.4255 | 4.5023 | 7.2052 | 7.2459 | 7.3329 |
| (0.5, 0, 0) | 4.3304 | 4.3476 | 4.5752 | 7.2068 | 7.3190 | 7.3701 |
| (0.375, 0.5, 0) | 4.2030 | 4.4540 | 4.5145 | 7.2064 | 7.2371 | 7.4574 |
| (0.375, 0.167, −0.25) | 4.2415 | 4.4038 | 4.4680 | 7.2078 | 7.2279 | 7.4568 |
| (0.125, 0.333, 0.25) | 4.4712 | 4.4737 | 4.5707 | 7.2088 | 7.2284 | 7.3108 |
| (0.125, −0.167, −0.25) | 4.2987 | 4.3931 | 4.5227 | 7.2089 | 7.2411 | 7.3256 |
| (0.375, 0.333, 0.5) | 4.2984 | 4.3087 | 4.3376 | 7.2091 | 7.2280 | 7.4491 |
| (0.375, −0.333, 0) | 4.0869 | 4.5440 | 4.5711 | 7.2568 | 7.2920 | 7.4049 |
| (0.125, 0.333, −0.25) | 4.4708 | 4.4736 | 4.5710 | 7.2173 | 7.2252 | 7.3026 |
| (0.125, 0, 0.25) | 4.2794 | 4.4250 | 4.5028 | 7.2103 | 7.2335 | 7.3357 |
| (0.125, 0.5, 0.25) | 4.4859 | 4.4924 | 4.5666 | 7.2111 | 7.2394 | 7.2953 |
| (0.25, 0.333, 0.5) | 4.3126 | 4.3866 | 4.4358 | 7.2113 | 7.2304 | 7.3970 |
| (0.125, 0.5, −0.25) | 4.4862 | 4.4931 | 4.5664 | 7.2118 | 7.2335 | 7.3004 |
| (0.375, 0.167, 0.25) | 4.2435 | 4.4026 | 4.4673 | 7.2118 | 7.2362 | 7.4508 |
| (0.375, 0.5, 0.25) | 4.2532 | 4.4316 | 4.4889 | 7.2144 | 7.2369 | 7.4482 |
| (0.25, 0.5, 0.5) | 4.2827 | 4.4030 | 4.4569 | 7.2147 | 7.2421 | 7.3912 |
| (0.5, 0.5, 0.25) | 4.3175 | 4.3257 | 4.5457 | 7.2148 | 7.3107 | 7.3713 |
| (0, 0, 0.5) | 4.2935 | 4.3165 | 4.3206 | 7.2152 | 7.2198 | 7.3372 |
| (0.125, 0.5, 0.5) | 4.4644 | 4.4659 | 4.5194 | 7.2153 | 7.2417 | 7.2950 |
| (0.25, −0.333, 0.25) | 4.3121 | 4.4467 | 4.5587 | 7.2162 | 7.2809 | 7.3871 |
| (0.25, 0.167, 0.5) | 4.3363 | 4.4205 | 4.4781 | 7.2171 | 7.2659 | 7.3816 |
| (0.125, 0.167, 0.5) | 4.3407 | 4.4358 | 4.4958 | 7.2178 | 7.2578 | 7.2996 |
| (0.5, 0.333, 0) | 4.1729 | 4.4710 | 4.5492 | 7.2179 | 7.2772 | 7.4075 |
| (0.5, 0, 0.25) | 4.3125 | 4.3299 | 4.5459 | 7.2180 | 7.3106 | 7.3675 |
| (0.125, −0.333, 0.5) | 4.3777 | 4.4428 | 4.5041 | 7.2181 | 7.2495 | 7.3046 |
| (0.375, 0, 0) | 4.0941 | 4.5263 | 4.5622 | 7.2453 | 7.2768 | 7.4173 |
| (0.25, 0, −0.25) | 4.3054 | 4.4939 | 4.5614 | 7.2317 | 7.3027 | 7.3655 |
| (0.25, 0, 0.25) | 4.3052 | 4.4934 | 4.5613 | 7.2390 | 7.3073 | 7.3614 |
| (0, 0.167, 0.5) | 4.3600 | 4.3866 | 4.4275 | 7.2199 | 7.2374 | 7.2767 |
| (0.375, 0.5, −0.25) | 4.2554 | 4.4308 | 4.4881 | 7.2201 | 7.2468 | 7.4424 |
| (0.125, 0.333, 0.5) | 4.4530 | 4.4602 | 4.5170 | 7.2202 | 7.2307 | 7.3002 |
| (0.375, 0.167, 0.5) | 4.3532 | 4.3587 | 4.4095 | 7.2207 | 7.2405 | 7.4391 |
| (0.5, 0.167, 0) | 4.1727 | 4.4708 | 4.5494 | 7.2212 | 7.2752 | 7.4062 |
| (0.25, −0.333, −0.25) | 4.3122 | 4.4457 | 4.5585 | 7.2247 | 7.2897 | 7.3829 |
| (0.125, −0.167, 0.5) | 4.3386 | 4.4026 | 4.4569 | 7.2231 | 7.2576 | 7.3176 |
| (0.5, 0.333, −0.25) | 4.2750 | 4.4474 | 4.5210 | 7.2245 | 7.2838 | 7.3946 |
| (0.125, 0, 0.5) | 4.3667 | 4.3881 | 4.4384 | 7.2248 | 7.2513 | 7.3265 |
| (0.5, 0.167, 0.25) | 4.2748 | 4.4474 | 4.5212 | 7.2269 | 7.2821 | 7.3920 |
| (0.5, 0.5, 0.5) | 4.2837 | 4.4184 | 4.4790 | 7.2287 | 7.3028 | 7.3679 |
| (0.25, −0.167, −0.25) | 4.2940 | 4.5285 | 4.5517 | 7.2592 | 7.3038 | 7.3507 |
| (0.25, −0.167, 0.25) | 4.2950 | 4.5289 | 4.5515 | 7.2514 | 7.3068 | 7.3530 |
| (0.375, 0.5, 0.5) | 4.3742 | 4.3786 | 4.4278 | 7.2294 | 7.2469 | 7.4328 |
| (0.5, 0, 0.5) | 4.2879 | 4.4182 | 4.4792 | 7.2305 | 7.3029 | 7.3644 |
| (0.5, 0.333, 0.25) | 4.2734 | 4.4467 | 4.5216 | 7.2306 | 7.2729 | 7.3985 |
| (0.375, −0.167, 0.25) | 4.2910 | 4.5461 | 4.5502 | 7.2899 | 7.3111 | 7.3804 |
| (0.375, −0.167, −0.25) | 4.2910 | 4.5464 | 4.5501 | 7.2903 | 7.3068 | 7.3812 |
| (0.25, −0.333, 0.5) | 4.3886 | 4.4306 | 4.4910 | 7.2322 | 7.2831 | 7.3818 |
| (0.5, 0.167, −0.25) | 4.2734 | 4.4463 | 4.5217 | 7.2328 | 7.2720 | 7.3981 |
| (0.5, 0.333, 0.5) | 4.3916 | 4.4003 | 4.4577 | 7.2384 | 7.2790 | 7.3863 |
| (0.375, −0.333, 0.25) | 4.2845 | 4.5165 | 4.5419 | 7.2568 | 7.2839 | 7.4062 |
| (0.375, −0.333, −0.25) | 4.2853 | 4.5160 | 4.5417 | 7.2674 | 7.2936 | 7.3959 |
| (0.5, 0.167, 0.5) | 4.3913 | 4.4001 | 4.4579 | 7.2397 | 7.2784 | 7.3849 |
| (0.25, 0, 0.5) | 4.4299 | 4.4330 | 4.4925 | 7.2434 | 7.2997 | 7.3637 |
| (0.375, 0, −0.25) | 4.2789 | 4.4999 | 4.5333 | 7.2465 | 7.2708 | 7.4161 |
| (0.375, 0, 0.25) | 4.2803 | 4.4990 | 4.5330 | 7.2547 | 7.2837 | 7.4058 |
| (0.375, 0, 0.5) | 4.4089 | 4.4382 | 4.4677 | 7.2559 | 7.2779 | 7.4046 |
| (0.25, −0.167, 0.5) | 4.4234 | 4.4621 | 4.4832 | 7.2579 | 7.3007 | 7.3561 |
| (0.375, −0.333, 0.5) | 4.4159 | 4.4532 | 4.4752 | 7.2676 | 7.2852 | 7.3974 |
| (0.375, −0.167, 0.5) | 4.4222 | 4.4792 | 4.4829 | 7.2880 | 7.3028 | 7.3817 |

BoltzTraP2 returned 4.6208 eV for the valence band's top and 7.1600 eV for the conduction band's bottom. Their difference is a gap of 2.539 eV, against 2.556 eV in the run that relaxed the cell, which had rVV10 and other settings. A semilocal gap is too narrow, and a hybrid functional widens it by mixing in exact exchange. In separate runs in our DFT code, the dielectric-dependent hybrid of r²SCAN made this state's gap 1.746 eV wider than r²SCAN did, so for transport the two sides were moved that much further apart. That matters only for carriers that heat excites across it, and leaves the masses as they are.

A series can swing between its points, so 36 further k-points beside the edges were calculated and kept out of the fit:

| k | V1 calculated | V1 fitted | C1 calculated | C1 fitted |
| --- | --- | --- | --- | --- |
| (0.004, −0.012, −0.011) | 4.3965 | 4.3921 | 7.1601 | 7.1602 |
| (−0.02, −0.009, 0.028) | 4.4090 | 4.3990 | 7.1617 | 7.1622 |
| (−0.012, 0.032, −0.071) | 4.4095 | 4.3976 | 7.1637 | 7.1643 |
| (−0.051, 0.059, 0.057) | 4.4460 | 4.4319 | 7.1697 | 7.1696 |
| (0.004, 0.155, −0.011) | 4.5009 | 4.4985 | 7.1774 | 7.1786 |
| (−0.02, 0.158, 0.028) | 4.5015 | 4.4948 | 7.1758 | 7.1773 |
| (−0.012, 0.199, −0.071) | 4.5209 | 4.5247 | 7.1905 | 7.1857 |
| (−0.051, 0.226, 0.057) | 4.5493 | 4.5440 | 7.1855 | 7.1834 |
| (0.004, 0.322, 0.489) | 4.5120 | 4.5133 | 7.1834 | 7.1818 |
| (−0.02, 0.325, −0.472) | 4.5083 | 4.5103 | 7.1870 | 7.1846 |
| (−0.012, 0.365, 0.429) | 4.5292 | 4.5288 | 7.1755 | 7.1800 |
| (−0.051, 0.392, −0.443) | 4.5300 | 4.5284 | 7.1809 | 7.1880 |
| (0.004, 0.322, −0.261) | 4.5420 | 4.5427 | 7.1864 | 7.1841 |
| (−0.02, 0.325, −0.222) | 4.5545 | 4.5498 | 7.1910 | 7.1860 |
| (−0.012, 0.365, −0.321) | 4.5405 | 4.5422 | 7.1754 | 7.1807 |
| (−0.051, 0.392, −0.193) | 4.5848 | 4.5733 | 7.1838 | 7.1897 |
| (0.004, 0.488, −0.011) | 4.6208 | 4.6206 | 7.1863 | 7.1877 |
| (−0.02, 0.491, 0.028) | 4.6195 | 4.6183 | 7.1858 | 7.1892 |
| (−0.012, −0.468, −0.071) | 4.6170 | 4.6150 | 7.1842 | 7.1883 |
| (−0.051, −0.441, 0.057) | 4.6137 | 4.6124 | 7.1895 | 7.1965 |
| (0.129, 0.155, −0.011) | 4.5927 | 4.5932 | 7.1803 | 7.1806 |
| (0.105, 0.158, 0.028) | 4.5828 | 4.5786 | 7.1797 | 7.1800 |
| (0.113, 0.199, −0.071) | 4.5941 | 4.5934 | 7.1862 | 7.1849 |
| (0.074, 0.226, 0.057) | 4.5851 | 4.5792 | 7.1900 | 7.1838 |
| (0.129, 0.322, −0.011) | 4.6026 | 4.6026 | 7.2025 | 7.2039 |
| (0.105, 0.325, 0.028) | 4.6071 | 4.6042 | 7.2056 | 7.2008 |
| (0.113, 0.365, −0.071) | 4.6007 | 4.6015 | 7.2144 | 7.2096 |
| (0.074, 0.392, 0.057) | 4.6095 | 4.6069 | 7.1954 | 7.2005 |
| (0.129, 0.488, −0.011) | 4.5942 | 4.5961 | 7.2112 | 7.2111 |
| (0.105, 0.491, 0.028) | 4.6020 | 4.6017 | 7.2069 | 7.2091 |
| (0.113, −0.468, −0.071) | 4.6018 | 4.5976 | 7.2063 | 7.2061 |
| (0.074, −0.441, 0.057) | 4.6091 | 4.6002 | 7.1911 | 7.1983 |
| (0.129, −0.345, −0.011) | 4.6029 | 4.6030 | 7.1893 | 7.1896 |
| (0.105, −0.342, 0.028) | 4.6012 | 4.5968 | 7.1943 | 7.1902 |
| (0.113, −0.302, −0.071) | 4.5922 | 4.5921 | 7.1877 | 7.1880 |
| (0.074, −0.274, 0.057) | 4.5772 | 4.5719 | 7.1926 | 7.1873 |

Over all the bands, weighted by how near each level is to its edge, the root mean square miss is 5.2 meV. The series doesn't overshoot the calculated edges.

#### Valleys and band edges

A valley is a minimum of a band's distance from the gap. Minima with a barrier of under 15 meV between them count as one valley, which is placed at a point of symmetry if it holds one, and its depth is that of its lowest point. These lie within 0.3 eV of their edge. Copies are those that symmetry makes, less any that are joined in that way, and more copies or bands hold more carriers at the same energy.

| Carriers | k | Depth (eV) | Copies | Bands |
| --- | --- | --- | --- | --- |
| holes | (0, 0.5, 0) | 0.000 | 1 | 1 |
| holes | (0, 0.5, 0) | 0.021 | 1 | 1 |
| holes | (0.319, −0.167, 0) | 0.029 | 2 | 1 |
| holes | (0, 0.5, 0) | 0.056 | 1 | 1 |
| holes | (0, 0.5, 0) | 0.099 | 1 | 2 |
| holes | (0.292, −0.062, 0.5) | 0.175 | 2 | 1 |
| holes | (0.319, −0.167, 0.5) | 0.183 | 2 | 1 |
| holes | (0, 0.5, 0.5) | 0.185 | 1 | 1 |
| holes | (0, 0.5, 0.5) | 0.201 | 1 | 1 |
| holes | (0.5, 0, 0) | 0.291 | 1 | 1 |
| electrons | (0, 0, 0) | 0.000 | 1 | 1 |
| electrons | (0, 0.5, 0) | 0.035 | 1 | 1 |
| electrons | (0, 0, 0) | 0.039 | 1 | 1 |
| electrons | (0.319, 0.333, 0) | 0.041 | 2 | 1 |
| electrons | (−0.097, −0.479, 0.5) | 0.153 | 2 | 1 |
| electrons | (0.5, 0, 0.5) | 0.204 | 1 | 1 |
| electrons | (0, 0.5, 0.5) | 0.248 | 1 | 1 |
| electrons | (0, 0.5, 0) | 0.263 | 1 | 1 |

The highest valence band is 0.30 eV wide among the calculated points, and the lowest conduction band 0.13 eV.

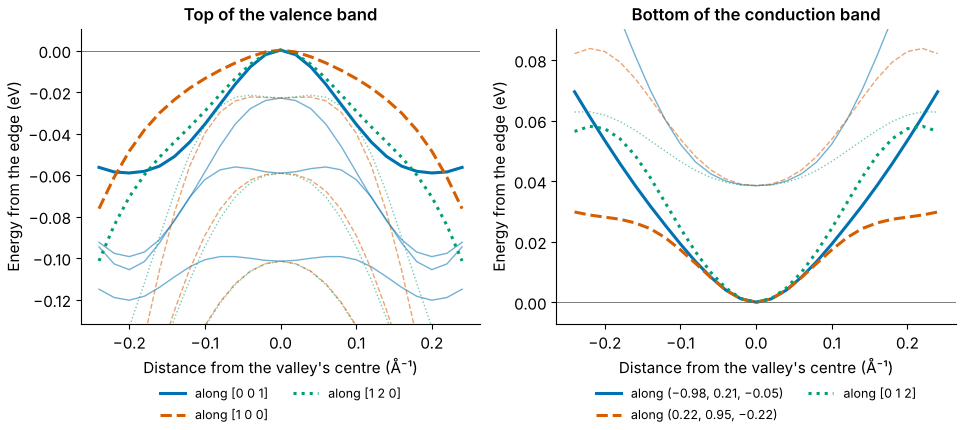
The interpolated bands of ordering S10 of K4TaNbVSbO12 (S14) near each edge, in r²SCAN, along the three principal axes of that side's conductivity. Thick lines are the band at the edge, and thin ones any of the next three that come into view. The two panels have their own scales.

The band at the holes' edge, in eV from that edge, through k = (0, 0.5, 0):

| Distance (Å⁻¹) | Along [0 0 1] | Along [1 0 0] | Along [1 2 0] |
| --- | --- | --- | --- |
| −0.24 | −0.0563 | −0.0762 | −0.1014 |
| −0.22 | −0.0585 | −0.0611 | −0.0843 |
| −0.20 | −0.0590 | −0.0485 | −0.0706 |
| −0.18 | −0.0582 | −0.0383 | −0.0599 |
| −0.16 | −0.0557 | −0.0301 | −0.0514 |
| −0.14 | −0.0510 | −0.0236 | −0.0440 |
| −0.12 | −0.0441 | −0.0181 | −0.0368 |
| −0.10 | −0.0355 | −0.0135 | −0.0292 |
| −0.08 | −0.0259 | −0.0095 | −0.0212 |
| −0.06 | −0.0163 | −0.0060 | −0.0135 |
| −0.04 | −0.0079 | −0.0030 | −0.0066 |
| −0.02 | −0.0020 | −0.0007 | −0.0017 |
| 0.00 | 0.0002 | 0.0002 | 0.0002 |
| 0.02 | −0.0020 | −0.0007 | −0.0017 |
| 0.04 | −0.0079 | −0.0030 | −0.0066 |
| 0.06 | −0.0163 | −0.0060 | −0.0135 |
| 0.08 | −0.0259 | −0.0095 | −0.0212 |
| 0.10 | −0.0355 | −0.0135 | −0.0292 |
| 0.12 | −0.0441 | −0.0181 | −0.0368 |
| 0.14 | −0.0510 | −0.0236 | −0.0440 |
| 0.16 | −0.0557 | −0.0301 | −0.0514 |
| 0.18 | −0.0582 | −0.0383 | −0.0599 |
| 0.20 | −0.0590 | −0.0485 | −0.0706 |
| 0.22 | −0.0585 | −0.0611 | −0.0843 |
| 0.24 | −0.0563 | −0.0762 | −0.1014 |

Its rise is its mean move away from the gap at ±0.04 Å⁻¹, and a parabola has m/mₑ = 3.81 eV Å² × k² over that rise. These masses are the fitted series' at this one point, and the next section's average over all the warm carriers. A rise that is smaller than the fit's miss of 5.2 meV gives only a rough one.

| Along | Rise (meV) | Mass (mₑ) |
| --- | --- | --- |
| [0 0 1] | 8.10 | 0.75 |
| [1 0 0] | 3.20 | 1.9 |
| [1 2 0] | 6.80 | 0.90 |

The band at the electrons' edge, in eV from that edge, through k = (0, 0, 0):

| Distance (Å⁻¹) | Along (−0.98, 0.21, −0.05) | Along (0.22, 0.95, −0.22) | Along [0 1 2] |
| --- | --- | --- | --- |
| −0.24 | 0.0695 | 0.0298 | 0.0564 |
| −0.22 | 0.0613 | 0.0288 | 0.0581 |
| −0.20 | 0.0534 | 0.0281 | 0.0573 |
| −0.18 | 0.0458 | 0.0274 | 0.0540 |
| −0.16 | 0.0386 | 0.0262 | 0.0485 |
| −0.14 | 0.0318 | 0.0243 | 0.0412 |
| −0.12 | 0.0254 | 0.0213 | 0.0328 |
| −0.10 | 0.0192 | 0.0173 | 0.0244 |
| −0.08 | 0.0134 | 0.0128 | 0.0166 |
| −0.06 | 0.0083 | 0.0082 | 0.0099 |
| −0.04 | 0.0040 | 0.0040 | 0.0047 |
| −0.02 | 0.0011 | 0.0011 | 0.0012 |
| 0.00 | 0.0000 | 0.0000 | 0.0000 |
| 0.02 | 0.0011 | 0.0011 | 0.0012 |
| 0.04 | 0.0040 | 0.0040 | 0.0047 |
| 0.06 | 0.0083 | 0.0082 | 0.0099 |
| 0.08 | 0.0134 | 0.0128 | 0.0166 |
| 0.10 | 0.0192 | 0.0173 | 0.0244 |
| 0.12 | 0.0254 | 0.0213 | 0.0328 |
| 0.14 | 0.0318 | 0.0243 | 0.0412 |
| 0.16 | 0.0386 | 0.0262 | 0.0485 |
| 0.18 | 0.0458 | 0.0274 | 0.0540 |
| 0.20 | 0.0534 | 0.0281 | 0.0573 |
| 0.22 | 0.0613 | 0.0288 | 0.0581 |
| 0.24 | 0.0695 | 0.0298 | 0.0564 |

Its rises and masses are found in the same way. A rise that is smaller than the fit's miss gives only a rough mass.

| Along | Rise (meV) | Mass (mₑ) |
| --- | --- | --- |
| (−0.98, 0.21, −0.05) | 4.00 | 1.5 |
| (0.22, 0.95, −0.22) | 4.00 | 1.5 |
| [0 1 2] | 4.70 | 1.3 |

#### Effective masses

The mass that counts for conduction averages over every valley and band that the carriers occupy. With one time τ between collisions, σ = ne²τ/m, so the calculated σ/τ and n give the tensor 1/m without any knowledge of τ.

For holes at 300 K, BoltzTraP2 returned these densities and conductivities, with σ/τ in 10¹⁶ S/(m s):

| Fermi level into the band (eV) | Holes per cm³ | xx | xy | xz | yy | yz | zz |
| --- | --- | --- | --- | --- | --- | --- | --- |
| −0.260 | 1.09×10¹⁶ | 0.0154 | 0.0003 | 0.0000 | 0.0121 | 0.0000 | 0.0222 |
| −0.240 | 2.36×10¹⁶ | 0.0333 | 0.0008 | 0.0000 | 0.0263 | 0.0001 | 0.0481 |
| −0.220 | 5.11×10¹⁶ | 0.0722 | 0.0016 | 0.0001 | 0.0571 | 0.0002 | 0.1043 |
| −0.200 | 1.11×10¹⁷ | 0.1566 | 0.0035 | 0.0001 | 0.1237 | 0.0005 | 0.2260 |
| −0.180 | 2.40×10¹⁷ | 0.3394 | 0.0077 | 0.0003 | 0.2681 | 0.0010 | 0.4898 |
| −0.160 | 5.20×10¹⁷ | 0.7355 | 0.0166 | 0.0007 | 0.5810 | 0.0022 | 1.0614 |
| −0.140 | 1.13×10¹⁸ | 1.5935 | 0.0359 | 0.0015 | 1.2587 | 0.0048 | 2.2991 |
| −0.120 | 2.44×10¹⁸ | 3.4499 | 0.0775 | 0.0032 | 2.7250 | 0.0103 | 4.9767 |
| −0.100 | 5.27×10¹⁸ | 7.4587 | 0.1668 | 0.0070 | 5.8911 | 0.0224 | 10.7549 |
| −0.080 | 1.14×10¹⁹ | 16.0774 | 0.3555 | 0.0151 | 12.6968 | 0.0482 | 23.1612 |
| −0.060 | 2.44×10¹⁹ | 34.4370 | 0.7436 | 0.0322 | 27.1899 | 0.1029 | 49.5134 |
| −0.040 | 5.15×10¹⁹ | 72.8115 | 1.4958 | 0.0675 | 57.4743 | 0.2166 | 104.2650 |

Between those rows, the 1.0×10¹⁷ holes per cm³ of a net doping of 10¹⁷ have this σ/τ, in the same unit:

```
    0.1414     0.0032     0.0001
    0.0032     0.1117     0.0004
    0.0001     0.0004     0.2041
```

Dividing by ne²/mₑ = 0.2818, also in that unit, gives 1/m in 1/mₑ:

```
    0.502     0.011     0.000
    0.011     0.396     0.002
    0.000     0.002     0.724
```

Its principal masses are 1.4 along [0 0 1], 2.0 along [1 0 0] and 2.5 along [1 2 0]. The conductivity mass of grains side by side is their harmonic mean, 1.85 mₑ. The Fermi level lies 0.203 eV from the edge, inside the gap, where one parabolic band of free electrons would hold 9.89×10¹⁵ per cm³. The density-of-states mass is therefore (1.00×10¹⁷/9.89×10¹⁵)^(2/3) = 4.67 mₑ.

With four different tenths of the k-points left out of the fit, though never the two at the edges, the conductivity mass is 1.734, 1.778, 1.867 and 1.819. Its largest change, 0.11 mₑ, is taken as the error from the sampling.

For electrons at 300 K, BoltzTraP2 returned these densities and conductivities, with σ/τ in 10¹⁶ S/(m s):

| Fermi level into the band (eV) | Electrons per cm³ | xx | xy | xz | yy | yz | zz |
| --- | --- | --- | --- | --- | --- | --- | --- |
| −0.280 | 1.08×10¹⁶ | 0.0049 | −0.0001 | 0.0000 | 0.0042 | −0.0003 | 0.0029 |
| −0.260 | 2.33×10¹⁶ | 0.0106 | −0.0003 | 0.0001 | 0.0091 | −0.0007 | 0.0062 |
| −0.240 | 5.06×10¹⁶ | 0.0229 | −0.0006 | 0.0002 | 0.0197 | −0.0016 | 0.0134 |
| −0.220 | 1.10×10¹⁷ | 0.0497 | −0.0014 | 0.0004 | 0.0427 | −0.0034 | 0.0291 |
| −0.200 | 2.38×10¹⁷ | 0.1078 | −0.0030 | 0.0010 | 0.0926 | −0.0073 | 0.0630 |
| −0.180 | 5.15×10¹⁷ | 0.2336 | −0.0065 | 0.0021 | 0.2008 | −0.0159 | 0.1365 |
| −0.160 | 1.12×10¹⁸ | 0.5063 | −0.0140 | 0.0046 | 0.4351 | −0.0345 | 0.2958 |
| −0.140 | 2.42×10¹⁸ | 1.0966 | −0.0303 | 0.0099 | 0.9425 | −0.0747 | 0.6404 |
| −0.120 | 5.24×10¹⁸ | 2.3735 | −0.0655 | 0.0213 | 2.0404 | −0.1616 | 1.3846 |
| −0.100 | 1.13×10¹⁹ | 5.1277 | −0.1411 | 0.0459 | 4.4101 | −0.3487 | 2.9853 |
| −0.080 | 2.44×10¹⁹ | 11.0356 | −0.3017 | 0.0978 | 9.5009 | −0.7481 | 6.3968 |
| −0.060 | 5.24×10¹⁹ | 23.5596 | −0.6346 | 0.2045 | 20.3262 | −1.5868 | 13.5296 |

Between those rows, the 1.0×10¹⁷ electrons per cm³ of a net doping of 10¹⁷ have this σ/τ, in the same unit:

```
    0.045355    -0.001256     0.000409
   -0.001256     0.038974    -0.003092
    0.000409    -0.003092     0.026505
```

Dividing by ne²/mₑ = 0.2818, also in that unit, gives 1/m in 1/mₑ:

```
    0.16095    -0.00446     0.00145
   -0.00446     0.13831    -0.01097
    0.00145    -0.01097     0.09406
```

Its principal masses are 6.2 along (0.98, −0.21, 0.05), 7.2 along (0.22, 0.95, −0.22) and 11 along [0 1 2]. The conductivity mass of grains side by side is their harmonic mean, 7.63 mₑ. The Fermi level lies 0.222 eV from the edge, inside the gap, where one parabolic band of free electrons would hold 4.61×10¹⁵ per cm³. The density-of-states mass is therefore (1.00×10¹⁷/4.61×10¹⁵)^(2/3) = 7.78 mₑ.

With four different tenths of the k-points left out of the fit, though never the two at the edges, the conductivity mass is 7.774, 7.623, 7.691 and 7.802. Its largest change, 0.17 mₑ, is taken as the error from the sampling. BoltzTraP2's four fits and sums, for both carriers, took 29 s on 4 CPUs (AMD EPYC).

Hotter carriers reach further from the edge, where a band is no longer a parabola and other valleys begin:

| Carriers | T (K) | Lightest | Middle | Heaviest | Conductivity mass | Density-of-states mass |
| --- | --- | --- | --- | --- | --- | --- |
| holes | 300 | 1.38 | 1.99 | 2.53 | 1.85 | 4.67 |
| holes | 600 | 2.02 | 2.18 | 2.54 | 2.23 | 5.19 |
| holes | 900 | 2.51 | 2.53 | 2.80 | 2.61 | 5.21 |
| electrons | 300 | 6.17 | 7.15 | 10.9 | 7.63 | 7.78 |
| electrons | 600 | 8.40 | 9.67 | 26.2 | 11.5 | 7.90 |
| electrons | 900 | 9.64 | 11.6 | over 30 | 14.1 | 7.23 |

#### Deformation potentials

A sound wave scatters a carrier by moving its level. So the cell was stretched and sheared by 1% in each of the six ways, which takes 6 distinct runs, and every level was followed on a 4×3×3 mesh, without spin–orbit coupling. The atoms shift with each strain, as they would in a sound wave, by the linear response of the potential PET-MAD, at most 0.013 Å here. Without rVV10 the cell isn't quite at rest, so a strain can lower the energy. A periodic cell has no vacuum to measure from, so levels are measured from the mean electrostatic potential at the atoms' cores. The table has the highest valence and lowest conduction levels on that mesh. The first strained cell took 2566 s on 16 CPUs (AMD EPYC).

For the unstrained cell VASP printed:

```
       N       E                     dE             d eps       ncg     rms          rms(c)
DAV:   1    -0.824850124105E+03   -0.82485E+03   -0.13365E+01 20656   0.243E+01    0.574E+01
DAV:   2    -0.824739916131E+03    0.11021E+00   -0.20772E+00 20280   0.216E+01    0.367E+01
DAV:   3    -0.831361635207E+03   -0.66217E+01   -0.82560E+00 20152   0.483E+01    0.194E+01
DAV:   4    -0.824343125388E+03    0.70185E+01   -0.28106E+00 20440   0.233E+01    0.597E+00
DAV:   5    -0.824239107475E+03    0.10402E+00   -0.11035E+00 22472   0.577E+00    0.641E+00
DAV:   6    -0.824266141160E+03   -0.27034E-01   -0.27290E-01 21968   0.389E+00    0.919E+00
DAV:   7    -0.824296962867E+03   -0.30822E-01   -0.78267E-02 20912   0.247E+00    0.685E+00
DAV:   8    -0.824229515212E+03    0.67448E-01   -0.97060E-02 20632   0.357E+00    0.248E+00
DAV:   9    -0.824226770825E+03    0.27444E-02   -0.28877E-02 20880   0.129E+00    0.957E-01
DAV:  10    -0.824227236614E+03   -0.46579E-03   -0.45076E-03 18504   0.507E-01    0.847E-01
DAV:  11    -0.824226287186E+03    0.94943E-03   -0.15886E-03 16472   0.451E-01    0.584E-01
DAV:  12    -0.824225841047E+03    0.44614E-03   -0.34088E-03 17792   0.486E-01    0.259E-01
DAV:  13    -0.824225873521E+03   -0.32474E-04   -0.49679E-04 11880   0.340E-01    0.255E-01
DAV:  14    -0.824225658704E+03    0.21482E-03   -0.34879E-04 10752   0.239E-01    0.122E-01
DAV:  15    -0.824225653305E+03    0.53989E-05   -0.40260E-04 11064   0.183E-01    0.126E-01
DAV:  16    -0.824225664772E+03   -0.11468E-04   -0.95310E-05  8056   0.129E-01
   1 F= -.82422566E+03 E0= -.82422566E+03  d E =-.256436E-41
```

Its potentials at the cores, in eV, are O −117.6738, O −117.6852, O −117.7105, O −117.7429, O −118.3426, O −118.3028, O −117.7552, O −117.7255, O −117.7178, O −117.6781, O −117.7314, O −117.7287, O −117.7589, O −117.8141, O −117.7494, O −117.7326, O −118.3237, O −118.3188, O −117.7298, O −117.8636, O −117.7370, O −117.7770, O −117.7277, O −117.7324, O −117.7929, O −117.7545, O −117.8089, O −117.7489, O −118.2964, O −118.3409, O −117.7625, O −117.7256, O −117.8467, O −117.7605, O −117.6466, O −117.6498, K −78.8341, K −78.7279, K −78.7301, K −78.8326, K −78.8248, K −78.7335, K −78.7281, K −78.8329, K −78.8332, K −78.7287, K −78.7276, K −78.8252, V −102.5497, V −102.5461, V −102.5415, Nb −110.5023, Nb −110.5251, Nb −110.5399, Sb −87.2967, Sb −87.3161, Sb −87.3010, Ta −95.4858, Ta −95.4682 and Ta −95.4674. A shift in the table is the change in a level less the change in their mean.

| Strain | Energy change (meV) | Core potential (eV) | Valence top (eV) | Conduction bottom (eV) | Top's shift (meV) | Bottom's shift (meV) |
| --- | --- | --- | --- | --- | --- | --- |
| none | 0.0 | −106.2515 | 4.5943 | 7.1610 | 0.0 | 0.0 |
| +xx | −6.8 | −106.3666 | 4.4835 | 7.0625 | +4.3 | +16.6 |
| +yy | −5.8 | −106.3664 | 4.4857 | 7.0652 | +6.2 | +19.0 |
| +zz | 18.3 | −106.3690 | 4.4994 | 6.9831 | +22.6 | −60.4 |
| +yz | 22.5 | −106.2528 | 4.5933 | 7.1602 | +0.2 | +0.5 |
| +xz | 24.0 | −106.2528 | 4.5933 | 7.1596 | +0.2 | −0.2 |
| +xy | 15.0 | −106.2581 | 4.5880 | 7.1469 | +0.2 | −7.6 |

A deformation potential is the size of a level's shift over the strain. AMSET takes each level's own. To sum them up, each level counts by exp(−ΔE/30 meV), where ΔE is its distance from the edge. These levels have 75% of the weight at the holes' edge, with their potentials in eV:

| Level | k | ΔE (meV) | Weight | xx | yy | zz | yz | xz | xy |
| --- | --- | --- | --- | --- | --- | --- | --- | --- | --- |
| V1 | (0.25, 0, 0) | 0 | 0.094 | 0.43 | 0.62 | 2.26 | 0.02 | 0.02 | 0.45 |
| V1 | (−0.25, 0, 0) | 0 | 0.094 | 0.43 | 0.62 | 2.26 | 0.02 | 0.02 | 0.45 |
| V1 | (0.25, −0.333, 0) | 3 | 0.085 | 0.47 | 0.68 | 2.31 | 0.05 | 0.03 | 0.35 |
| V1 | (−0.25, 0.333, 0) | 3 | 0.085 | 0.47 | 0.68 | 2.31 | 0.05 | 0.03 | 0.35 |
| V1 | (0, 0.333, 0) | 11 | 0.066 | 0.55 | 0.91 | 2.34 | 0.01 | 0.01 | 0.01 |
| V1 | (0, −0.333, 0) | 11 | 0.066 | 0.55 | 0.91 | 2.34 | 0.01 | 0.01 | 0.01 |
| V1 | (0.5, 0, 0) | 17 | 0.054 | 0.51 | 0.67 | 2.17 | 0.01 | 0.03 | 0.50 |
| V2 | (0, 0.333, 0) | 23 | 0.045 | 0.28 | 0.34 | 2.40 | 0.03 | 0.02 | 0.07 |
| V2 | (0, −0.333, 0) | 23 | 0.045 | 0.28 | 0.34 | 2.40 | 0.03 | 0.02 | 0.07 |
| V1 | (0.5, 0.333, 0) | 43 | 0.023 | 0.48 | 0.64 | 2.35 | 0.03 | 0.02 | 0.57 |
| V1 | (0.5, −0.333, 0) | 43 | 0.023 | 0.48 | 0.64 | 2.35 | 0.03 | 0.02 | 0.57 |
| V1 | (0.25, 0, −0.333) | 54 | 0.016 | 0.42 | 0.65 | 2.15 | 0.00 | 0.02 | 0.43 |
| V1 | (−0.25, 0, 0.333) | 54 | 0.016 | 0.42 | 0.65 | 2.15 | 0.00 | 0.02 | 0.43 |
| V1 | (0.25, 0, 0.333) | 54 | 0.016 | 0.41 | 0.64 | 2.15 | 0.02 | 0.01 | 0.44 |
| V1 | (−0.25, 0, −0.333) | 54 | 0.016 | 0.41 | 0.64 | 2.15 | 0.02 | 0.01 | 0.44 |
| V1 | (0.25, −0.333, 0.333) | 56 | 0.014 | 0.45 | 0.69 | 2.17 | 0.09 | 0.10 | 0.44 |

The mean over all the levels is:

```
    0.57     0.30     0.04
    0.30     0.79     0.05
    0.04     0.05     2.24
```

These levels have 58% of the weight at the electrons' edge, with their potentials in eV:

| Level | k | ΔE (meV) | Weight | xx | yy | zz | yz | xz | xy |
| --- | --- | --- | --- | --- | --- | --- | --- | --- | --- |
| C1 | (0, 0, 0) | 0 | 0.093 | 1.66 | 1.90 | 6.04 | 0.05 | 0.02 | 0.76 |
| C1 | (0, 0.333, −0.333) | 22 | 0.045 | 2.72 | 0.78 | 3.89 | 0.11 | 0.19 | 0.07 |
| C1 | (0, −0.333, 0.333) | 22 | 0.045 | 2.72 | 0.78 | 3.89 | 0.11 | 0.19 | 0.07 |
| C1 | (0, 0.333, 0.333) | 23 | 0.043 | 2.66 | 0.86 | 3.96 | 0.24 | 0.18 | 0.08 |
| C1 | (0, −0.333, −0.333) | 23 | 0.043 | 2.66 | 0.86 | 3.96 | 0.24 | 0.18 | 0.08 |
| C1 | (0.25, 0.333, 0) | 25 | 0.040 | 2.49 | 1.13 | 7.12 | 0.05 | 0.07 | 1.40 |
| C1 | (−0.25, −0.333, 0) | 25 | 0.040 | 2.49 | 1.13 | 7.12 | 0.05 | 0.07 | 1.40 |
| C1 | (0, 0.333, 0) | 29 | 0.036 | 2.77 | 0.89 | 3.96 | 0.11 | 0.19 | 0.11 |
| C1 | (0, −0.333, 0) | 29 | 0.036 | 2.77 | 0.89 | 3.96 | 0.11 | 0.19 | 0.11 |
| C2 | (0, 0, 0) | 39 | 0.026 | 4.10 | 1.14 | 8.01 | 0.09 | 0.15 | 0.67 |
| C1 | (0, 0, 0.333) | 40 | 0.025 | 1.90 | 1.73 | 8.70 | 0.05 | 0.03 | 1.29 |
| C1 | (0, 0, −0.333) | 40 | 0.025 | 1.90 | 1.73 | 8.70 | 0.05 | 0.03 | 1.29 |
| C1 | (0.25, 0.333, 0.333) | 43 | 0.022 | 2.44 | 0.97 | 7.56 | 0.10 | 0.03 | 1.48 |
| C1 | (−0.25, −0.333, −0.333) | 43 | 0.022 | 2.44 | 0.97 | 7.56 | 0.10 | 0.03 | 1.48 |
| C1 | (0.25, 0.333, −0.333) | 45 | 0.021 | 2.44 | 0.99 | 7.54 | 0.05 | 0.08 | 1.38 |
| C1 | (−0.25, −0.333, 0.333) | 45 | 0.021 | 2.44 | 0.99 | 7.54 | 0.05 | 0.08 | 1.38 |

The mean over all the levels is:

```
    2.55     0.90     0.11
    0.90     1.10     0.11
    0.11     0.11     6.53
```

#### The undoped crystal

A band holds carriers as N = 2(m kT/2πħ²)^(3/2) levels at its edge would, with m the density-of-states mass above. Heat then excites nᵢ = √(N_c N_v) exp(−E_g/2kT) of each kind. The gap is 2.539 + 1.746 = 4.285 eV, with the correction from the dielectric-dependent hybrid of r²SCAN, and is kept at its value for atoms at rest. Hybrids differ in how much exact exchange they mix in, and so in the gap. In the calculation of this polymorph's optics, HSE06 widens it by 3.646 − 2.586 = 1.060 eV. That would multiply nᵢ at 300 K by exp((1.746 − 1.060) eV/2kT), which is about 5.8×10⁵, and shows how uncertain nᵢ is.

| T (K) | N_c (per cm³) | N_v (per cm³) | E_g/2kT | nᵢ (per cm³) | Fermi level above the valence top (eV) |
| --- | --- | --- | --- | --- | --- |
| 300 | 5.44×10²⁰ | 2.54×10²⁰ | 82.88 | 3.77×10⁻¹⁶ | 2.133 |
| 600 | 1.58×10²¹ | 8.38×10²⁰ | 41.44 | 1160 | 2.126 |
| 900 | 2.54×10²¹ | 1.55×10²¹ | 27.63 | 1.99×10⁹ | 2.123 |

#### The Hall effect

With one kind of carrier alone, a Hall measurement gives n/r in place of the carriers' density n. With one time between collisions, the factor r is 1 for a single parabolic band, and departs from it where bands are warped or where light and heavy carriers conduct together. The sums were taken on a mesh of 99×63×33. For each carrier, S is the sum of v²(−∂f/∂E) along an axis, in 1/mₑ, and A is that of the slopes times the band's curvature in the plane of two axes, in 1/mₑ². For a field along axis 3, r₃ = A₁₂/(S₁S₂), and likewise for the others. None is given where the carriers would have to move along an axis with a mass over 3, since they would hop. A time that changes with energy would raise r. The fit and these sums took 21 s on 16 CPUs (Intel Xeon @ 2.80GHz).

For holes, axes 1, 2 and 3 lie along [0 0 1], [1 0 0] and [1 2 0].

| T (K) | Per cm³ | S₁ | S₂ | S₃ | A₂₃ | A₁₃ | A₁₂ | r₁ | r₂ | r₃ |
| --- | --- | --- | --- | --- | --- | --- | --- | --- | --- | --- |
| 300 | 10¹⁷ | 0.7242 | 0.5031 | 0.3952 | 0.08017 | 0.2849 | 0.3808 | 0.40 | 1.00 | 1.05 |
| 300 | 10¹⁹ | 0.7231 | 0.5030 | 0.3951 | 0.08016 | 0.2843 | 0.3803 | 0.40 | 1.00 | 1.05 |
| 300 | 10²⁰ | 0.7130 | 0.5023 | 0.3951 | 0.08019 | 0.2796 | 0.3752 | 0.40 | 0.99 | 1.05 |
| 600 | 10¹⁷ | 0.4959 | 0.4576 | 0.3935 | 0.07940 | 0.1962 | 0.2432 | 0.44 | 1.01 | 1.07 |
| 600 | 10¹⁹ | 0.4951 | 0.4575 | 0.3935 | 0.07940 | 0.1959 | 0.2427 | 0.44 | 1.01 | 1.07 |
| 600 | 10²⁰ | 0.4877 | 0.4560 | 0.3934 | 0.07937 | 0.1930 | 0.2383 | 0.44 | 1.01 | 1.07 |
| 900 | 10¹⁷ | 0.3986 | 0.3959 | 0.3570 | 0.07155 | 0.1425 | 0.1655 | 0.51 | 1.00 | 1.05 |
| 900 | 10¹⁹ | 0.3982 | 0.3957 | 0.3569 | 0.07153 | 0.1423 | 0.1652 | 0.51 | 1.00 | 1.05 |
| 900 | 10²⁰ | 0.3944 | 0.3940 | 0.3560 | 0.07134 | 0.1404 | 0.1625 | 0.51 | 1.00 | 1.05 |

#### Limits

A mass's error bar is its largest change when a tenth of the k-points is left out of the fit. An error bar on a value with calculated scattering is its change on a coarser mesh. That covers the sampling alone, and not the functional or the model. The holes' coupling to polar phonons is α = 3.6, and AMSET's rates are only of the first order in it, so their mobility from the Boltzmann equation is rough. At 600 and 900 K the holes' free path is no more than an atomic spacing, so the Boltzmann equation fails there, with all that rests on it. Two of the holes' bands meet within 0.1 eV of the edge. The series rounds such a crossing, which can move the mass by more than its error bar. Spin–orbit coupling is left out of S39 and S10, though heavy elements make up much of a band edge in the run that relaxed the cell, so that side's mass is uncertain. No Boltzmann mobility of S39 is given for electrons. The electrons' conductivity mass is over 3 electron masses, so they would go only about an atomic spacing between collisions, and band transport doesn't describe them. Scattering by optical phonons' short-range forces, by other defects and by grain boundaries is left out, which makes a mobility too high. AMSET counts each collision with a polar phonon in full, though most only deflect a carrier slightly, which makes it too low. These mobilities are of carriers that stay in their bands. One that traps itself on a site hops in every direction, and its band's mobility then doesn't apply. AMSET can't tell whether that happens. Whether the crystal can be doped is a question for its defects.

Further known sources of error: the electrons' incomplete convergence.

## The gap against temperature of K4TaNbVSbO12 in polymorph S14

Structure: S39 (Cm), 60 atoms; these results are for that ordering alone

Atoms move even at 0 K, and that moves the band edges. The shift is found here by freezing the motion. In a supercell every phonon is given its root mean square amplitude at a temperature, with a random sign, and DFT gives the levels of that one arrangement. Each pattern of signs is calculated forward and reversed, which cancels every term that is odd in the displacements, and several patterns show how much is left of the cross terms between modes. The same signs serve at every temperature. Freezing the atoms is sound between levels that lie far more than a phonon's energy apart, and is rough for closer ones.

The levels are from VASP with r²SCAN+rVV10 at a cutoff of 500 eV. The density is summed at the one wave vector (¼, ¼, ¼) of the supercell, which can split degenerate levels a little, and the wave vectors of the band edges are added with no weight. The weighted point alone sets the Fermi level, so the occupations that VASP prints at the others mean nothing, and the edges are found by counting bands. Only differences from the same supercell at rest are used. A single edge's shift is measured from the cell's mean electrostatic potential, and only the gap's is free of that reference.

### The supercells and their phonons

A displaced supercell samples only the phonons whose waves fit it, so it should be wide in every direction. Among the multiples of the cell of its size, the roundest was taken, and a smaller one to show how much the size matters.

| Supercell | Atoms | Rows, in the cell's vectors | Lengths (Å) | Volume (Å³) |
| --- | --- | --- | --- | --- |
| Main | 120 | −1 −1 0; −2 0 0; 0 0 −1 | 8.93, 11.23, 15.57 | 1482 |
| Small | 60 | 1 0 0; 0 1 0; 0 0 1 | 5.62, 8.93, 15.57 | 741 |

The phonons come from PET-MAD, a potential learned from r²SCAN, which is the one meant here unless another is named, by displacements of 0.02 Å at DFT's lattice. Its atoms were first relaxed, and moved by at most 0.012 Å. The modes are then laid on DFT's own positions. All of that took 184 s of wall time on 16 virtual x86-64 CPUs (AMD EPYC), loading included. The main supercell has 357 modes besides the translations, all real. Their frequencies in THz are:

```
2.16 2.24 2.38 2.46 2.47 2.59 2.79 2.91 2.98 3.03 3.04 3.11 3.15 3.17 3.33 3.43
3.48 3.66 3.67 3.72 3.73 3.99 4.05 4.16 4.31 4.53 4.55 4.55 4.58 4.59 4.63 4.64
4.67 4.68 4.78 4.79 4.83 4.87 4.87 4.88 4.91 4.95 4.95 4.97 5.01 5.03 5.06 5.07
5.08 5.13 5.15 5.19 5.20 5.21 5.25 5.27 5.28 5.29 5.30 5.33 5.33 5.35 5.36 5.36
5.38 5.39 5.41 5.42 5.43 5.44 5.46 5.49 5.52 5.52 5.53 5.54 5.56 5.60 5.64 5.66
5.68 5.68 5.72 5.74 5.76 5.80 5.85 5.85 5.87 5.88 5.89 5.89 5.92 5.94 6.05 6.05
6.08 6.12 6.16 6.16 6.19 6.21 6.23 6.26 6.26 6.31 6.31 6.34 6.34 6.38 6.42 6.45
6.48 6.49 6.54 6.56 6.58 6.60 6.64 6.64 6.66 6.68 6.72 6.73 6.74 6.79 6.80 6.83
6.86 6.87 6.90 6.91 6.95 6.99 7.00 7.00 7.01 7.03 7.03 7.06 7.14 7.16 7.20 7.23
7.26 7.27 7.32 7.33 7.41 7.42 7.47 7.50 7.52 7.60 7.61 7.69 7.74 7.83 7.88 7.90
7.92 7.97 8.04 8.07 8.09 8.10 8.14 8.21 8.28 8.31 8.37 8.37 8.38 8.46 8.47 8.51
8.56 8.57 8.59 8.61 8.69 8.71 8.73 8.79 8.80 8.84 8.86 8.93 8.94 8.96 8.99 9.01
9.03 9.08 9.11 9.12 9.12 9.19 9.20 9.26 9.27 9.34 9.35 9.40 9.48 9.49 9.59 9.68
9.68 9.70 9.76 9.79 9.81 9.93 9.96 10.12 10.15 10.27 10.31 10.41 10.49 10.60 10.64 10.66
10.68 10.70 10.82 10.91 10.99 11.04 11.05 11.10 11.17 11.18 11.24 11.26 11.27 11.35 11.37 11.42
11.49 11.54 11.59 11.62 11.77 11.81 11.82 11.85 11.96 12.01 12.01 12.08 12.16 12.30 12.34 12.34
12.44 12.65 12.76 12.85 12.85 12.91 12.91 12.95 12.97 12.97 12.99 13.07 13.08 13.11 13.16 13.18
13.22 13.33 13.34 13.36 13.39 13.47 13.54 13.63 13.70 13.96 14.05 14.23 14.44 14.53 14.59 14.62
14.68 14.74 14.82 15.01 15.07 15.16 15.16 15.27 15.45 15.57 15.74 15.78 16.09 16.25 16.33 16.36
16.39 16.65 16.75 16.92 16.98 17.08 17.80 17.84 18.16 18.25 18.71 18.72 18.94 18.95 18.96 18.98
18.99 19.06 19.10 19.27 19.95 20.02 20.19 21.77 23.34 23.57 24.43 24.55 24.61 24.77 24.95 25.00
25.05 25.09 25.09 25.16 25.19 25.28 25.36 25.45 25.48 25.65 26.26 26.44 26.44 26.53 26.53 26.71
28.01 28.06 28.13 28.19 28.23
```

A mode of angular frequency ω has the mean square amplitude σ² = (ħ/2ω) coth(ħω/2kT), in coordinates weighted by the square root of the mass. Summed over the modes, that gives each element's root mean square displacement along one axis, in pm:

| T (K) | O | K | V | Nb | Sb | Ta |
| --- | --- | --- | --- | --- | --- | --- |
| 0 | 5.6 | 4.8 | 3.7 | 3.0 | 2.6 | 2.5 |
| 75 | 5.7 | 5.0 | 4.0 | 3.3 | 2.8 | 2.9 |
| 150 | 6.2 | 5.8 | 4.7 | 3.9 | 3.3 | 3.6 |
| 300 | 7.6 | 7.5 | 6.1 | 5.2 | 4.3 | 4.9 |
| 600 | 10.2 | 10.4 | 8.4 | 7.2 | 5.9 | 6.9 |

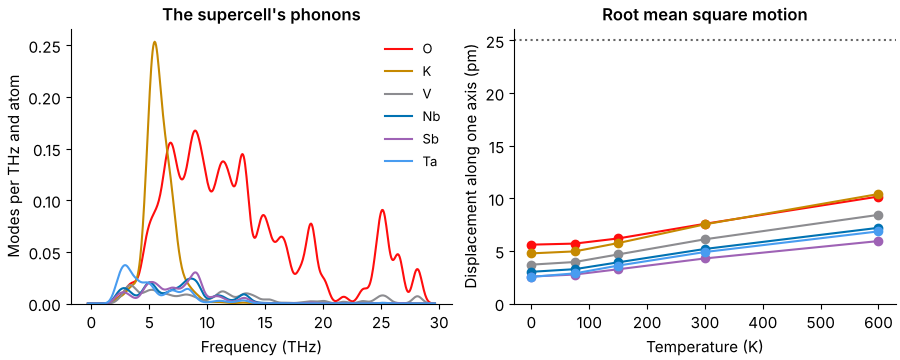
The phonons from which the supercell of 120 atoms is displaced, divided among the elements by their shares of each mode's kinetic energy (left), and each element's harmonic motion (right). Temperatures at which any element passes the dotted line aren't used.

Harmonic motion is taken as a guide only up to 25 pm, and the supercells are displaced as at 0, 300 and 600 K.

### The main supercell, of 120 atoms

At rest its 972 electrons fill 486 bands. VASP's settings, its cycles and its levels round the gap were:

```
ENCUT = 500
EDIFF = 3.6e-05
NBANDS = 594
ISMEAR = 0
SIGMA = 0.02
METAGGA = R2SCAN
LUSE_VDW = True
BPARAM = 11.95
CPARAM = 0.0093
ISYM = -1
```

```
       N       E                     dE             d eps       ncg     rms          rms(c)
DAV:   1    -0.162305329394E+04   -0.16231E+04   -0.26926E+01  6310   0.218E+01    0.827E+01
DAV:   2    -0.162297667103E+04    0.76623E-01   -0.28244E+00  6110   0.177E+01    0.533E+01
DAV:   3    -0.163413366264E+04   -0.11157E+02   -0.11644E+01  6120   0.434E+01    0.241E+01
DAV:   4    -0.162245576756E+04    0.11678E+02   -0.37678E+00  6000   0.228E+01    0.866E+00
DAV:   5    -0.162248666702E+04   -0.30899E-01   -0.16127E+00  7140   0.488E+00    0.124E+01
DAV:   6    -0.162236013437E+04    0.12653E+00   -0.35961E-01  6560   0.413E+00    0.152E+01
DAV:   7    -0.162240047892E+04   -0.40345E-01   -0.39489E-01  6820   0.323E+00    0.189E+01
DAV:   8    -0.162238617585E+04    0.14303E-01   -0.67864E-02  6630   0.189E+00    0.229E+01
DAV:   9    -0.162244983872E+04   -0.63663E-01   -0.94903E-02  7130   0.133E+00    0.310E+01
DAV:  10    -0.162247857972E+04   -0.28741E-01   -0.36894E-02  6980   0.107E+00    0.362E+01
DAV:  11    -0.162245180419E+04    0.26776E-01   -0.14677E-02  6840   0.741E-01    0.278E+01
DAV:  12    -0.162233183415E+04    0.11997E+00   -0.34320E-01  6760   0.242E+00    0.954E-01
DAV:  13    -0.162234160930E+04   -0.97751E-02   -0.10918E-01  7060   0.173E+00    0.895E-01
DAV:  14    -0.162234206262E+04   -0.45332E-03   -0.12787E-02  6670   0.724E-01    0.185E+00
DAV:  15    -0.162234223672E+04   -0.17410E-03   -0.25945E-03  5630   0.327E-01    0.257E+00
DAV:  16    -0.162234213237E+04    0.10435E-03   -0.11620E-03  5680   0.229E-01    0.568E-01
DAV:  17    -0.162234206380E+04    0.68565E-04   -0.55936E-04  5140   0.128E-01    0.517E-01
DAV:  18    -0.162234207390E+04   -0.10097E-04   -0.13207E-04  3770   0.889E-02
   1 F= -.16223421E+04 E0= -.16223421E+04  d E =-.633071E-59
```

```
 k-point     2 :      -0.1333    0.4000    0.0000
  band No.  band energies     occupation
    481       4.2462      2.00000
    482       4.2534      2.00000
    483       4.3753      2.00000
    484       4.5575      2.00000
    485       4.5703      2.00000
    486       4.5833      2.00000
    487       7.1584      0.00000
    488       7.1729      0.00000
    489       7.2428      0.00000
    490       7.2813      0.00000
    491       7.3066      0.00000
    492       7.3152      0.00000
```
The first 9 conduction levels, from the gap outwards: 7.1584 7.1729 7.2428 7.2813 7.3066 7.3152 7.3956 7.4066 7.4297

In the supercell's zone the valence edge lies at (−0.133, 0.4, 0), and the conduction edge at (−0.133, 0.4, 0). The gap at rest is 7.1584 − 4.5833 = 2.5751 eV, the energy is −1622.3421 eV, and the root mean square force 0.022 eV/Å.

Vibrations mix levels that are closer than a phonon's energy, which here reaches 117 meV. So each edge is followed as the mean of a group of levels, cut off at the widest spacing that starts within 100 meV of the edge and ends beyond 35 meV. That is the mean of 3 levels within 0.026 eV for the valence edge, at 4.5704 eV, and the mean of 2 levels within 0.014 eV for the conduction edge, at 7.1657 eV. Their separation at rest is 2.5953 eV, and its change is taken as the gap's shift.

#### Main supercell at 0 K

Pattern 1, forward: 22 cycles, energy −1618.4550 eV, root mean square force 0.723 eV/Å.

```
 k-point     2 :      -0.1333    0.4000    0.0000
  band No.  band energies     occupation
    481       4.3195      2.00000
    482       4.3935      2.00000
    483       4.4294      2.00000
    484       4.6549      2.00000
    485       4.6666      2.00000
    486       4.7131      2.00000
    487       6.9346      0.00000
    488       6.9629      0.00000
    489       6.9871      0.00000
    490       7.0418      0.00000
    491       7.1145      0.00000
    492       7.2336      0.00000
```
The first 9 conduction levels, from the gap outwards: 6.9346 6.9629 6.9871 7.0418 7.1145 7.2336 7.3531 7.4061 7.4438

Pattern 1, reversed: 25 cycles, energy −1618.3552 eV, root mean square force 0.797 eV/Å.

```
 k-point     2 :      -0.1333    0.4000    0.0000
  band No.  band energies     occupation
    481       4.3622      2.00000
    482       4.3829      2.00000
    483       4.4423      2.00000
    484       4.6387      2.00000
    485       4.6827      2.00000
    486       4.7176      2.00000
    487       7.0628      0.00000
    488       7.0896      0.00000
    489       7.1411      0.00000
    490       7.2129      0.00000
    491       7.3083      0.00000
    492       7.3371      0.00000
```
The first 9 conduction levels, from the gap outwards: 7.0628 7.0896 7.1411 7.2129 7.3083 7.3371 7.3852 7.4225 7.4933

Pattern 2, forward: 18 cycles, energy −1618.5421 eV, root mean square force 0.704 eV/Å.

```
 k-point     2 :      -0.1333    0.4000    0.0000
  band No.  band energies     occupation
    481       4.3837      2.00000
    482       4.4881      2.00000
    483       4.5518      2.00000
    484       4.6009      2.00000
    485       4.6784      2.00000
    486       4.7219      2.00000
    487       7.0247      0.00000
    488       7.0993      0.00000
    489       7.1603      0.00000
    490       7.2275      0.00000
    491       7.2840      0.00000
    492       7.3207      0.00000
```
The first 9 conduction levels, from the gap outwards: 7.0247 7.0993 7.1603 7.2275 7.2840 7.3207 7.3965 7.4130 7.4798

Pattern 2, reversed: 18 cycles, energy −1618.4426 eV, root mean square force 0.725 eV/Å.

```
 k-point     2 :      -0.1333    0.4000    0.0000
  band No.  band energies     occupation
    481       4.3849      2.00000
    482       4.4285      2.00000
    483       4.4673      2.00000
    484       4.6112      2.00000
    485       4.6770      2.00000
    486       4.6924      2.00000
    487       6.7686      0.00000
    488       7.0050      0.00000
    489       7.0691      0.00000
    490       7.1578      0.00000
    491       7.2443      0.00000
    492       7.3453      0.00000
```
The first 9 conduction levels, from the gap outwards: 6.7686 7.0050 7.0691 7.1578 7.2443 7.3453 7.4232 7.4668 7.5319

Pattern 3, forward: 18 cycles, energy −1618.3903 eV, root mean square force 0.721 eV/Å.

```
 k-point     2 :      -0.1333    0.4000    0.0000
  band No.  band energies     occupation
    481       4.3497      2.00000
    482       4.3834      2.00000
    483       4.4851      2.00000
    484       4.5622      2.00000
    485       4.6540      2.00000
    486       4.6807      2.00000
    487       6.8344      0.00000
    488       6.9873      0.00000
    489       7.0210      0.00000
    490       7.2051      0.00000
    491       7.2821      0.00000
    492       7.3333      0.00000
```
The first 9 conduction levels, from the gap outwards: 6.8344 6.9873 7.0210 7.2051 7.2821 7.3333 7.3847 7.4347 7.5187

Pattern 3, reversed: 16 cycles, energy −1618.4667 eV, root mean square force 0.707 eV/Å.

```
 k-point     2 :      -0.1333    0.4000    0.0000
  band No.  band energies     occupation
    481       4.3007      2.00000
    482       4.3649      2.00000
    483       4.4838      2.00000
    484       4.6194      2.00000
    485       4.6351      2.00000
    486       4.6450      2.00000
    487       6.8769      0.00000
    488       6.9595      0.00000
    489       7.0459      0.00000
    490       7.1265      0.00000
    491       7.2112      0.00000
    492       7.2620      0.00000
```
The first 9 conduction levels, from the gap outwards: 6.8769 6.9595 7.0459 7.1265 7.2112 7.2620 7.3368 7.3869 7.4287

| Pattern | Separation, forward (eV) | Reversed (eV) | Their mean (eV) | Less that at rest (meV) | Valence edge's shift (meV) | Conduction edge's shift (meV) |
| --- | --- | --- | --- | --- | --- | --- |
| 1 | 2.2706 | 2.3965 | 2.3335 | −261.7 | +108.6 | −153.2 |
| 2 | 2.3949 | 2.2266 | 2.3108 | −284.5 | +93.3 | −191.3 |
| 3 | 2.2786 | 2.2850 | 2.2818 | −313.5 | +62.4 | −251.1 |

The mean shift of the gap is −286.6 meV, with a standard error of 15.0 meV over the 3 patterns.

#### Main supercell at 300 K

Pattern 1, forward: 16 cycles, energy −1616.3384 eV, root mean square force 0.833 eV/Å.

```
 k-point     2 :      -0.1333    0.4000    0.0000
  band No.  band energies     occupation
    481       4.3678      2.00000
    482       4.4264      2.00000
    483       4.4492      2.00000
    484       4.6672      2.00000
    485       4.6718      2.00000
    486       4.7487      2.00000
    487       6.8943      0.00000
    488       6.9258      0.00000
    489       6.9650      0.00000
    490       7.0008      0.00000
    491       7.0941      0.00000
    492       7.2582      0.00000
```
The first 9 conduction levels, from the gap outwards: 6.8943 6.9258 6.9650 7.0008 7.0941 7.2582 7.3358 7.4129 7.4252

Pattern 1, reversed: 17 cycles, energy −1616.1165 eV, root mean square force 0.929 eV/Å.

```
 k-point     2 :      -0.1333    0.4000    0.0000
  band No.  band energies     occupation
    481       4.4066      2.00000
    482       4.4488      2.00000
    483       4.4910      2.00000
    484       4.6613      2.00000
    485       4.7036      2.00000
    486       4.7511      1.99999
    487       7.0016      0.00000
    488       7.0567      0.00000
    489       7.1110      0.00000
    490       7.1885      0.00000
    491       7.3113      0.00000
    492       7.3444      0.00000
```
The first 9 conduction levels, from the gap outwards: 7.0016 7.0567 7.1110 7.1885 7.3113 7.3444 7.3967 7.4318 7.4937

Pattern 2, forward: 14 cycles, energy −1616.5561 eV, root mean square force 0.782 eV/Å.

```
 k-point     2 :      -0.1333    0.4000    0.0000
  band No.  band energies     occupation
    481       4.4181      2.00000
    482       4.5582      2.00000
    483       4.5699      2.00000
    484       4.6124      2.00000
    485       4.7032      2.00000
    486       4.7625      2.00000
    487       7.0106      0.00000
    488       7.0508      0.00000
    489       7.1219      0.00000
    490       7.2026      0.00000
    491       7.2868      0.00000
    492       7.3258      0.00000
```
The first 9 conduction levels, from the gap outwards: 7.0106 7.0508 7.1219 7.2026 7.2868 7.3258 7.3928 7.4170 7.4811

Pattern 2, reversed: 12 cycles, energy −1616.3026 eV, root mean square force 0.826 eV/Å.

```
 k-point     2 :      -0.1333    0.4000    0.0000
  band No.  band energies     occupation
    481       4.4245      2.00000
    482       4.4392      2.00000
    483       4.4828      2.00000
    484       4.6281      2.00000
    485       4.6764      2.00000
    486       4.7291      2.00000
    487       6.7523      0.00000
    488       7.0132      0.00000
    489       7.0882      0.00000
    490       7.1354      0.00000
    491       7.2393      0.00000
    492       7.3635      0.00000
```
The first 9 conduction levels, from the gap outwards: 6.7523 7.0132 7.0882 7.1354 7.2393 7.3635 7.4214 7.4828 7.5456

Pattern 3, forward: 58 cycles, energy −1616.1285 eV, root mean square force 0.846 eV/Å.

```
 k-point     2 :      -0.1333    0.4000    0.0000
  band No.  band energies     occupation
    481       4.3788      2.00000
    482       4.4421      2.00000
    483       4.5198      2.00000
    484       4.5629      2.00000
    485       4.6725      2.00000
    486       4.6944      2.00000
    487       6.7780      0.00000
    488       6.9566      0.00000
    489       7.0095      0.00000
    490       7.2108      0.00000
    491       7.2844      0.00000
    492       7.3203      0.00000
```
The first 9 conduction levels, from the gap outwards: 6.7780 6.9566 7.0095 7.2108 7.2844 7.3203 7.3998 7.4413 7.5174

Pattern 3, reversed: 30 cycles, energy −1616.4092 eV, root mean square force 0.791 eV/Å.

```
 k-point     2 :      -0.1333    0.4000    0.0000
  band No.  band energies     occupation
    481       4.3190      2.00000
    482       4.3860      2.00000
    483       4.5209      2.00000
    484       4.6261      2.00000
    485       4.6442      2.00000
    486       4.6574      2.00000
    487       6.8898      0.00000
    488       6.9636      0.00000
    489       7.0885      0.00000
    490       7.1625      0.00000
    491       7.2092      0.00000
    492       7.2741      0.00000
```
The first 9 conduction levels, from the gap outwards: 6.8898 6.9636 7.0885 7.1625 7.2092 7.2741 7.3292 7.3843 7.4393

| Pattern | Separation, forward (eV) | Reversed (eV) | Their mean (eV) | Less that at rest (meV) | Valence edge's shift (meV) | Conduction edge's shift (meV) |
| --- | --- | --- | --- | --- | --- | --- |
| 1 | 2.2141 | 2.3238 | 2.2690 | −326.3 | +130.2 | −196.1 |
| 2 | 2.3380 | 2.2049 | 2.2714 | −323.8 | +114.9 | −208.9 |
| 3 | 2.2240 | 2.2841 | 2.2541 | −341.2 | +72.5 | −268.7 |

The mean shift of the gap is −330.4 meV, with a standard error of 5.4 meV over the 3 patterns.

#### Main supercell at 600 K

Pattern 1, forward: 23 cycles, energy −1612.0501 eV, root mean square force 1.068 eV/Å.

```
 k-point     2 :      -0.1333    0.4000    0.0000
  band No.  band energies     occupation
    481       4.4804      2.00000
    482       4.5071      2.00000
    483       4.5261      2.00000
    484       4.6930      2.00000
    485       4.7320      2.00000
    486       4.8436      2.00000
    487       6.8158      0.00000
    488       6.8518      0.00000
    489       6.8973      0.00000
    490       6.9310      0.00000
    491       7.0436      0.00000
    492       7.2576      0.00000
```
The first 9 conduction levels, from the gap outwards: 6.8158 6.8518 6.8973 6.9310 7.0436 7.2576 7.2845 7.3941 7.4153

Pattern 1, reversed: 24 cycles, energy −1611.5108 eV, root mean square force 1.237 eV/Å.

```
 k-point     2 :      -0.1333    0.4000    0.0000
  band No.  band energies     occupation
    481       4.5028      2.00000
    482       4.5305      2.00000
    483       4.6341      2.00000
    484       4.7307      2.00000
    485       4.7689      2.00000
    486       4.8493      2.00000
    487       6.9213      0.00000
    488       7.0101      0.00000
    489       7.0671      0.00000
    490       7.1619      0.00000
    491       7.3031      0.00000
    492       7.3563      0.00000
```
The first 9 conduction levels, from the gap outwards: 6.9213 7.0101 7.0671 7.1619 7.3031 7.3563 7.3912 7.4303 7.4996

Pattern 2, forward: 12 cycles, energy −1612.5573 eV, root mean square force 0.964 eV/Å.

```
 k-point     2 :      -0.1333    0.4000    0.0000
  band No.  band energies     occupation
    481       4.4913      2.00000
    482       4.6217      2.00000
    483       4.6517      2.00000
    484       4.6995      2.00000
    485       4.7633      2.00000
    486       4.8584      2.00000
    487       6.9307      0.00000
    488       7.0276      0.00000
    489       7.0962      0.00000
    490       7.1647      0.00000
    491       7.2572      0.00000
    492       7.3124      0.00000
```
The first 9 conduction levels, from the gap outwards: 6.9307 7.0276 7.0962 7.1647 7.2572 7.3124 7.3738 7.4202 7.4942

Pattern 2, reversed: 15 cycles, energy −1611.9243 eV, root mean square force 1.052 eV/Å.

```
 k-point     2 :      -0.1333    0.4000    0.0000
  band No.  band energies     occupation
    481       4.4925      2.00000
    482       4.5099      2.00000
    483       4.5429      2.00000
    484       4.6746      2.00000
    485       4.6956      2.00000
    486       4.8171      2.00000
    487       6.6689      0.00000
    488       6.9981      0.00000
    489       7.0743      0.00000
    490       7.0852      0.00000
    491       7.2263      0.00000
    492       7.3575      0.00000
```
The first 9 conduction levels, from the gap outwards: 6.6689 6.9981 7.0743 7.0852 7.2263 7.3575 7.4077 7.4991 7.5521

Pattern 3, forward: 26 cycles, energy −1611.5222 eV, root mean square force 1.117 eV/Å.

```
 k-point     2 :      -0.1333    0.4000    0.0000
  band No.  band energies     occupation
    481       4.4574      2.00000
    482       4.5423      2.00000
    483       4.5803      2.00000
    484       4.6012      2.00000
    485       4.7249      2.00000
    486       4.7521      2.00000
    487       6.6803      0.00000
    488       6.8943      0.00000
    489       6.9738      0.00000
    490       7.2061      0.00000
    491       7.2900      0.00000
    492       7.3233      0.00000
```
The first 9 conduction levels, from the gap outwards: 6.6803 6.8943 6.9738 7.2061 7.2900 7.3233 7.4046 7.4516 7.5201

Pattern 3, reversed: 12 cycles, energy −1612.1910 eV, root mean square force 1.001 eV/Å.

```
 k-point     2 :      -0.1333    0.4000    0.0000
  band No.  band energies     occupation
    481       4.3793      2.00000
    482       4.4434      2.00000
    483       4.6052      2.00000
    484       4.6441      2.00000
    485       4.6991      2.00000
    486       4.7293      2.00000
    487       6.8440      0.00000
    488       6.9323      0.00000
    489       7.0368      0.00000
    490       7.1761      0.00000
    491       7.2114      0.00000
    492       7.2576      0.00000
```
The first 9 conduction levels, from the gap outwards: 6.8440 6.9323 7.0368 7.1761 7.2114 7.2576 7.3165 7.3565 7.4350

| Pattern | Separation, forward (eV) | Reversed (eV) | Their mean (eV) | Less that at rest (meV) | Valence edge's shift (meV) | Conduction edge's shift (meV) |
| --- | --- | --- | --- | --- | --- | --- |
| 1 | 2.0776 | 2.1827 | 2.1302 | −465.1 | +199.2 | −265.9 |
| 2 | 2.2054 | 2.1044 | 2.1549 | −440.4 | +181.0 | −259.3 |
| 3 | 2.0946 | 2.1973 | 2.1459 | −449.3 | +121.4 | −327.9 |

The mean shift of the gap is −451.6 meV, with a standard error of 7.2 meV over the 3 patterns.

### The small supercell, of 60 atoms

At rest its 486 electrons fill 243 bands. VASP's settings, its cycles and its levels round the gap were:

```
ENCUT = 500
EDIFF = 1.8e-05
NBANDS = 297
ISMEAR = 0
SIGMA = 0.02
METAGGA = R2SCAN
LUSE_VDW = True
BPARAM = 11.95
CPARAM = 0.0093
ISYM = -1
```

```
       N       E                     dE             d eps       ncg     rms          rms(c)
DAV:   1    -0.812725057092E+03   -0.81273E+03   -0.14412E+01  3345   0.293E+01    0.643E+01
DAV:   2    -0.813047895763E+03   -0.32284E+00   -0.45106E+00  3510   0.285E+01    0.438E+01
DAV:   3    -0.823065788092E+03   -0.10018E+02   -0.21725E+01  3270   0.693E+01    0.273E+01
DAV:   4    -0.812646421818E+03    0.10419E+02   -0.62365E+00  3540   0.231E+01    0.115E+01
DAV:   5    -0.812187874812E+03    0.45855E+00   -0.90069E-01  3420   0.410E+00    0.105E+01
DAV:   6    -0.812791978801E+03   -0.60410E+00   -0.14020E-01  3450   0.424E+00    0.141E+01
DAV:   7    -0.811350650267E+03    0.14413E+01   -0.16035E+00  3195   0.149E+01    0.322E+00
DAV:   8    -0.811391937572E+03   -0.41287E-01   -0.52324E-01  3480   0.328E+00    0.312E+00
DAV:   9    -0.811376669300E+03    0.15268E-01   -0.45463E-02  3345   0.121E+00    0.240E+00
DAV:  10    -0.811360443758E+03    0.16226E-01   -0.11673E-02  3405   0.970E-01    0.170E+00
DAV:  11    -0.811349897894E+03    0.10546E-01   -0.10121E-02  3465   0.747E-01    0.810E-01
DAV:  12    -0.811344775591E+03    0.51223E-02   -0.97816E-03  3450   0.807E-01    0.172E-01
DAV:  13    -0.811344993523E+03   -0.21793E-03   -0.16913E-03  2535   0.229E-01    0.145E-01
DAV:  14    -0.811345040245E+03   -0.46723E-04   -0.98561E-04  2985   0.274E-01    0.118E-01
DAV:  15    -0.811344996556E+03    0.43689E-04   -0.31059E-04  2535   0.123E-01    0.133E-01
DAV:  16    -0.811344981121E+03    0.15435E-04   -0.26732E-05  1530   0.539E-02
   1 F= -.81134498E+03 E0= -.81134498E+03  d E =-.286844E-98
```

```
 k-point     2 :      -0.2000    0.3333    0.0000
  band No.  band energies     occupation
    238       4.1826      2.00000
    239       4.2174      2.00000
    240       4.2372      2.00000
    241       4.2435      2.00000
    242       4.3691      2.00000
    243       4.5801      2.00000
    244       7.1713      0.00000
    245       7.2403      0.00000
    246       7.3138      0.00000
    247       7.3934      0.00000
    248       7.5732      0.00000
    249       7.6168      0.00000
 k-point     3 :       0.0000    0.0000    0.0000
  band No.  band energies     occupation
    238       4.1772      2.00000
    239       4.1870      2.00000
    240       4.2301      2.00000
    241       4.2359      2.00000
    242       4.3725      2.00000
    243       4.3829      2.00000
    244       7.1607      0.00000
    245       7.1660      0.00000
    246       7.3296      0.00000
    247       7.5329      0.00000
    248       7.5541      0.00000
    249       7.6598      0.00000
```

In the supercell's zone the valence edge lies at (−0.2, 0.333, 0), and the conduction edge at Γ. The gap at rest is 7.1607 − 4.5801 = 2.5806 eV, the energy is −811.3450 eV, and the root mean square force 0.032 eV/Å.

Vibrations mix levels that are closer than a phonon's energy, which here reaches 117 meV. So each edge is followed as the mean of a group of levels, cut off at the widest spacing that starts within 100 meV of the edge and ends beyond 35 meV. That is one level for the valence edge, at 4.5801 eV, and the mean of 2 levels within 0.005 eV for the conduction edge, at 7.1634 eV. Their separation at rest is 2.5833 eV, and its change is taken as the gap's shift.

#### Small supercell at 300 K

Pattern 1, forward: 14 cycles, energy −808.4090 eV, root mean square force 0.822 eV/Å.

```
 k-point     2 :      -0.2000    0.3333    0.0000
  band No.  band energies     occupation
    238       4.2489      2.00000
    239       4.2752      2.00000
    240       4.3725      2.00000
    241       4.4356      2.00000
    242       4.5057      2.00000
    243       4.6949      1.96750
    244       6.8827      0.00000
    245       7.1618      0.00000
    246       7.2989      0.00000
    247       7.4688      0.00000
    248       7.5947      0.00000
    249       7.6499      0.00000
 k-point     3 :       0.0000    0.0000    0.0000
  band No.  band energies     occupation
    238       4.2567      2.00000
    239       4.3209      2.00000
    240       4.3779      2.00000
    241       4.5085      2.00000
    242       4.5681      2.00000
    243       4.6153      2.00000
    244       6.8680      0.00000
    245       7.1447      0.00000
    246       7.3382      0.00000
    247       7.4741      0.00000
    248       7.5863      0.00000
    249       7.6673      0.00000
```

Pattern 1, reversed: 15 cycles, energy −808.3163 eV, root mean square force 0.829 eV/Å.

```
 k-point     2 :      -0.2000    0.3333    0.0000
  band No.  band energies     occupation
    238       4.2502      2.00000
    239       4.3053      2.00000
    240       4.3212      2.00000
    241       4.4447      2.00000
    242       4.4688      2.00000
    243       4.6900      1.94126
    244       7.0041      0.00000
    245       7.0830      0.00000
    246       7.2035      0.00000
    247       7.4977      0.00000
    248       7.5870      0.00000
    249       7.6484      0.00000
 k-point     3 :       0.0000    0.0000    0.0000
  band No.  band energies     occupation
    238       4.3270      2.00000
    239       4.3660      2.00000
    240       4.4054      2.00000
    241       4.4413      2.00000
    242       4.5170      2.00000
    243       4.5858      2.00000
    244       6.9974      0.00000
    245       7.0639      0.00000
    246       7.2139      0.00000
    247       7.4952      0.00000
    248       7.5645      0.00000
    249       7.6446      0.00000
```

Pattern 2, forward: 16 cycles, energy −808.3582 eV, root mean square force 0.790 eV/Å.

```
 k-point     2 :      -0.2000    0.3333    0.0000
  band No.  band energies     occupation
    238       4.2003      2.00000
    239       4.2725      2.00000
    240       4.2999      2.00000
    241       4.4936      2.00000
    242       4.5719      2.00000
    243       4.6587      1.99200
    244       6.6671      0.00000
    245       6.7357      0.00000
    246       6.7999      0.00000
    247       7.3162      0.00000
    248       7.3970      0.00000
    249       7.4555      0.00000
 k-point     3 :       0.0000    0.0000    0.0000
  band No.  band energies     occupation
    238       4.2541      2.00000
    239       4.2939      2.00000
    240       4.3261      2.00000
    241       4.4712      2.00000
    242       4.5644      2.00000
    243       4.6538      1.99729
    244       6.6416      0.00000
    245       6.7353      0.00000
    246       6.8093      0.00000
    247       7.3391      0.00000
    248       7.3825      0.00000
    249       7.4908      0.00000
```

Pattern 2, reversed: 15 cycles, energy −808.4263 eV, root mean square force 0.778 eV/Å.

```
 k-point     2 :      -0.2000    0.3333    0.0000
  band No.  band energies     occupation
    238       4.2207      2.00000
    239       4.2654      2.00000
    240       4.2976      2.00000
    241       4.3283      2.00000
    242       4.5309      2.00000
    243       4.8231      2.00000
    244       7.1214      0.00000
    245       7.2783      0.00000
    246       7.3846      0.00000
    247       7.6433      0.00000
    248       7.7064      0.00000
    249       7.7909      0.00000
 k-point     3 :       0.0000    0.0000    0.0000
  band No.  band energies     occupation
    238       4.2780      2.00000
    239       4.3198      2.00000
    240       4.3374      2.00000
    241       4.3685      2.00000
    242       4.5328      2.00000
    243       4.7424      2.00000
    244       7.0889      0.00000
    245       7.2652      0.00000
    246       7.4265      0.00000
    247       7.5719      0.00000
    248       7.6713      0.00000
    249       7.7025      0.00000
```

| Pattern | Separation, forward (eV) | Reversed (eV) | Their mean (eV) | Less that at rest (meV) | Valence edge's shift (meV) | Conduction edge's shift (meV) |
| --- | --- | --- | --- | --- | --- | --- |
| 1 | 2.3115 | 2.3406 | 2.3260 | −257.2 | +112.4 | −144.9 |
| 2 | 2.0297 | 2.3539 | 2.1918 | −391.4 | +160.8 | −230.6 |

The mean shift of the gap is −324.3 meV, with a standard error of 67.1 meV over the 2 patterns.

### Wider groups of levels

Displacements also make the edge's levels repel those a little further out. That narrows the gap in the real crystal too, but a supercell holds only a few of those levels, and one that happens to lie close can push far too hard. In a flat band the outermost level is also just that of the site which the displacements favour most. The mean of a wider group, cut off at the widest spacing between 0.15 and 0.35 eV from the edge, has none of these effects among its own levels, real or not, though it keeps those with deeper ones, and may take in other bands that move differently. Its difference from the edge's own shift is counted as an error. In the main supercell the wide groups have 3 and 9 of the valence and conduction levels, whose means lie 2.7306 eV apart at rest. In the small supercell the wide groups have 1 and 3 of the valence and conduction levels, whose means lie 2.6387 eV apart at rest.

| Supercell | T (K) | Pattern | Separation, forward (eV) | Reversed (eV) | Their mean less that at rest (meV) |
| --- | --- | --- | --- | --- | --- |
| Main | 0 | 1 | 2.4860 | 2.5929 | −191.2 |
| Main | 0 | 2 | 2.6002 | 2.5634 | −148.8 |
| Main | 0 | 3 | 2.5901 | 2.5484 | −161.4 |
| Main | 300 | 1 | 2.4499 | 2.5542 | −228.6 |
| Main | 300 | 2 | 2.5617 | 2.5490 | −175.3 |
| Main | 300 | 3 | 2.5699 | 2.5508 | −170.3 |
| Main | 600 | 1 | 2.3428 | 2.4549 | −331.8 |
| Main | 600 | 2 | 2.4570 | 2.4786 | −262.8 |
| Main | 600 | 3 | 2.5011 | 2.4832 | −238.5 |
| Small | 300 | 1 | 2.4221 | 2.4017 | −226.8 |
| Small | 300 | 2 | 2.0700 | 2.4371 | −385.1 |

### The amplitudes against DFT's forces

The displaced supercells also test the amplitudes. DFT's forces F do the work W = −F·u against the displacements u, which for harmonic motion is twice the energy E above rest. So 2E − W/2 is the quadratic part of DFT's energy, which should equal the potential's harmonic energy, and W/2 − E is the quartic part.

| T (K) | Pattern | Potential's harmonic energy (eV) | E, mean of the pair (eV) | W, mean of the pair (eV) | Quadratic part (eV) | Quartic part (eV) |
| --- | --- | --- | --- | --- | --- | --- |
| 0 | 1 | 3.841 | 3.937 | 7.964 | 3.892 | 0.045 |
| 0 | 2 | 3.841 | 3.850 | 7.746 | 3.827 | 0.023 |
| 0 | 3 | 3.841 | 3.914 | 7.893 | 3.881 | 0.033 |
| 300 | 1 | 5.879 | 6.115 | 12.574 | 5.942 | 0.173 |
| 300 | 2 | 5.879 | 5.913 | 11.979 | 5.836 | 0.077 |
| 300 | 3 | 5.879 | 6.073 | 12.427 | 5.933 | 0.140 |
| 600 | 1 | 9.921 | 10.562 | 22.210 | 10.018 | 0.543 |
| 600 | 2 | 9.921 | 10.101 | 20.734 | 9.835 | 0.266 |
| 600 | 3 | 9.921 | 10.485 | 21.871 | 10.035 | 0.450 |

The mean work over twice the potential's mean harmonic energy is r = 1.024 at 0 K, r = 1.048 at 300 K and r = 1.089 at 600 K. A ratio above 1, from either part, means that DFT's own amplitudes would be smaller. Their squares, and with them the shift, go as 1/√r at 0 K and nearer to 1/r when warm.

### Polar waves longer than the supercell

A periodic supercell holds no wave longer than itself, and so misses the long-range field of those longitudinal optical phonons, which binds a free electron and a free hole. That part is added by Fröhlich's model, to lowest order, over a sphere of wave vectors with the volume of the supercell's zone. Its radius is q = (6π²/1482)^(1/3) = 0.3418 Å⁻¹. A phonon of energy ħω and strength s moves an edge of mass m into the gap by s (e²k/π) [(n + 1) arctan(q/k) + (n/2) ln|(q − k)/(q + k)|], where k = √(2mω/ħ), n is its Bose occupation and e² = 14.400 eV Å. The second term, for absorption, works against the first, so this part need not grow on warming. Its singularity at q = k is rounded off over a tenth of k.

The phonons and strengths are the poles of the inverse of the direction-averaged permittivity, from this structure's Born charges, modes at Γ and electronic permittivity, ε∞ = 4.748. Those three are taken from the calculation of the permittivity and Born charges, by perturbation theory and finite displacements. The strengths add up to 0.1866, which is 1/ε∞ less the inverse of the static permittivity. The bands' curvatures are second differences of VASP's r²SCAN levels in the relaxed structure, at each edge and 0.05 Å⁻¹ to either side of it:

| Inverse mass (1/mₑ) | Along x | Along y | Along z |
| --- | --- | --- | --- |
| Holes | 0.520 | 0.483 | 0.829 |
| Electrons | 0.430 | 0.394 | 0.541 |

The masses are the inverses of these. The formula is averaged over 400 directions d, along each of which the inverse mass is the sum of d²/m over x, y and z.

| Phonon (meV) | Strength s | Hole at 0 K (meV) | Electron at 0 K (meV) | Hole at 300 K (meV) | Electron at 300 K (meV) | Hole at 600 K (meV) | Electron at 600 K (meV) |
| --- | --- | --- | --- | --- | --- | --- | --- |
| 12.23 | 0.0001 | 0.1 | 0.1 | 0.1 | 0.1 | 0.2 | 0.2 |
| 14.71 | 0.0001 | 0.1 | 0.1 | 0.1 | 0.1 | 0.2 | 0.2 |
| 15.31 | 0.0001 | 0.1 | 0.1 | 0.1 | 0.1 | 0.2 | 0.2 |
| 17.95 | 0.0010 | 0.5 | 0.6 | 0.9 | 1.0 | 1.5 | 1.6 |
| 18.78 | 0.0001 | 0.1 | 0.1 | 0.1 | 0.1 | 0.2 | 0.2 |
| 18.91 | 0.0004 | 0.2 | 0.3 | 0.4 | 0.5 | 0.7 | 0.7 |
| 20.02 | 0.0001 | 0.1 | 0.1 | 0.1 | 0.1 | 0.2 | 0.2 |
| 20.69 | 0.0001 | 0.1 | 0.1 | 0.1 | 0.1 | 0.2 | 0.2 |
| 20.95 | 0.0002 | 0.1 | 0.1 | 0.1 | 0.2 | 0.2 | 0.3 |
| 22.01 | 0.0001 | 0.1 | 0.1 | 0.1 | 0.1 | 0.2 | 0.2 |
| 22.16 | 0.0004 | 0.2 | 0.3 | 0.4 | 0.4 | 0.6 | 0.6 |
| 22.77 | 0.0002 | 0.1 | 0.1 | 0.2 | 0.2 | 0.3 | 0.3 |
| 23.03 | 0.0001 | 0.1 | 0.1 | 0.1 | 0.1 | 0.1 | 0.2 |
| 23.85 | 0.0008 | 0.5 | 0.6 | 0.7 | 0.8 | 1.1 | 1.2 |
| 27.72 | 0.0002 | 0.1 | 0.1 | 0.2 | 0.2 | 0.2 | 0.3 |
| 28.05 | 0.0002 | 0.1 | 0.2 | 0.2 | 0.2 | 0.3 | 0.3 |
| 29.91 | 0.0001 | 0.1 | 0.1 | 0.1 | 0.1 | 0.2 | 0.2 |
| 30.70 | 0.0001 | 0.1 | 0.1 | 0.1 | 0.1 | 0.1 | 0.2 |
| 32.22 | 0.0001 | 0.1 | 0.1 | 0.1 | 0.1 | 0.1 | 0.2 |
| 33.01 | 0.0007 | 0.5 | 0.5 | 0.6 | 0.6 | 0.8 | 0.9 |
| 33.35 | 0.0002 | 0.2 | 0.2 | 0.2 | 0.2 | 0.3 | 0.3 |
| 34.07 | 0.0005 | 0.4 | 0.4 | 0.5 | 0.5 | 0.6 | 0.7 |
| 38.83 | 0.0001 | 0.1 | 0.1 | 0.1 | 0.1 | 0.1 | 0.1 |
| 41.52 | 0.0003 | 0.2 | 0.2 | 0.3 | 0.3 | 0.3 | 0.4 |
| 42.74 | 0.0001 | 0.1 | 0.1 | 0.1 | 0.1 | 0.1 | 0.1 |
| 44.78 | 0.0001 | 0.1 | 0.1 | 0.1 | 0.1 | 0.1 | 0.1 |
| 46.74 | 0.0015 | 1.2 | 1.3 | 1.3 | 1.4 | 1.6 | 1.7 |
| 47.17 | 0.0106 | 8.2 | 9.0 | 9.1 | 9.9 | 11.6 | 12.2 |
| 47.91 | 0.0001 | 0.1 | 0.1 | 0.1 | 0.1 | 0.1 | 0.1 |
| 49.53 | 0.0003 | 0.3 | 0.3 | 0.3 | 0.3 | 0.4 | 0.4 |
| 50.36 | 0.0002 | 0.1 | 0.1 | 0.1 | 0.2 | 0.2 | 0.2 |
| 51.72 | 0.0077 | 6.1 | 6.7 | 6.7 | 7.2 | 8.2 | 8.6 |
| 51.90 | 0.0034 | 2.7 | 3.0 | 3.0 | 3.2 | 3.6 | 3.8 |
| 51.98 | 0.0024 | 2.0 | 2.1 | 2.1 | 2.3 | 2.6 | 2.8 |
| 53.91 | 0.0021 | 1.7 | 1.9 | 1.8 | 2.0 | 2.2 | 2.3 |
| 54.08 | 0.0045 | 3.7 | 4.0 | 4.0 | 4.3 | 4.8 | 5.1 |
| 54.69 | 0.0012 | 1.0 | 1.1 | 1.1 | 1.2 | 1.3 | 1.4 |
| 54.94 | 0.0003 | 0.2 | 0.2 | 0.2 | 0.3 | 0.3 | 0.3 |
| 55.30 | 0.0043 | 3.5 | 3.9 | 3.8 | 4.1 | 4.6 | 4.8 |
| 55.36 | 0.0001 | 0.1 | 0.1 | 0.1 | 0.1 | 0.1 | 0.1 |
| 55.75 | 0.0016 | 1.3 | 1.5 | 1.4 | 1.5 | 1.7 | 1.8 |
| 55.90 | 0.0037 | 3.0 | 3.3 | 3.2 | 3.5 | 3.9 | 4.1 |
| 56.26 | 0.0005 | 0.4 | 0.4 | 0.4 | 0.4 | 0.5 | 0.5 |
| 56.73 | 0.0027 | 2.2 | 2.4 | 2.4 | 2.6 | 2.9 | 3.0 |
| 57.69 | 0.0005 | 0.4 | 0.5 | 0.5 | 0.5 | 0.5 | 0.6 |
| 64.58 | 0.0003 | 0.3 | 0.3 | 0.3 | 0.3 | 0.3 | 0.3 |
| 67.08 | 0.0034 | 2.9 | 3.2 | 3.1 | 3.3 | 3.5 | 3.7 |
| 67.85 | 0.0003 | 0.2 | 0.3 | 0.2 | 0.3 | 0.3 | 0.3 |
| 68.00 | 0.0008 | 0.7 | 0.7 | 0.7 | 0.7 | 0.8 | 0.8 |
| 68.09 | 0.0012 | 1.0 | 1.1 | 1.1 | 1.2 | 1.2 | 1.3 |
| 70.16 | 0.0004 | 0.4 | 0.4 | 0.4 | 0.4 | 0.4 | 0.5 |
| 73.98 | 0.0015 | 1.3 | 1.4 | 1.4 | 1.5 | 1.5 | 1.6 |
| 74.72 | 0.0032 | 2.9 | 3.1 | 3.0 | 3.2 | 3.3 | 3.4 |
| 76.51 | 0.0015 | 1.4 | 1.5 | 1.4 | 1.5 | 1.6 | 1.6 |
| 78.54 | 0.0005 | 0.5 | 0.5 | 0.5 | 0.5 | 0.5 | 0.6 |
| 82.01 | 0.0023 | 2.1 | 2.3 | 2.1 | 2.3 | 2.3 | 2.4 |
| 85.81 | 0.0110 | 10.3 | 11.2 | 10.5 | 11.3 | 11.3 | 11.8 |
| 95.80 | 0.0143 | 13.9 | 15.0 | 14.0 | 15.0 | 14.7 | 15.3 |
| 101.00 | 0.0220 | 21.6 | 23.3 | 21.7 | 23.3 | 22.6 | 23.6 |
| 101.40 | 0.0005 | 0.4 | 0.5 | 0.4 | 0.5 | 0.5 | 0.5 |
| 105.20 | 0.0002 | 0.2 | 0.2 | 0.2 | 0.2 | 0.2 | 0.2 |
| 105.71 | 0.0018 | 1.8 | 1.9 | 1.8 | 1.9 | 1.8 | 1.9 |
| 106.41 | 0.0668 | 66.5 | 71.6 | 66.8 | 71.7 | 69.0 | 72.0 |
| Sum | 0.1866 | 170.6 | 185.1 | 177.2 | 191.0 | 196.2 | 205.6 |

Both edges move into the gap, so its shift is minus their sum. A band isn't parabolic over the whole sphere, so the sum is repeated with every mass halved and doubled, and the larger change is its error bar.

| T (K) | Shift of the gap (meV) | With the masses halved | Doubled | Error bar |
| --- | --- | --- | --- | --- |
| 0 | −355.7 | −285.9 | −423.4 | 69.8 |
| 300 | −368.1 | −299.5 | −425.9 | 68.7 |
| 600 | −401.8 | −342.8 | −410.8 | 59.0 |

Fröhlich's coupling constant, the sum of s e²k/2ħω averaged over directions, is 3.22 for holes and 3.70 for electrons with these masses. The carriers' calculation uses its own bands' thermally averaged masses and one effective phonon, so its constants differ.

### Thermal expansion

The supercells keep the static lattice. In the calculation of compression and biaxial strain, VASP's relaxations under pressure changed this polymorph's gap by dE/d ln V = −1.02 eV. The calculation of thermal expansion and heat capacity works to first order in the phonons' Grüneisen tensors, in the structure search's learned potential, which isn't PET-MAD. It gave the volume's expansion coefficient, in 10⁻⁶/K, as 8.8 at 100 K, 16.0 at 200 K, 19.7 at 300 K, 21.6 at 400 K and 23.5 at 600 K. That is joined by straight lines from zero at 0 K and integrated. This leaves out the expansion by zero-point motion, and takes the cell to swell in the shape in which it shrinks under pressure.

| T (K) | ΔV/V | Shift of the gap (meV) |
| --- | --- | --- |
| 300 | 0.00346 | −1.02 eV × 0.00346 = −3.5 |
| 600 | 0.01004 | −1.02 eV × 0.01004 = −10.2 |

### Error bars and the sum

The sampling error is the standard error over the patterns. The error from the choice of levels is the difference from the wide groups' mean shifts, of −167.2 meV at 0 K, −191.4 meV at 300 K and −277.7 meV at 600 K. The error from the size is the difference between the two supercells' wide groups at 300 K, |−191.4 − (−305.9)| = 114.5 meV, or that difference's standard error of 81.3 meV if it is more. It includes the smaller supercell's sampling noise and its coarser sum over the electrons' wave vectors, and tests no direction in which the two are equally long. At another temperature it is multiplied by the ratio of the wide groups' shifts, capped at 2. The error from the amplitudes is the shift times |1/√r − 1| at 0 K, and times |1/r − 1| above.

| T (K) | Sampling (meV) | Choice of levels (meV) | Supercell's size, by the wider groups (meV) | Amplitudes (meV) | In quadrature (meV) | DFT's restoring work over the harmonic one |
| --- | --- | --- | --- | --- | --- | --- |
| 0 | 15.0 | 119.4 | 100.0 | 3.4 | 156.5 | 1.02 |
| 300 | 5.4 | 139.0 | 114.5 | 15.3 | 180.9 | 1.05 |
| 600 | 7.2 | 173.9 | 166.2 | 36.9 | 243.4 | 1.09 |

The parts add up as follows, and their bars in quadrature.

| T (K) | In the supercell (meV) | By longer polar waves (meV) | By expansion (meV) | In all (meV) |
| --- | --- | --- | --- | --- |
| 0 | −287 ± 157 | −356 ± 70 | 0 | −643 ± 171 |
| 300 | −330 ± 181 | −368 ± 69 | −4 | −702 ± 193 |
| 600 | −452 ± 243 | −402 ± 59 | −10 | −864 ± 250 |

Between 300 and 600 K the slope is (−864 − (−702))/300 = −0.540 meV/K. The patterns' own slopes in the supercell are −0.463, −0.388 and −0.360 meV/K, with a standard error of 0.031. The errors from the levels, the size and the amplitudes change between those temperatures by 0.116, 0.172 and 0.072 meV/K, and all four in quadrature give ±0.222 meV/K.

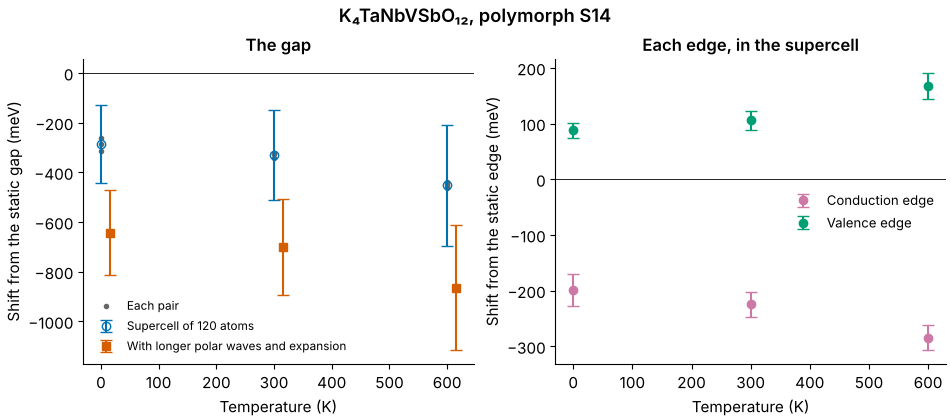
The gap's shift from its value with the atoms at rest, with its error bars (left), and each edge's shift in the main supercell, with its standard error (right). Points of one temperature are set a little apart.

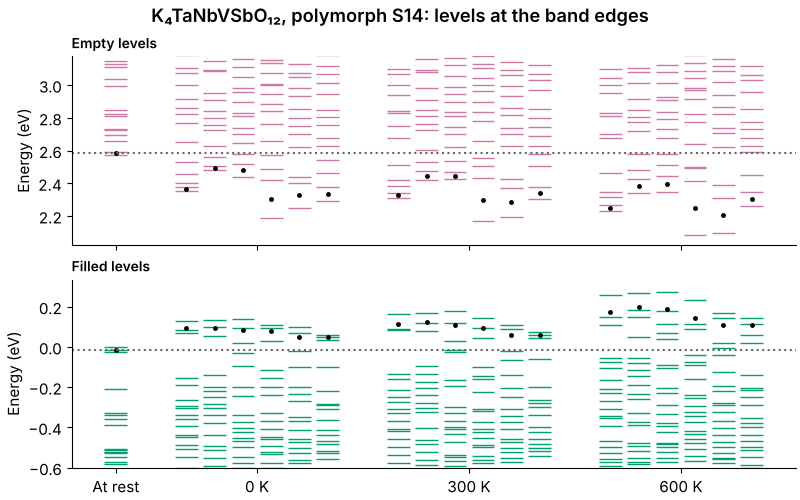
The levels at each band edge's wave vector in the main supercell, at rest and in each displaced arrangement that is used, measured from the highest filled level at rest. Black dots are the means that stand for the edges, and the dotted lines are those at rest.

### Limits

No bar covers the functional's error in the coupling, or the error of the expansion's part. Self-trapping and spin–orbit coupling are left out. Each edge is followed at one wave vector, and another may pass it.

The conduction edge lies among many close levels, so its outermost ones pick out whichever sites the displacements favour. Reversal doesn't cancel that, and it grows with the supercell. Its wider group moves by −79, −86 and −110 meV, which that edge's standard errors don't cover, and the error from the choice of levels is one-sided, towards a smaller shift.

Fröhlich's coupling constant is 3.2 for holes and 3.7 for electrons, from the masses at the very edges and summed over all polar phonons (thermally averaged masses and one effective phonon, as used for mobility, give other values). The longer polar waves are taken only to lowest order, which no bar covers.

The longer polar waves' part is for a free electron and a free hole, and would be smaller for a bound pair. Its bar is from halving and doubling the masses.

The expansion by zero-point motion is left out.

### Wall time and hardware

Phonons by finite displacements in PET-MAD, supercells of 120 and 60 atoms: 184 s of wall time on 16 virtual x86-64 CPUs (AMD EPYC), loading included
VASP, r²SCAN+rVV10, self-consistent supercell of 120 atoms: a median of 50 min of wall time each (16 to 201 over 19 runs, to the nearest minute), on 60 virtual x86-64 CPUs of shared hosts
VASP, r²SCAN+rVV10, self-consistent supercell of 60 atoms: a median of 6 min of wall time each (3 to 14 over 5 runs, to the nearest minute), on 60 virtual x86-64 CPUs of shared hosts

## Molecular dynamics of K4TaNbVSbO12, polymorph S14

Classical molecular dynamics in a learned interatomic potential, by velocity Verlet with stochastic rescaling of the velocities and of the cell, which sample the constant-temperature, constant-pressure ensemble. It asks whether the structure survives heat, where it melts, and how its atoms move. The nuclei are classical, which overstates the heat capacity and the expansion of light or stiffly bound atoms near room temperature, and understates their motion. The potential has no explicit electrons. The runs last tens of picoseconds in small boxes, so surviving them shows that nothing happens quickly, and says nothing of slow decomposition.

Polymorph S14 has several orderings. Only S39 was run, and it stands for orderings that have 100% of the weight at 300 K. No run is long enough for the orderings to come to equilibrium, so each keeps the one that it began with unless atoms are seen to move.

### The box

Relaxed again in the learned potential, the cell has 60 atoms, with a = 5.602, b = 8.904 and c = 15.546 Å, α = 90.0°, β = 90.0° and γ = 108.3°. Its volume is 12.268 Å³ per atom, 0.7% less than in r²SCAN+rVV10. This is the smallest cell with its shortest edges, and all directions below refer to it.

| Atom | Element | x | y | z |
| --- | --- | --- | --- | --- |
| 1 | O | 0.6667 | 0.3334 | 0.0041 |
| 2 | O | 0.8349 | 0.1666 | 0.1316 |
| 3 | O | 0.3316 | 0.1666 | 0.1316 |
| 4 | O | 0.9958 | 0.9916 | 0.2589 |
| 5 | O | 0.8465 | 0.1625 | 0.3765 |
| 6 | O | 0.3160 | 0.1625 | 0.3765 |
| 7 | O | 0.9983 | 0.9967 | 0.4944 |
| 8 | O | 0.5000 | 0.5010 | 0.6228 |
| 9 | O | 0.0010 | 0.5010 | 0.6228 |
| 10 | O | 0.6663 | 0.3325 | 0.7498 |
| 11 | O | 0.5007 | 0.4997 | 0.8768 |
| 12 | O | 0.9990 | 0.4997 | 0.8768 |
| 13 | O | 0.3334 | 0.6667 | 0.0036 |
| 14 | O | 0.5011 | 0.5007 | 0.1312 |
| 15 | O | 0.9996 | 0.5007 | 0.1312 |
| 16 | O | 0.6647 | 0.3294 | 0.2578 |
| 17 | O | 0.5132 | 0.4941 | 0.3768 |
| 18 | O | 0.9808 | 0.4941 | 0.3768 |
| 19 | O | 0.6642 | 0.3283 | 0.4960 |
| 20 | O | 0.1680 | 0.8336 | 0.6219 |
| 21 | O | 0.6656 | 0.8336 | 0.6219 |
| 22 | O | 0.3336 | 0.6671 | 0.7492 |
| 23 | O | 0.1669 | 0.8335 | 0.8770 |
| 24 | O | 0.6666 | 0.8335 | 0.8770 |
| 25 | O | 0.9997 | 0.9993 | 0.0047 |
| 26 | O | 0.1668 | 0.8342 | 0.1312 |
| 27 | O | 0.6674 | 0.8342 | 0.1312 |
| 28 | O | 0.3310 | 0.6620 | 0.2591 |
| 29 | O | 0.1804 | 0.8285 | 0.3775 |
| 30 | O | 0.6481 | 0.8285 | 0.3775 |
| 31 | O | 0.3289 | 0.6577 | 0.4952 |
| 32 | O | 0.8349 | 0.1670 | 0.6227 |
| 33 | O | 0.3320 | 0.1670 | 0.6227 |
| 34 | O | 0.9998 | 0.9996 | 0.7501 |
| 35 | O | 0.8327 | 0.1672 | 0.8770 |
| 36 | O | 0.3345 | 0.1672 | 0.8770 |
| 37 | K | 0.5004 | 0.0007 | 0.0040 |
| 38 | K | 0.8373 | 0.6746 | 0.2560 |
| 39 | K | 0.8381 | 0.6761 | 0.4983 |
| 40 | K | 0.8344 | 0.6687 | 0.7503 |
| 41 | K | 0.1672 | 0.3345 | 0.0043 |
| 42 | K | 0.5045 | 0.0090 | 0.2557 |
| 43 | K | 0.5046 | 0.0093 | 0.4986 |
| 44 | K | 0.4999 | 0.9998 | 0.7496 |
| 45 | K | 0.8333 | 0.6665 | 0.0037 |
| 46 | K | 0.1710 | 0.3420 | 0.2550 |
| 47 | K | 0.1705 | 0.3411 | 0.4983 |
| 48 | K | 0.1669 | 0.3339 | 0.7503 |
| 49 | V | 0.0204 | 0.0408 | 0.3758 |
| 50 | V | 0.6862 | 0.3724 | 0.3771 |
| 51 | V | 0.3534 | 0.7068 | 0.3784 |
| 52 | Nb | 0.6670 | 0.3341 | 0.1314 |
| 53 | Nb | 0.3331 | 0.6662 | 0.8771 |
| 54 | Nb | 0.0009 | 0.0019 | 0.6218 |
| 55 | Sb | 0.0005 | 0.0010 | 0.1313 |
| 56 | Sb | 0.6667 | 0.3334 | 0.8770 |
| 57 | Sb | 0.3342 | 0.6684 | 0.6226 |
| 58 | Ta | 0.6685 | 0.3371 | 0.6228 |
| 59 | Ta | 0.3347 | 0.6693 | 0.1325 |
| 60 | Ta | 0.0007 | 0.0014 | 0.8772 |

It was repeated 3×2×1 times, which gives 360 atoms and a box 15.5 Å wide at its narrowest. The time step was 2 fs, set by the lightest atom.

### Heating until it flows

Three independent runs began at 100 K and were heated at 20 K/ps at zero pressure, with the cell free to change size and shape. The first run's table has every element. Each row is a mean over 2 ps. An element's order is the projection of its 20 strongest Bragg amplitudes on those of the crystal at rest, Re Σ F(hkl) F₀(hkl)* / Σ |F₀(hkl)|². Vibration lowers it gently, and melting takes it to 0. Its move is the mean squared shift, in Å², of its atoms' mean positions since two rows before. The order counts as lost from where its mean over the atoms stays under 0.25, which sliding layers or turning groups can bring about too. The box flows from where every element's move stays over 1.5 Å².

| T (K) | Enthalpy (meV/atom) | V (Å³/atom) | O order | K order | V order | Nb order | Sb order | Ta order | Mean order | O move | K move | V move | Nb move | Sb move | Ta move |
| --- | --- | --- | --- | --- | --- | --- | --- | --- | --- | --- | --- | --- | --- | --- | --- |
| 120 | 0.0 | 12.308 | 0.99 | 0.99 | 1.00 | 1.00 | 1.00 | 1.00 | 0.99 | 0.00 | 0.00 | 0.00 | 0.00 | 0.00 | 0.00 |
| 160 | 9.6 | 12.327 | 0.98 | 0.99 | 1.00 | 1.00 | 1.00 | 1.00 | 0.99 | 0.00 | 0.00 | 0.00 | 0.00 | 0.00 | 0.00 |
| 200 | 20.4 | 12.342 | 0.98 | 0.98 | 1.00 | 1.00 | 1.00 | 1.00 | 0.98 | 0.00 | 0.00 | 0.00 | 0.00 | 0.00 | 0.00 |
| 240 | 28.2 | 12.344 | 0.98 | 0.98 | 1.00 | 1.00 | 1.00 | 1.00 | 0.98 | 0.00 | 0.00 | 0.00 | 0.00 | 0.00 | 0.00 |
| 280 | 40.5 | 12.365 | 0.97 | 0.98 | 0.99 | 0.99 | 1.00 | 0.99 | 0.98 | 0.00 | 0.00 | 0.00 | 0.00 | 0.00 | 0.00 |
| 320 | 48.0 | 12.410 | 0.97 | 0.98 | 0.99 | 1.00 | 1.00 | 1.00 | 0.98 | 0.00 | 0.00 | 0.00 | 0.00 | 0.00 | 0.00 |
| 360 | 64.1 | 12.420 | 0.96 | 0.97 | 0.99 | 1.00 | 1.00 | 1.00 | 0.97 | 0.00 | 0.00 | 0.00 | 0.00 | 0.00 | 0.00 |
| 400 | 71.7 | 12.410 | 0.96 | 0.97 | 0.99 | 0.99 | 1.00 | 0.99 | 0.97 | 0.00 | 0.00 | 0.00 | 0.00 | 0.00 | 0.00 |
| 440 | 78.6 | 12.432 | 0.96 | 0.97 | 0.99 | 0.99 | 0.99 | 0.99 | 0.97 | 0.00 | 0.00 | 0.00 | 0.00 | 0.00 | 0.00 |
| 480 | 91.8 | 12.475 | 0.95 | 0.96 | 0.99 | 0.99 | 0.99 | 0.99 | 0.96 | 0.00 | 0.00 | 0.00 | 0.00 | 0.00 | 0.00 |
| 520 | 104.2 | 12.450 | 0.95 | 0.96 | 0.99 | 0.99 | 0.99 | 0.99 | 0.96 | 0.00 | 0.00 | 0.00 | 0.00 | 0.00 | 0.00 |
| 560 | 110.9 | 12.483 | 0.94 | 0.96 | 0.99 | 0.99 | 0.99 | 0.99 | 0.96 | 0.00 | 0.00 | 0.00 | 0.00 | 0.00 | 0.00 |
| 600 | 129.6 | 12.508 | 0.93 | 0.95 | 0.99 | 0.99 | 0.99 | 0.99 | 0.95 | 0.00 | 0.00 | 0.00 | 0.00 | 0.00 | 0.00 |
| 640 | 135.1 | 12.530 | 0.94 | 0.96 | 0.99 | 0.99 | 0.99 | 0.99 | 0.95 | 0.00 | 0.00 | 0.00 | 0.00 | 0.00 | 0.00 |
| 680 | 147.3 | 12.538 | 0.93 | 0.95 | 0.99 | 0.99 | 0.99 | 0.99 | 0.95 | 0.00 | 0.00 | 0.00 | 0.00 | 0.00 | 0.00 |
| 720 | 158.4 | 12.556 | 0.92 | 0.95 | 0.98 | 0.99 | 0.99 | 0.99 | 0.94 | 0.00 | 0.00 | 0.00 | 0.00 | 0.00 | 0.00 |
| 760 | 167.6 | 12.596 | 0.92 | 0.95 | 0.99 | 0.99 | 0.99 | 0.99 | 0.94 | 0.00 | 0.00 | 0.00 | 0.00 | 0.00 | 0.00 |
| 800 | 178.9 | 12.592 | 0.91 | 0.94 | 0.98 | 0.99 | 0.99 | 0.99 | 0.93 | 0.00 | 0.00 | 0.00 | 0.00 | 0.00 | 0.00 |
| 840 | 186.1 | 12.575 | 0.91 | 0.94 | 0.98 | 0.99 | 0.99 | 0.99 | 0.93 | 0.00 | 0.00 | 0.00 | 0.00 | 0.00 | 0.00 |
| 880 | 196.9 | 12.599 | 0.91 | 0.94 | 0.98 | 0.98 | 0.99 | 0.99 | 0.93 | 0.00 | 0.00 | 0.00 | 0.00 | 0.00 | 0.00 |
| 920 | 220.0 | 12.652 | 0.89 | 0.93 | 0.98 | 0.98 | 0.99 | 0.99 | 0.92 | 0.00 | 0.00 | 0.00 | 0.00 | 0.00 | 0.00 |
| 960 | 219.8 | 12.670 | 0.89 | 0.94 | 0.98 | 0.98 | 0.99 | 0.98 | 0.92 | 0.00 | 0.00 | 0.00 | 0.00 | 0.00 | 0.00 |
| 1000 | 231.6 | 12.671 | 0.89 | 0.93 | 0.98 | 0.98 | 0.99 | 0.99 | 0.92 | 0.00 | 0.00 | 0.00 | 0.00 | 0.00 | 0.00 |
| 1040 | 248.5 | 12.755 | 0.89 | 0.92 | 0.98 | 0.98 | 0.99 | 0.98 | 0.91 | 0.00 | 0.00 | 0.00 | 0.00 | 0.00 | 0.00 |
| 1080 | 256.2 | 12.727 | 0.88 | 0.92 | 0.98 | 0.98 | 0.99 | 0.99 | 0.91 | 0.00 | 0.00 | 0.00 | 0.00 | 0.00 | 0.00 |
| 1120 | 270.8 | 12.728 | 0.88 | 0.92 | 0.98 | 0.98 | 0.99 | 0.98 | 0.91 | 0.00 | 0.00 | 0.00 | 0.00 | 0.00 | 0.00 |
| 1160 | 278.7 | 12.745 | 0.88 | 0.92 | 0.98 | 0.98 | 0.98 | 0.98 | 0.90 | 0.00 | 0.00 | 0.00 | 0.00 | 0.00 | 0.00 |
| 1200 | 284.3 | 12.769 | 0.87 | 0.91 | 0.98 | 0.98 | 0.98 | 0.98 | 0.90 | 0.00 | 0.00 | 0.00 | 0.00 | 0.00 | 0.00 |
| 1240 | 288.0 | 12.775 | 0.87 | 0.92 | 0.98 | 0.98 | 0.99 | 0.98 | 0.90 | 0.00 | 0.00 | 0.00 | 0.00 | 0.00 | 0.00 |
| 1280 | 310.7 | 12.863 | 0.86 | 0.91 | 0.97 | 0.97 | 0.98 | 0.98 | 0.89 | 0.00 | 0.00 | 0.00 | 0.00 | 0.00 | 0.00 |
| 1320 | 314.3 | 12.813 | 0.86 | 0.90 | 0.97 | 0.98 | 0.98 | 0.98 | 0.89 | 0.00 | 0.00 | 0.00 | 0.00 | 0.00 | 0.00 |
| 1360 | 331.0 | 12.830 | 0.85 | 0.90 | 0.97 | 0.97 | 0.98 | 0.98 | 0.89 | 0.00 | 0.00 | 0.00 | 0.00 | 0.00 | 0.00 |
| 1400 | 334.3 | 12.856 | 0.85 | 0.90 | 0.97 | 0.98 | 0.98 | 0.98 | 0.88 | 0.00 | 0.00 | 0.00 | 0.00 | 0.00 | 0.00 |
| 1440 | 349.7 | 12.919 | 0.85 | 0.89 | 0.97 | 0.97 | 0.98 | 0.97 | 0.88 | 0.00 | 0.00 | 0.00 | 0.00 | 0.00 | 0.00 |
| 1480 | 362.2 | 12.918 | 0.84 | 0.89 | 0.97 | 0.97 | 0.98 | 0.97 | 0.88 | 0.00 | 0.00 | 0.00 | 0.00 | 0.00 | 0.00 |
| 1520 | 378.0 | 12.979 | 0.83 | 0.89 | 0.97 | 0.97 | 0.98 | 0.98 | 0.87 | 0.00 | 0.00 | 0.00 | 0.00 | 0.00 | 0.00 |
| 1560 | 385.8 | 13.005 | 0.82 | 0.89 | 0.96 | 0.97 | 0.98 | 0.97 | 0.86 | 0.00 | 0.00 | 0.00 | 0.00 | 0.00 | 0.00 |
| 1600 | 404.8 | 13.012 | 0.82 | 0.88 | 0.97 | 0.97 | 0.98 | 0.97 | 0.86 | 0.00 | 0.00 | 0.00 | 0.00 | 0.00 | 0.00 |
| 1640 | 402.2 | 12.977 | 0.82 | 0.88 | 0.96 | 0.97 | 0.98 | 0.97 | 0.86 | 0.00 | 0.00 | 0.00 | 0.00 | 0.00 | 0.00 |
| 1680 | 398.2 | 13.053 | 0.82 | 0.88 | 0.96 | 0.97 | 0.98 | 0.97 | 0.86 | 0.00 | 0.00 | 0.00 | 0.00 | 0.00 | 0.00 |
| 1720 | 421.5 | 13.070 | 0.81 | 0.87 | 0.97 | 0.97 | 0.97 | 0.97 | 0.86 | 0.00 | 0.00 | 0.00 | 0.00 | 0.00 | 0.00 |
| 1760 | 438.1 | 13.079 | 0.81 | 0.86 | 0.96 | 0.96 | 0.97 | 0.97 | 0.85 | 0.00 | 0.00 | 0.00 | 0.00 | 0.00 | 0.00 |
| 1800 | 459.4 | 13.177 | 0.79 | 0.87 | 0.96 | 0.97 | 0.97 | 0.97 | 0.84 | 0.00 | 0.00 | 0.00 | 0.00 | 0.00 | 0.00 |
| 1840 | 467.5 | 13.194 | 0.79 | 0.86 | 0.95 | 0.96 | 0.97 | 0.96 | 0.84 | 0.00 | 0.00 | 0.01 | 0.00 | 0.00 | 0.00 |
| 1880 | 474.0 | 13.235 | 0.79 | 0.86 | 0.95 | 0.96 | 0.97 | 0.96 | 0.84 | 0.00 | 0.00 | 0.01 | 0.00 | 0.00 | 0.00 |
| 1920 | 495.5 | 13.185 | 0.78 | 0.85 | 0.95 | 0.96 | 0.97 | 0.96 | 0.83 | 0.00 | 0.00 | 0.00 | 0.00 | 0.00 | 0.00 |
| 1960 | 508.3 | 13.255 | 0.78 | 0.85 | 0.94 | 0.96 | 0.97 | 0.96 | 0.83 | 0.00 | 0.00 | 0.00 | 0.00 | 0.00 | 0.00 |
| 2000 | 537.5 | 13.459 | 0.74 | 0.84 | 0.93 | 0.95 | 0.96 | 0.95 | 0.80 | 0.01 | 0.00 | 0.02 | 0.01 | 0.00 | 0.01 |
| 2040 | 566.6 | 14.088 | 0.64 | 0.80 | 0.81 | 0.92 | 0.94 | 0.94 | 0.72 | 0.11 | 0.02 | 0.23 | 0.05 | 0.04 | 0.03 |
| 2080 | 579.9 | 14.828 | 0.51 | 0.72 | 0.67 | 0.89 | 0.89 | 0.90 | 0.62 | 0.40 | 0.08 | 0.68 | 0.08 | 0.14 | 0.06 |
| 2120 | 595.3 | 15.266 | 0.45 | 0.66 | 0.59 | 0.83 | 0.86 | 0.86 | 0.56 | 0.56 | 0.11 | 0.88 | 0.09 | 0.17 | 0.10 |
| 2160 | 620.2 | 15.933 | 0.35 | 0.60 | 0.51 | 0.79 | 0.82 | 0.79 | 0.48 | 0.91 | 0.14 | 0.90 | 0.13 | 0.11 | 0.15 |
| 2200 | 657.8 | 16.637 | 0.29 | 0.54 | 0.46 | 0.79 | 0.76 | 0.74 | 0.42 | 1.37 | 0.24 | 1.02 | 0.09 | 0.13 | 0.16 |
| 2240 | 719.3 | 18.238 | 0.16 | 0.35 | 0.30 | 0.66 | 0.61 | 0.64 | 0.28 | 2.35 | 2.06 | 3.00 | 0.30 | 0.57 | 0.39 |
| 2280 | 756.0 | 20.071 | 0.05 | 0.11 | 0.22 | 0.32 | 0.32 | 0.39 | 0.11 | 4.94 | 10.23 | 3.44 | 2.66 | 2.83 | 2.25 |
| 2320 | 776.6 | 21.147 | 0.00 | 0.01 | 0.07 | 0.01 | 0.07 | 0.11 | 0.02 | 11.62 | 25.64 | 10.37 | 6.80 | 9.41 | 5.75 |
| 2360 | 802.0 | 22.008 | -0.01 | 0.01 | 0.10 | 0.05 | 0.06 | 0.07 | 0.01 | 13.09 | 31.18 | 12.27 | 6.68 | 8.02 | 7.93 |
| 2400 | 838.2 | 23.431 | 0.00 | 0.00 | 0.09 | 0.02 | 0.07 | 0.02 | 0.01 | 12.63 | 37.34 | 11.09 | 8.66 | 9.67 | 6.50 |
| 2440 | 855.5 | 23.793 | 0.00 | 0.01 | 0.11 | 0.02 | -0.02 | 0.04 | 0.01 | 12.50 | 35.44 | 8.18 | 10.44 | 9.44 | 5.58 |
| 2480 | 892.3 | 24.029 | 0.00 | 0.01 | 0.10 | -0.03 | 0.00 | -0.01 | 0.00 | 13.87 | 35.77 | 7.01 | 9.03 | 10.95 | 11.63 |

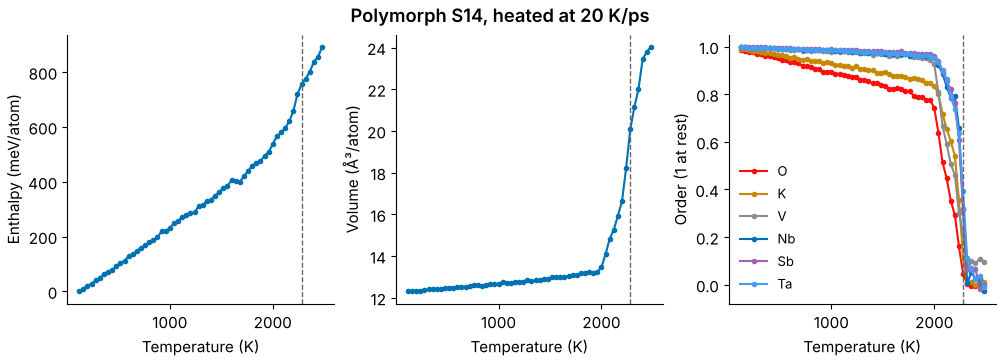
The enthalpy (from the first point), volume and each element's order as polymorph S14 is heated at 20 K/ps in the learned potential. The dashed line, at 2280 K, is where the order's mean over the atoms falls under 0.25 for good.

Heated at 20 K/ps, the crystal lost its order at about 2280 K and flowed from there. A perfect crystal with no surface superheats at this rate, so it would melt below where it flowed.

Another run, with the order's mean over the atoms, and the least move among the elements:

| T (K) | Enthalpy (meV/atom) | V (Å³/atom) | Mean order | Move |
| --- | --- | --- | --- | --- |
| 120 | 0.0 | 12.318 | 0.99 | 0.00 |
| 160 | 10.5 | 12.335 | 0.99 | 0.00 |
| 200 | 20.1 | 12.347 | 0.98 | 0.00 |
| 240 | 29.9 | 12.350 | 0.98 | 0.00 |
| 280 | 40.4 | 12.367 | 0.98 | 0.00 |
| 320 | 52.8 | 12.399 | 0.97 | 0.00 |
| 360 | 62.1 | 12.391 | 0.97 | 0.00 |
| 400 | 73.5 | 12.437 | 0.97 | 0.00 |
| 440 | 81.9 | 12.440 | 0.96 | 0.00 |
| 480 | 91.6 | 12.429 | 0.96 | 0.00 |
| 520 | 102.8 | 12.473 | 0.96 | 0.00 |
| 560 | 119.0 | 12.494 | 0.95 | 0.00 |
| 600 | 122.8 | 12.515 | 0.95 | 0.00 |
| 640 | 131.9 | 12.510 | 0.95 | 0.00 |
| 680 | 147.3 | 12.553 | 0.94 | 0.00 |
| 720 | 160.9 | 12.551 | 0.94 | 0.00 |
| 760 | 170.7 | 12.556 | 0.94 | 0.00 |
| 800 | 179.1 | 12.596 | 0.94 | 0.00 |
| 840 | 179.8 | 12.564 | 0.93 | 0.00 |
| 880 | 198.3 | 12.599 | 0.93 | 0.00 |
| 920 | 213.9 | 12.624 | 0.92 | 0.00 |
| 960 | 224.7 | 12.714 | 0.92 | 0.00 |
| 1000 | 229.7 | 12.678 | 0.92 | 0.00 |
| 1040 | 253.4 | 12.752 | 0.91 | 0.00 |
| 1080 | 247.3 | 12.702 | 0.91 | 0.00 |
| 1120 | 255.5 | 12.733 | 0.91 | 0.00 |
| 1160 | 269.8 | 12.696 | 0.91 | 0.00 |
| 1200 | 280.9 | 12.807 | 0.90 | 0.00 |
| 1240 | 303.2 | 12.785 | 0.89 | 0.00 |
| 1280 | 310.3 | 12.810 | 0.89 | 0.00 |
| 1320 | 322.9 | 12.842 | 0.89 | 0.00 |
| 1360 | 334.6 | 12.846 | 0.88 | 0.00 |
| 1400 | 341.2 | 12.890 | 0.88 | 0.00 |
| 1440 | 353.9 | 12.888 | 0.88 | 0.00 |
| 1480 | 357.1 | 12.884 | 0.88 | 0.00 |
| 1520 | 369.5 | 12.933 | 0.87 | 0.00 |
| 1560 | 380.7 | 12.920 | 0.87 | 0.00 |
| 1600 | 389.3 | 12.981 | 0.87 | 0.00 |
| 1640 | 419.6 | 13.022 | 0.86 | 0.00 |
| 1680 | 414.6 | 12.995 | 0.86 | 0.00 |
| 1720 | 421.1 | 13.087 | 0.86 | 0.00 |
| 1760 | 442.3 | 13.097 | 0.85 | 0.00 |
| 1800 | 452.1 | 13.218 | 0.84 | 0.00 |
| 1840 | 470.9 | 13.207 | 0.84 | 0.00 |
| 1880 | 492.4 | 13.199 | 0.83 | 0.00 |
| 1920 | 507.9 | 13.331 | 0.82 | 0.00 |
| 1960 | 503.0 | 13.229 | 0.82 | 0.00 |
| 2000 | 502.4 | 13.327 | 0.82 | 0.00 |
| 2040 | 552.5 | 14.238 | 0.70 | 0.04 |
| 2080 | 571.9 | 14.853 | 0.60 | 0.10 |
| 2120 | 611.6 | 15.431 | 0.53 | 0.09 |
| 2160 | 635.3 | 16.195 | 0.43 | 0.14 |
| 2200 | 702.6 | 17.833 | 0.30 | 0.42 |
| 2240 | 750.7 | 20.598 | 0.11 | 2.67 |
| 2280 | 800.9 | 22.661 | 0.02 | 6.93 |
| 2320 | 798.0 | 23.468 | 0.01 | 7.31 |
| 2360 | 830.5 | 24.683 | 0.00 | 7.73 |

Another run, with the order's mean over the atoms, and the least move among the elements:

| T (K) | Enthalpy (meV/atom) | V (Å³/atom) | Mean order | Move |
| --- | --- | --- | --- | --- |
| 120 | 0.0 | 12.314 | 0.99 | 0.00 |
| 160 | 10.3 | 12.332 | 0.99 | 0.00 |
| 200 | 20.5 | 12.341 | 0.98 | 0.00 |
| 240 | 30.3 | 12.364 | 0.98 | 0.00 |
| 280 | 41.2 | 12.392 | 0.98 | 0.00 |
| 320 | 54.2 | 12.388 | 0.97 | 0.00 |
| 360 | 61.6 | 12.402 | 0.97 | 0.00 |
| 400 | 72.9 | 12.431 | 0.97 | 0.00 |
| 440 | 82.8 | 12.435 | 0.96 | 0.00 |
| 480 | 91.4 | 12.464 | 0.96 | 0.00 |
| 520 | 106.9 | 12.481 | 0.96 | 0.00 |
| 560 | 111.4 | 12.472 | 0.96 | 0.00 |
| 600 | 127.6 | 12.495 | 0.95 | 0.00 |
| 640 | 134.9 | 12.513 | 0.95 | 0.00 |
| 680 | 155.1 | 12.553 | 0.95 | 0.00 |
| 720 | 159.8 | 12.563 | 0.94 | 0.00 |
| 760 | 167.9 | 12.563 | 0.94 | 0.00 |
| 800 | 179.7 | 12.576 | 0.93 | 0.00 |
| 840 | 189.6 | 12.616 | 0.93 | 0.00 |
| 880 | 193.0 | 12.609 | 0.93 | 0.00 |
| 920 | 211.2 | 12.652 | 0.93 | 0.00 |
| 960 | 221.4 | 12.656 | 0.92 | 0.00 |
| 1000 | 227.4 | 12.671 | 0.92 | 0.00 |
| 1040 | 252.0 | 12.719 | 0.91 | 0.00 |
| 1080 | 251.7 | 12.726 | 0.91 | 0.00 |
| 1120 | 264.3 | 12.720 | 0.91 | 0.00 |
| 1160 | 276.0 | 12.739 | 0.90 | 0.00 |
| 1200 | 289.3 | 12.778 | 0.90 | 0.00 |
| 1240 | 302.0 | 12.813 | 0.90 | 0.00 |
| 1280 | 311.6 | 12.802 | 0.90 | 0.00 |
| 1320 | 321.4 | 12.841 | 0.89 | 0.00 |
| 1360 | 315.2 | 12.818 | 0.89 | 0.00 |
| 1400 | 335.2 | 12.847 | 0.88 | 0.00 |
| 1440 | 351.8 | 12.859 | 0.89 | 0.00 |
| 1480 | 359.4 | 12.908 | 0.88 | 0.00 |
| 1520 | 370.1 | 12.934 | 0.88 | 0.00 |
| 1560 | 397.5 | 13.016 | 0.86 | 0.00 |
| 1600 | 389.2 | 12.978 | 0.86 | 0.00 |
| 1640 | 415.9 | 13.010 | 0.86 | 0.00 |
| 1680 | 438.1 | 13.144 | 0.84 | 0.00 |
| 1720 | 430.7 | 13.065 | 0.85 | 0.00 |
| 1760 | 446.0 | 13.142 | 0.85 | 0.00 |
| 1800 | 457.3 | 13.205 | 0.83 | 0.00 |
| 1840 | 474.0 | 13.198 | 0.83 | 0.00 |
| 1880 | 488.6 | 13.178 | 0.83 | 0.00 |
| 1920 | 489.4 | 13.159 | 0.83 | 0.00 |
| 1960 | 505.5 | 13.330 | 0.82 | 0.00 |
| 2000 | 510.3 | 13.326 | 0.82 | 0.00 |
| 2040 | 545.8 | 13.471 | 0.80 | 0.00 |
| 2080 | 550.5 | 13.374 | 0.80 | 0.00 |
| 2120 | 566.6 | 13.675 | 0.76 | 0.01 |
| 2160 | 581.3 | 14.813 | 0.60 | 0.11 |
| 2200 | 652.0 | 16.058 | 0.47 | 0.22 |
| 2240 | 700.7 | 18.850 | 0.18 | 1.44 |
| 2280 | 760.3 | 20.994 | 0.04 | 3.65 |
| 2320 | 786.6 | 21.012 | 0.01 | 5.18 |
| 2360 | 808.2 | 22.098 | 0.01 | 5.48 |
| 2400 | 815.6 | 22.544 | 0.03 | 6.69 |
| 2440 | 836.3 | 23.346 | 0.01 | 7.16 |
| 2480 | 861.1 | 24.064 | 0.01 | 7.66 |

Read in the same way, the runs give:

| Run | Order lost (K) | Flows (K) |
| --- | --- | --- |
| 1 | 2280 | 2280 |
| 2 | 2240 | 2240 |
| 3 | 2240 | 2280 |

Over 3 independent heating runs the order was lost at 2253 ± 20 K. That error is the runs' scatter, and leaves out the potential's own. It is the standard error of the mean, or half the step between rows if that is larger.

### The crystal beside its own melt

A second copy of the box was melted, and cooled to 1640 K. That melt and the crystal were each followed there for 8 ps at zero pressure. The enthalpy is from the crystal at rest. Errors are from five blocks, and are doubled, since blocks so short are correlated.

|  | Enthalpy (meV/atom) | V (Å³/atom) |
| --- | --- | --- |
| Crystal | 439.1 ± 15.8 | 13.041 ± 0.050 |
| Melt | 630.2 ± 10.5 | 21.273 ± 0.125 |

So the difference in enthalpy at that temperature is 630.2 − 439.1 = 191 ± 19 meV per atom, and the volume changes by 21.273/13.041 − 1 = 63%. A melt that is thick at that temperature may not have had time to settle, which those errors leave out. So large a change suggests that the melt holds a gas, and the difference in enthalpy serves below only as a unit.

A surface takes away the barrier to melting, so such a melt was stacked on a slab of the crystal 32.4 Å thick, cut across the a axis where that leaves the least dipole. That gave 1080 atoms, 59.5 Å long, with two interfaces of 288 Å². Copies settled for 4 ps at each temperature and then ran for 40 ps at zero pressure. Melting takes up heat and freezing gives it out, so the enthalpy shows which side grows. The table has it in meV per atom, from the mean of each run's first three values.

| Time (ps) | 1300 K | 1460 K | 1620 K | 1790 K | 1950 K | 2110 K |
| --- | --- | --- | --- | --- | --- | --- |
| 1 | 4.0 | 5.4 | -11.8 | -8.7 | -6.4 | -13.2 |
| 3 | -0.8 | 1.6 | 2.2 | -2.2 | -4.3 | -2.0 |
| 5 | -3.2 | -7.0 | 9.7 | 10.9 | 10.6 | 15.2 |
| 7 | -2.7 | 7.7 | 5.0 | 28.4 | 16.6 | 27.2 |
| 9 | -0.5 | 5.7 | 4.8 | 48.0 | 23.7 | 37.9 |
| 11 | -2.3 | 4.4 | 5.0 | 57.7 | 22.1 | 24.2 |
| 13 | -3.4 | 4.8 | 4.0 | 55.6 | 35.6 | 46.4 |
| 15 | -4.4 | -3.5 | 9.0 | 57.0 | 31.9 | 52.4 |
| 17 | 4.8 | -4.3 | 11.6 | 58.8 | 48.9 | 46.1 |
| 19 | -4.4 | -2.7 | 12.8 | 54.3 | 40.3 | 50.2 |
| 21 | 1.0 | -3.6 | 19.0 | 54.6 | 48.6 | 38.7 |
| 23 | 1.4 | -6.8 | 9.2 | 51.2 | 51.7 | 41.5 |
| 25 | -0.7 | -2.5 | 1.6 | 63.4 | 43.7 | 51.2 |
| 27 | 3.6 | 0.8 | -3.9 | 57.9 | 53.2 | 51.8 |
| 29 | 1.4 | -1.0 | 6.3 | 55.7 | 44.1 | 38.8 |
| 31 | 0.0 | 3.7 | 14.9 | 53.3 | 51.8 | 47.1 |
| 33 | -4.6 | -4.6 | 18.0 | 58.4 | 46.9 | 59.2 |
| 35 | -5.7 | -2.1 | 19.5 | 52.8 | 42.5 | 41.9 |
| 37 | -5.6 | -8.4 | 19.5 | 52.7 | 30.8 | 54.8 |
| 39 | -1.3 | -6.6 | 23.0 | 53.2 | 47.7 | 46.6 |

The mean of the last three values, over the melt's excess enthalpy of 191 meV per atom, is the run's rise. It misses what melted sooner, so it can be small in a hot run whose slab has gone. Its error is from the scatter between successive values, taken 1.6 times since they are correlated. The table also gives the share of each element's atoms in the slab that ended within 1.5 Å of where they began, and the share of the melt's atoms within 0.7 Å of the crystal's lattice, carried on beyond its faces, at the start and at the end. A run melts if its rise is over 6% and over twice its error. If instead no element kept 30% of its places, its slab counts as gone, by melting while it settled, provided that a colder run melted. Otherwise it has only left its places, as sliding would do too. It grows if half the melt ends on the lattice, or if the enthalpy fell by 6% and the share on the lattice rose by 10 points, since a cold melt also gives out heat by relaxing.

| T (K) | Rise (%) | O kept (%) | K kept (%) | V kept (%) | Nb kept (%) | Sb kept (%) | Ta kept (%) | Melt on the lattice (%) | Verdict |
| --- | --- | --- | --- | --- | --- | --- | --- | --- | --- |
| 1300 | -2 ± 2 | 89 | 92 | 92 | 97 | 97 | 100 | 4 to 8 | steady |
| 1460 | -3 ± 3 | 87 | 94 | 92 | 100 | 97 | 100 | 6 to 9 | steady |
| 1620 | 11 ± 3 | 36 | 40 | 22 | 42 | 50 | 47 | 6 to 3 | melts |
| 1790 | 28 ± 4 | 1 | 1 | 0 | 0 | 3 | 0 | 4 to 4 | melts |
| 1950 | 21 ± 4 | 0 | 0 | 0 | 3 | 3 | 3 | 5 to 3 | melts |
| 2110 | 25 ± 5 | 0 | 0 | 0 | 0 | 0 | 0 | 2 to 2 | melts |

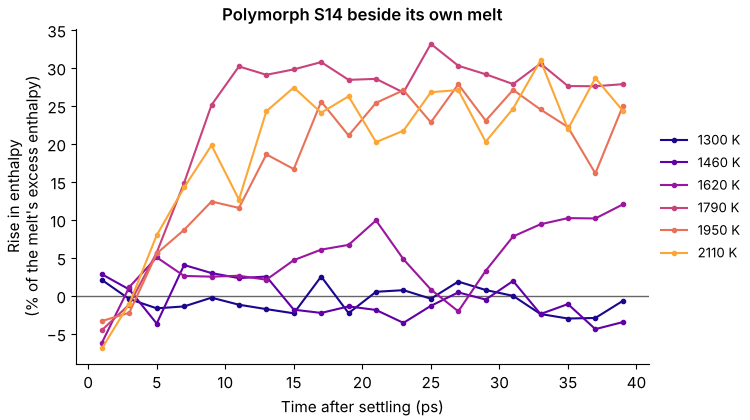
The enthalpy of a box of polymorph S14 and its melt against time, at 6 temperatures, from each run's start and as a share of the melt's excess enthalpy. A rising line is melting, and a falling one is growth or a relaxing melt. A level line is a slab that neither melts nor grows, or one that has already gone.

Beside its own melt it melted from 1620 K, and at 1460 K did not clearly melt in 40 ps. It was never seen to grow, so the melting point may be well below 1620 K, and below runs in which the slab stood. A complex crystal grows far more slowly than it melts, and a slab this thin can melt a little below the bulk. This is melting to a liquid of the same composition, and a real sample may first split into other compounds, which takes longer than any of these runs.

### Runs at fixed temperatures

Independent runs began from the crystal at rest. Each settled for 10 ps and was measured for 20 ps at zero pressure, and then ran for 20 ps in its mean cell with a weak thermostat, so that the vibrations are undisturbed. The temperatures were chosen from the runs above. The enthalpy is measured from the crystal at rest, and errors are from five blocks.

| T set (K) | T found (K) | Enthalpy (meV/atom) | V (Å³/atom) | a (Å) | b (Å) | c (Å) | α (°) | β (°) | γ (°) |
| --- | --- | --- | --- | --- | --- | --- | --- | --- | --- |
| 300 | 299 | 77.5 ± 0.2 | 12.387 ± 0.002 | 5.623 ± 0.001 | 8.928 ± 0.002 | 15.597 ± 0.003 | 89.99 ± 0.04 | 89.98 ± 0.04 | 108.33 ± 0.03 |
| 600 | 595 | 155.2 ± 1.6 | 12.497 ± 0.002 | 5.637 ± 0.002 | 8.956 ± 0.004 | 15.648 ± 0.006 | 90.01 ± 0.05 | 90.04 ± 0.03 | 108.34 ± 0.04 |
| 900 | 899 | 236.0 ± 1.8 | 12.634 ± 0.005 | 5.661 ± 0.003 | 8.983 ± 0.005 | 15.706 ± 0.007 | 90.08 ± 0.05 | 89.98 ± 0.06 | 108.32 ± 0.06 |
| 1200 | 1194 | 315.8 ± 2.7 | 12.774 ± 0.007 | 5.681 ± 0.001 | 9.022 ± 0.005 | 15.756 ± 0.010 | 89.97 ± 0.08 | 89.99 ± 0.02 | 108.33 ± 0.11 |
| 1500 | 1505 | 404.6 ± 3.1 | 12.959 ± 0.019 | 5.713 ± 0.006 | 9.045 ± 0.013 | 15.867 ± 0.020 | 90.03 ± 0.07 | 89.96 ± 0.09 | 108.50 ± 0.03 |

A run that is still changing shows a drift. These are successive tenths of each measured stretch, as the enthalpy in meV per atom and V in Å³ per atom.

| Tenth | 300 K | 600 K | 900 K | 1200 K | 1500 K |
| --- | --- | --- | --- | --- | --- |
| 1 | 77.3, 12.374 | 154.3, 12.496 | 231.6, 12.615 | 318.0, 12.790 | 407.9, 12.983 |
| 2 | 76.3, 12.397 | 156.1, 12.499 | 239.0, 12.639 | 311.0, 12.758 | 417.5, 12.992 |
| 3 | 76.0, 12.394 | 157.3, 12.511 | 239.4, 12.659 | 321.1, 12.771 | 405.5, 13.019 |
| 4 | 79.1, 12.387 | 155.4, 12.491 | 237.5, 12.629 | 325.8, 12.784 | 417.4, 13.012 |
| 5 | 78.9, 12.379 | 157.5, 12.491 | 236.1, 12.627 | 323.9, 12.788 | 400.2, 12.961 |
| 6 | 77.1, 12.388 | 149.7, 12.506 | 223.2, 12.613 | 308.8, 12.752 | 399.3, 12.938 |
| 7 | 77.7, 12.397 | 148.0, 12.507 | 233.5, 12.619 | 314.9, 12.774 | 398.8, 12.935 |
| 8 | 78.5, 12.389 | 152.7, 12.476 | 240.4, 12.653 | 321.4, 12.822 | 401.9, 12.929 |
| 9 | 78.7, 12.371 | 161.3, 12.525 | 243.7, 12.658 | 309.9, 12.784 | 397.1, 12.915 |
| 10 | 75.8, 12.396 | 159.3, 12.470 | 235.9, 12.632 | 303.7, 12.721 | 400.2, 12.905 |

Straight lines were put through the runs at 300, 600, 900, 1200 and 1500 K. They take the two coldest runs, and further ones for as long as the framework stands, no element diffuses and the relaxed frame stays within 3 meV per atom of the coldest's (below). A line's slope is Σ (T − T̄) y / Σ (T − T̄)², where T is the temperature found and Σ (T − T̄)² = 906675 K². With y = ln V, the volume's expansion is 33.802/906675 = 37 ± 2 × 10⁻⁶/K. The same for a, b and c gives 13 ± 1, 11 ± 1 and 14 ± 1 × 10⁻⁶/K. With y the enthalpy in meV, the heat capacity is 245367/906675 = 0.2706 meV/K per atom, or 3.14 ± 0.03 k. The errors are from the blocks' errors, or from the points' scatter about the line where that is larger. These are means over that range with classical nuclei, and a classical harmonic crystal has exactly 3 k.

### Whether it survives

The last frame of each run was relaxed at 0 K, cell and all. A crystal that only vibrated returns to its starting energy, one that gathered defects ends above it, and an end below it is a lower structure or distortion that this box can hold. The framework counts as standing if the order's mean over the atoms is over 0.2 and some element's is over 0.3.

| T (K) | O order | K order | V order | Nb order | Sb order | Ta order | Mean order | Relaxed energy (meV/atom) | Relaxed V (Å³/atom) | Atoms off their sites |
| --- | --- | --- | --- | --- | --- | --- | --- | --- | --- | --- |
| 300 | 0.97 | 0.98 | 0.99 | 0.99 | 1.00 | 0.99 | 0.97 | 0.0 | 12.268 | 0 |
| 600 | 0.93 | 0.96 | 0.99 | 0.99 | 0.99 | 0.99 | 0.95 | 0.0 | 12.268 | 0 |
| 900 | 0.91 | 0.94 | 0.98 | 0.99 | 0.99 | 0.99 | 0.93 | 0.0 | 12.269 | 0 |
| 1200 | 0.87 | 0.92 | 0.98 | 0.98 | 0.98 | 0.98 | 0.90 | 0.0 | 12.269 | 0 |
| 1500 | 0.84 | 0.89 | 0.87 | 0.97 | 0.98 | 0.97 | 0.87 | -0.1 | 12.271 | 0 |

The framework stood for 50 ps at 300, 600, 900, 1200 and 1500 K. Relaxed at 0 K, the last frame from 300, 600, 900, 1200 and 1500 K returned to the starting structure. No element's own diffusion was resolved while the framework stood.

### Thermal motion

The atoms' paths were followed over the last 40 ps of each run.

The mean squared displacement of O, in Å²:

| Time (ps) | 300 K | 600 K | 900 K | 1200 K | 1500 K |
| --- | --- | --- | --- | --- | --- |
| 0.05 | 0.039 | 0.079 | 0.117 | 0.158 | 0.204 |
| 0.10 | 0.035 | 0.071 | 0.106 | 0.144 | 0.190 |
| 0.15 | 0.029 | 0.060 | 0.094 | 0.130 | 0.179 |
| 0.25 | 0.031 | 0.063 | 0.094 | 0.129 | 0.178 |
| 0.45 | 0.028 | 0.059 | 0.090 | 0.124 | 0.168 |
| 0.75 | 0.029 | 0.060 | 0.092 | 0.127 | 0.176 |
| 1.35 | 0.030 | 0.060 | 0.091 | 0.125 | 0.172 |
| 2.30 | 0.030 | 0.061 | 0.092 | 0.129 | 0.174 |
| 4.00 | 0.031 | 0.062 | 0.091 | 0.128 | 0.178 |
| 6.00 | 0.030 | 0.061 | 0.093 | 0.129 | 0.177 |
| 8.00 | 0.031 | 0.060 | 0.093 | 0.127 | 0.176 |
| 10.00 | 0.030 | 0.061 | 0.094 | 0.126 | 0.180 |
| 12.00 | 0.030 | 0.061 | 0.092 | 0.127 | 0.177 |
| 14.00 | 0.030 | 0.062 | 0.092 | 0.126 | 0.177 |
| 16.00 | 0.031 | 0.061 | 0.090 | 0.129 | 0.182 |

The mean squared displacement of K, in Å²:

| Time (ps) | 300 K | 600 K | 900 K | 1200 K | 1500 K |
| --- | --- | --- | --- | --- | --- |
| 0.05 | 0.038 | 0.071 | 0.108 | 0.144 | 0.182 |
| 0.10 | 0.064 | 0.122 | 0.187 | 0.252 | 0.324 |
| 0.15 | 0.033 | 0.065 | 0.105 | 0.146 | 0.200 |
| 0.25 | 0.045 | 0.085 | 0.128 | 0.172 | 0.224 |
| 0.45 | 0.042 | 0.078 | 0.119 | 0.157 | 0.204 |
| 0.75 | 0.034 | 0.067 | 0.106 | 0.148 | 0.197 |
| 1.35 | 0.037 | 0.070 | 0.108 | 0.147 | 0.197 |
| 2.30 | 0.038 | 0.071 | 0.110 | 0.152 | 0.199 |
| 4.00 | 0.039 | 0.071 | 0.112 | 0.151 | 0.201 |
| 6.00 | 0.037 | 0.072 | 0.110 | 0.153 | 0.197 |
| 8.00 | 0.037 | 0.073 | 0.111 | 0.152 | 0.196 |
| 10.00 | 0.037 | 0.073 | 0.108 | 0.149 | 0.205 |
| 12.00 | 0.037 | 0.072 | 0.108 | 0.150 | 0.208 |
| 14.00 | 0.037 | 0.074 | 0.107 | 0.149 | 0.199 |
| 16.00 | 0.036 | 0.070 | 0.113 | 0.151 | 0.194 |

The mean squared displacement of V, in Å²:

| Time (ps) | 300 K | 600 K | 900 K | 1200 K | 1500 K |
| --- | --- | --- | --- | --- | --- |
| 0.05 | 0.017 | 0.035 | 0.054 | 0.072 | 0.093 |
| 0.10 | 0.031 | 0.062 | 0.098 | 0.131 | 0.177 |
| 0.15 | 0.033 | 0.067 | 0.105 | 0.142 | 0.202 |
| 0.25 | 0.023 | 0.047 | 0.072 | 0.104 | 0.161 |
| 0.45 | 0.023 | 0.048 | 0.076 | 0.102 | 0.150 |
| 0.75 | 0.025 | 0.051 | 0.079 | 0.106 | 0.162 |
| 1.35 | 0.023 | 0.044 | 0.070 | 0.096 | 0.153 |
| 2.30 | 0.023 | 0.047 | 0.074 | 0.105 | 0.160 |
| 4.00 | 0.025 | 0.048 | 0.073 | 0.104 | 0.176 |
| 6.00 | 0.022 | 0.047 | 0.074 | 0.107 | 0.179 |
| 8.00 | 0.022 | 0.047 | 0.077 | 0.103 | 0.195 |
| 10.00 | 0.022 | 0.049 | 0.072 | 0.105 | 0.204 |
| 12.00 | 0.023 | 0.047 | 0.071 | 0.102 | 0.217 |
| 14.00 | 0.021 | 0.050 | 0.077 | 0.104 | 0.236 |
| 16.00 | 0.024 | 0.046 | 0.076 | 0.107 | 0.241 |

The mean squared displacement of Nb, in Å²:

| Time (ps) | 300 K | 600 K | 900 K | 1200 K | 1500 K |
| --- | --- | --- | --- | --- | --- |
| 0.05 | 0.013 | 0.025 | 0.038 | 0.050 | 0.065 |
| 0.10 | 0.021 | 0.041 | 0.065 | 0.087 | 0.116 |
| 0.15 | 0.023 | 0.045 | 0.069 | 0.093 | 0.125 |
| 0.25 | 0.020 | 0.036 | 0.055 | 0.074 | 0.103 |
| 0.45 | 0.015 | 0.030 | 0.047 | 0.063 | 0.085 |
| 0.75 | 0.019 | 0.035 | 0.055 | 0.074 | 0.105 |
| 1.35 | 0.017 | 0.030 | 0.048 | 0.066 | 0.093 |
| 2.30 | 0.016 | 0.032 | 0.053 | 0.068 | 0.094 |
| 4.00 | 0.019 | 0.032 | 0.055 | 0.068 | 0.095 |
| 6.00 | 0.017 | 0.033 | 0.053 | 0.069 | 0.097 |
| 8.00 | 0.017 | 0.033 | 0.056 | 0.066 | 0.096 |
| 10.00 | 0.016 | 0.034 | 0.049 | 0.071 | 0.093 |
| 12.00 | 0.016 | 0.034 | 0.053 | 0.068 | 0.096 |
| 14.00 | 0.017 | 0.035 | 0.053 | 0.065 | 0.092 |
| 16.00 | 0.017 | 0.031 | 0.055 | 0.071 | 0.101 |

The mean squared displacement of Sb, in Å²:

| Time (ps) | 300 K | 600 K | 900 K | 1200 K | 1500 K |
| --- | --- | --- | --- | --- | --- |
| 0.05 | 0.010 | 0.020 | 0.031 | 0.040 | 0.052 |
| 0.10 | 0.015 | 0.031 | 0.051 | 0.070 | 0.096 |
| 0.15 | 0.015 | 0.031 | 0.050 | 0.070 | 0.099 |
| 0.25 | 0.014 | 0.027 | 0.041 | 0.056 | 0.080 |
| 0.45 | 0.010 | 0.021 | 0.035 | 0.047 | 0.067 |
| 0.75 | 0.013 | 0.025 | 0.041 | 0.056 | 0.082 |
| 1.35 | 0.011 | 0.022 | 0.036 | 0.050 | 0.074 |
| 2.30 | 0.011 | 0.023 | 0.039 | 0.054 | 0.076 |
| 4.00 | 0.013 | 0.023 | 0.041 | 0.053 | 0.079 |
| 6.00 | 0.012 | 0.024 | 0.037 | 0.054 | 0.076 |
| 8.00 | 0.012 | 0.024 | 0.041 | 0.053 | 0.078 |
| 10.00 | 0.013 | 0.024 | 0.038 | 0.053 | 0.079 |
| 12.00 | 0.012 | 0.024 | 0.039 | 0.053 | 0.076 |
| 14.00 | 0.011 | 0.023 | 0.036 | 0.056 | 0.069 |
| 16.00 | 0.012 | 0.022 | 0.041 | 0.056 | 0.081 |

The mean squared displacement of Ta, in Å²:

| Time (ps) | 300 K | 600 K | 900 K | 1200 K | 1500 K |
| --- | --- | --- | --- | --- | --- |
| 0.05 | 0.008 | 0.016 | 0.025 | 0.032 | 0.041 |
| 0.10 | 0.020 | 0.038 | 0.060 | 0.079 | 0.103 |
| 0.15 | 0.025 | 0.048 | 0.077 | 0.100 | 0.134 |
| 0.25 | 0.019 | 0.034 | 0.053 | 0.073 | 0.104 |
| 0.45 | 0.015 | 0.030 | 0.049 | 0.063 | 0.084 |
| 0.75 | 0.018 | 0.033 | 0.054 | 0.070 | 0.097 |
| 1.35 | 0.015 | 0.028 | 0.045 | 0.060 | 0.084 |
| 2.30 | 0.015 | 0.030 | 0.049 | 0.064 | 0.088 |
| 4.00 | 0.017 | 0.031 | 0.049 | 0.065 | 0.088 |
| 6.00 | 0.016 | 0.030 | 0.048 | 0.066 | 0.092 |
| 8.00 | 0.015 | 0.031 | 0.049 | 0.062 | 0.091 |
| 10.00 | 0.015 | 0.029 | 0.047 | 0.066 | 0.088 |
| 12.00 | 0.014 | 0.033 | 0.047 | 0.064 | 0.092 |
| 14.00 | 0.014 | 0.030 | 0.052 | 0.063 | 0.092 |
| 16.00 | 0.016 | 0.032 | 0.047 | 0.058 | 0.094 |

U is the variance of an atom's position along one direction, for the atoms that kept to one site, with their mean position over each picosecond within 1 Å of it, and B = 8π²U is the thermal factor that diffraction would measure. Their errors are from the scatter among copies of one site, and from how far the run was off its temperature, and are doubled, since the copies don't move independently. The counts and the furthest move compare an atom's mean position in the last picosecond with that in the first, so they leave out vibration and fast turning. D is a sixth of the slope of the mean squared displacement, between a tenth and four tenths of the run. It is resolved if it's over three times its error, from resampling the atoms, and ten atoms went beyond 2 Å, or if it's over twice its error and five went beyond 6 Å. The element then diffuses if two went beyond 6 Å, and otherwise D is an upper limit. Short of that, it changes place if any atom went beyond 2 Å, and strays if over a quarter of its atoms didn't keep to one site. Otherwise it vibrates, off its site if half its atoms ended over 0.5 Å from any.

| T (K) | Element | Atoms | Kept one site | Median from a site (Å) | U (Å²) | B (Å²) | Over 2 Å | Over 6 Å | Furthest (Å) | D (cm²/s) | Verdict |
| --- | --- | --- | --- | --- | --- | --- | --- | --- | --- | --- | --- |
| 300 | O | 216 | 216 | 0.01 | 0.0050 ± 0.0001 | 0.40 ± 0.01 | 0 | 0 | 0.0 | not resolved | vibrates |
| 300 | K | 72 | 72 | 0.01 | 0.0062 ± 0.0001 | 0.49 ± 0.01 | 0 | 0 | 0.0 | not resolved | vibrates |
| 300 | V | 18 | 18 | 0.01 | 0.0039 ± 0.0001 | 0.31 ± 0.01 | 0 | 0 | 0.0 | not resolved | vibrates |
| 300 | Nb | 18 | 18 | 0.01 | 0.0029 ± 0.0001 | 0.23 ± 0.01 | 0 | 0 | 0.0 | not resolved | vibrates |
| 300 | Sb | 18 | 18 | 0.01 | 0.0020 ± 0.0001 | 0.16 ± 0.01 | 0 | 0 | 0.0 | not resolved | vibrates |
| 300 | Ta | 18 | 18 | 0.01 | 0.0027 ± 0.0001 | 0.21 ± 0.01 | 0 | 0 | 0.0 | not resolved | vibrates |
| 600 | O | 216 | 216 | 0.02 | 0.0102 ± 0.0002 | 0.81 ± 0.01 | 0 | 0 | 0.1 | not resolved | vibrates |
| 600 | K | 72 | 72 | 0.01 | 0.0119 ± 0.0002 | 0.94 ± 0.02 | 0 | 0 | 0.1 | not resolved | vibrates |
| 600 | V | 18 | 18 | 0.02 | 0.0079 ± 0.0002 | 0.62 ± 0.02 | 0 | 0 | 0.1 | not resolved | vibrates |
| 600 | Nb | 18 | 18 | 0.01 | 0.0055 ± 0.0002 | 0.44 ± 0.01 | 0 | 0 | 0.0 | not resolved | vibrates |
| 600 | Sb | 18 | 18 | 0.01 | 0.0040 ± 0.0001 | 0.32 ± 0.01 | 0 | 0 | 0.0 | not resolved | vibrates |
| 600 | Ta | 18 | 18 | 0.01 | 0.0051 ± 0.0002 | 0.40 ± 0.01 | 0 | 0 | 0.0 | not resolved | vibrates |
| 900 | O | 216 | 216 | 0.02 | 0.0154 ± 0.0001 | 1.22 ± 0.01 | 0 | 0 | 0.1 | not resolved | vibrates |
| 900 | K | 72 | 72 | 0.02 | 0.0184 ± 0.0002 | 1.46 ± 0.02 | 0 | 0 | 0.1 | not resolved | vibrates |
| 900 | V | 18 | 18 | 0.03 | 0.0124 ± 0.0002 | 0.98 ± 0.01 | 0 | 0 | 0.1 | not resolved | vibrates |
| 900 | Nb | 18 | 18 | 0.02 | 0.0087 ± 0.0002 | 0.68 ± 0.01 | 0 | 0 | 0.1 | not resolved | vibrates |
| 900 | Sb | 18 | 18 | 0.01 | 0.0064 ± 0.0001 | 0.51 ± 0.01 | 0 | 0 | 0.0 | not resolved | vibrates |
| 900 | Ta | 18 | 18 | 0.03 | 0.0082 ± 0.0002 | 0.64 ± 0.02 | 0 | 0 | 0.1 | not resolved | vibrates |
| 1200 | O | 216 | 216 | 0.03 | 0.0213 ± 0.0002 | 1.68 ± 0.02 | 0 | 0 | 0.1 | not resolved | vibrates |
| 1200 | K | 72 | 72 | 0.02 | 0.0252 ± 0.0004 | 1.99 ± 0.03 | 0 | 0 | 0.1 | not resolved | vibrates |
| 1200 | V | 18 | 18 | 0.03 | 0.0172 ± 0.0002 | 1.36 ± 0.02 | 0 | 0 | 0.1 | not resolved | vibrates |
| 1200 | Nb | 18 | 18 | 0.03 | 0.0117 ± 0.0003 | 0.93 ± 0.02 | 0 | 0 | 0.1 | not resolved | vibrates |
| 1200 | Sb | 18 | 18 | 0.02 | 0.0089 ± 0.0002 | 0.70 ± 0.01 | 0 | 0 | 0.0 | not resolved | vibrates |
| 1200 | Ta | 18 | 18 | 0.02 | 0.0108 ± 0.0003 | 0.86 ± 0.03 | 0 | 0 | 0.1 | not resolved | vibrates |
| 1500 | O | 216 | 216 | 0.04 | 0.0294 ± 0.0003 | 2.32 ± 0.02 | 0 | 0 | 0.4 | not resolved | vibrates |
| 1500 | K | 72 | 72 | 0.06 | 0.0333 ± 0.0004 | 2.63 ± 0.03 | 0 | 0 | 0.2 | not resolved | vibrates |
| 1500 | V | 18 | 18 | 0.46 | 0.0367 ± 0.0018 | 2.90 ± 0.14 | 0 | 0 | 0.5 | not resolved | vibrates |
| 1500 | Nb | 18 | 18 | 0.04 | 0.0162 ± 0.0003 | 1.28 ± 0.02 | 0 | 0 | 0.1 | not resolved | vibrates |
| 1500 | Sb | 18 | 18 | 0.03 | 0.0127 ± 0.0002 | 1.00 ± 0.02 | 0 | 0 | 0.1 | not resolved | vibrates |
| 1500 | Ta | 18 | 18 | 0.03 | 0.0151 ± 0.0004 | 1.19 ± 0.03 | 0 | 0 | 0.1 | not resolved | vibrates |

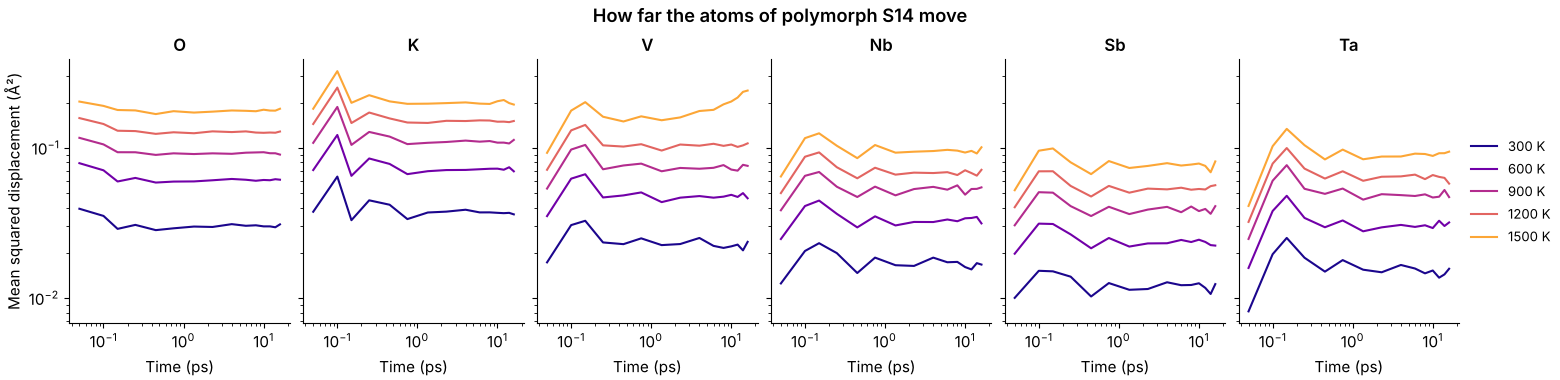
Each element's mean squared displacement against time in polymorph S14, with no defects put in. A level line is bounded motion, such as vibration or a group's turning, and one that keeps rising is hopping, diffusion or the sliding of layers or chains.

### Radial distributions

g(r) is the density of one element's atoms at a distance r from another's, over their mean density. It was gathered in the mean cell in steps of 0.05 Å, and is printed in steps of 0.1 Å from the first that isn't empty.

At 300 K:

| r (Å) | O–O | O–K | O–V | O–Nb | O–Sb | O–Ta | K–K | K–V | K–Nb | K–Sb | K–Ta | V–V | V–Nb | V–Sb | V–Ta | Nb–Nb | Nb–Sb | Nb–Ta | Sb–Sb | Sb–Ta | Ta–Ta |
| --- | --- | --- | --- | --- | --- | --- | --- | --- | --- | --- | --- | --- | --- | --- | --- | --- | --- | --- | --- | --- | --- |
| 1.55 | 0 | 0 | 0.10 | 0 | 0 | 0 | 0 | 0 | 0 | 0 | 0 | 0 | 0 | 0 | 0 | 0 | 0 | 0 | 0 | 0 | 0 |
| 1.65 | 0 | 0 | 9.74 | 0 | 0 | 0 | 0 | 0 | 0 | 0 | 0 | 0 | 0 | 0 | 0 | 0 | 0 | 0 | 0 | 0 | 0 |
| 1.75 | 0 | 0 | 3.14 | 0.01 | 0 | 0 | 0 | 0 | 0 | 0 | 0 | 0 | 0 | 0 | 0 | 0 | 0 | 0 | 0 | 0 | 0 |
| 1.85 | 0 | 0 | 4.46 | 2.18 | 0.70 | 1.58 | 0 | 0 | 0 | 0 | 0 | 0 | 0 | 0 | 0 | 0 | 0 | 0 | 0 | 0 | 0 |
| 1.95 | 0 | 0 | 3.13 | 11.82 | 14.88 | 12.70 | 0 | 0 | 0 | 0 | 0 | 0 | 0 | 0 | 0 | 0 | 0 | 0 | 0 | 0 | 0 |
| 2.05 | 0 | 0 | 0.51 | 9.36 | 9.04 | 9.19 | 0 | 0 | 0 | 0 | 0 | 0 | 0 | 0 | 0 | 0 | 0 | 0 | 0 | 0 | 0 |
| 2.15 | 0 | 0 | 0.44 | 1.36 | 0.33 | 1.27 | 0 | 0 | 0 | 0 | 0 | 0 | 0 | 0 | 0 | 0 | 0 | 0 | 0 | 0 | 0 |
| 2.25 | 0 | 0 | 1.63 | 0.10 | 0.01 | 0.06 | 0 | 0 | 0 | 0 | 0 | 0 | 0 | 0 | 0 | 0 | 0 | 0 | 0 | 0 | 0 |
| 2.35 | 0 | 0 | 2.38 | 0 | 0 | 0 | 0 | 0 | 0 | 0 | 0 | 0 | 0 | 0 | 0 | 0 | 0 | 0 | 0 | 0 | 0 |
| 2.45 | 0.02 | 0.06 | 1.25 | 0 | 0 | 0 | 0 | 0 | 0 | 0 | 0 | 0 | 0 | 0 | 0 | 0 | 0 | 0 | 0 | 0 | 0 |
| 2.55 | 0.42 | 0.92 | 0.26 | 0 | 0 | 0 | 0 | 0 | 0 | 0 | 0 | 0 | 0 | 0 | 0 | 0 | 0 | 0 | 0 | 0 | 0 |
| 2.65 | 2.12 | 4.28 | 0.02 | 0 | 0 | 0 | 0 | 0 | 0 | 0 | 0 | 0 | 0 | 0 | 0 | 0 | 0 | 0 | 0 | 0 | 0 |
| 2.75 | 5.88 | 8.20 | 0 | 0 | 0 | 0 | 0 | 0 | 0 | 0 | 0 | 0 | 0 | 0 | 0 | 0 | 0 | 0 | 0 | 0 | 0 |
| 2.85 | 6.28 | 7.46 | 0 | 0 | 0 | 0 | 0 | 0 | 0 | 0 | 0 | 0 | 0 | 0 | 0 | 0 | 0 | 0 | 0 | 0 | 0 |
| 2.95 | 1.79 | 3.31 | 0 | 0 | 0 | 0 | 0 | 0.07 | 0 | 0 | 0 | 0 | 0 | 0 | 0 | 0 | 0 | 0 | 0 | 0 | 0 |
| 3.05 | 0.22 | 0.85 | 0 | 0 | 0 | 0 | 0 | 1.36 | 0 | 0 | 0 | 0 | 0 | 0 | 0 | 0 | 0 | 0 | 0 | 0 | 0 |
| 3.15 | 0.04 | 0.13 | 0 | 0 | 0 | 0 | 0 | 4.65 | 0.15 | 0.09 | 0.09 | 0 | 0 | 0 | 0 | 0 | 0 | 0 | 0 | 0 | 0 |
| 3.25 | 0.01 | 0.02 | 0 | 0 | 0 | 0 | 0 | 5.26 | 2.01 | 1.89 | 1.97 | 0 | 0 | 0 | 0 | 0 | 0 | 0 | 0 | 0 | 0 |
| 3.35 | 0 | 0 | 0 | 0 | 0 | 0 | 0 | 7.24 | 9.96 | 9.21 | 9.32 | 0 | 0 | 0 | 0 | 0 | 0 | 0 | 0 | 0 | 0 |
| 3.45 | 0 | 0 | 0 | 0 | 0 | 0 | 0.01 | 6.57 | 13.85 | 14.25 | 14.14 | 0 | 0 | 0 | 0 | 0 | 0 | 0 | 0 | 0 | 0 |
| 3.55 | 0.04 | 0 | 0 | 0 | 0 | 0 | 0.09 | 4.59 | 6.38 | 6.78 | 6.71 | 0 | 0 | 0 | 0 | 0 | 0 | 0 | 0 | 0 | 0 |
| 3.65 | 0.19 | 0 | 0 | 0 | 0 | 0 | 0.40 | 3.04 | 0.99 | 1.07 | 1.05 | 0.03 | 0.03 | 0.08 | 0 | 0 | 0 | 0 | 0 | 0 | 0 |
| 3.75 | 0.48 | 0 | 0 | 0 | 0 | 0 | 1.63 | 1.29 | 0.08 | 0.05 | 0.07 | 0.65 | 1.39 | 2.58 | 1.63 | 0 | 0 | 0 | 0 | 0 | 0 |
| 3.85 | 1.10 | 0 | 0.02 | 0 | 0 | 0 | 4.04 | 0.22 | 0 | 0 | 0 | 8.23 | 5.76 | 5.70 | 5.92 | 0 | 2.22 | 0.77 | 0 | 2.25 | 0 |
| 3.95 | 2.27 | 0 | 0.39 | 0 | 0 | 0 | 5.97 | 0.02 | 0 | 0 | 0 | 19.83 | 1.60 | 0.60 | 1.29 | 0 | 19.70 | 17.05 | 0 | 22.16 | 0 |
| 4.05 | 1.65 | 0 | 1.83 | 0.06 | 0.03 | 0.05 | 4.65 | 0 | 0 | 0 | 0 | 16.38 | 0.07 | 0.01 | 0.04 | 0 | 10.90 | 14.57 | 0 | 8.72 | 0 |
| 4.15 | 0.48 | 0 | 3.47 | 0.37 | 0.28 | 0.38 | 1.77 | 0 | 0 | 0 | 0 | 4.07 | 0 | 0 | 0 | 0 | 0.39 | 0.54 | 0 | 0.22 | 0 |
| 4.25 | 0.09 | 0 | 3.07 | 1.59 | 1.31 | 1.57 | 0.33 | 0 | 0 | 0 | 0 | 0.44 | 0 | 0 | 0 | 0 | 0 | 0 | 0 | 0 | 0 |
| 4.35 | 0.01 | 0.01 | 2.57 | 5.11 | 5.10 | 5.25 | 0.03 | 0 | 0 | 0 | 0 | 0.05 | 0 | 0 | 0 | 0 | 0 | 0 | 0 | 0 | 0 |
| 4.45 | 0.03 | 0.09 | 2.92 | 7.68 | 8.46 | 7.77 | 0 | 0 | 0 | 0 | 0 | 0 | 0 | 0 | 0 | 0 | 0 | 0 | 0 | 0 | 0 |
| 4.55 | 0.25 | 0.48 | 2.37 | 4.36 | 4.24 | 4.26 | 0 | 0 | 0 | 0 | 0 | 0 | 0 | 0 | 0 | 0 | 0 | 0 | 0 | 0 | 0 |
| 4.65 | 1.02 | 1.58 | 1.74 | 0.83 | 0.60 | 0.75 | 0 | 0 | 0 | 0 | 0 | 0 | 0 | 0 | 0 | 0 | 0 | 0 | 0 | 0 | 0 |
| 4.75 | 2.59 | 3.68 | 1.23 | 0.06 | 0.02 | 0.05 | 0 | 0 | 0 | 0 | 0 | 0 | 0 | 0 | 0 | 0 | 0 | 0 | 0 | 0 | 0 |
| 4.85 | 3.72 | 5.43 | 0.66 | 0 | 0 | 0 | 0 | 0 | 0 | 0 | 0 | 0 | 0 | 0 | 0 | 0 | 0 | 0 | 0 | 0 | 0 |
| 4.95 | 2.62 | 3.89 | 0.23 | 0 | 0 | 0 | 0 | 0 | 0 | 0 | 0 | 0 | 0 | 0 | 0 | 0 | 0 | 0 | 0 | 0 | 0 |
| 5.05 | 0.84 | 1.36 | 0.03 | 0 | 0 | 0 | 0 | 0 | 0 | 0 | 0 | 0 | 0.01 | 0 | 0 | 0 | 0 | 0 | 0 | 0 | 0 |
| 5.15 | 0.13 | 0.25 | 0 | 0 | 0 | 0 | 0.02 | 0 | 0 | 0 | 0 | 0 | 0.29 | 0.07 | 0.08 | 0 | 0 | 0 | 0 | 0 | 0 |
| 5.25 | 0.07 | 0.03 | 0 | 0 | 0 | 0 | 0.18 | 0 | 0 | 0 | 0 | 0 | 2.11 | 1.41 | 1.67 | 0 | 0 | 0 | 0 | 0 | 0 |
| 5.35 | 0.32 | 0 | 0.04 | 0 | 0 | 0 | 0.96 | 0 | 0 | 0 | 0 | 0.03 | 4.31 | 4.20 | 3.92 | 0.11 | 0.01 | 0.01 | 0 | 0 | 0.06 |
| 5.45 | 0.92 | 0 | 0.34 | 0 | 0.01 | 0 | 3.08 | 0 | 0 | 0 | 0 | 1.35 | 2.19 | 2.99 | 2.73 | 1.26 | 0.44 | 0.67 | 0.61 | 0.20 | 1.09 |
| 5.55 | 1.84 | 0 | 1.24 | 0.06 | 0.07 | 0.07 | 5.59 | 0 | 0 | 0 | 0 | 7.01 | 0.97 | 1.13 | 2.01 | 9.61 | 3.88 | 5.21 | 9.70 | 3.21 | 8.96 |
| 5.65 | 2.07 | 0 | 1.95 | 0.27 | 0.25 | 0.29 | 5.42 | 0 | 0 | 0 | 0 | 10.74 | 3.04 | 2.90 | 3.77 | 13.72 | 7.56 | 6.96 | 15.75 | 7.70 | 14.92 |
| 5.75 | 0.92 | 0.01 | 2.05 | 0.94 | 0.84 | 0.89 | 2.77 | 0 | 0 | 0 | 0 | 5.17 | 3.32 | 3.56 | 2.60 | 3.97 | 2.44 | 1.67 | 2.93 | 3.15 | 3.75 |
| 5.85 | 0.23 | 0.08 | 2.27 | 2.96 | 3.02 | 2.91 | 0.79 | 0 | 0 | 0 | 0 | 0.46 | 0.97 | 0.89 | 0.43 | 0.44 | 0.16 | 0.06 | 0.10 | 0.15 | 0.27 |
| 5.95 | 0.27 | 0.34 | 1.96 | 5.44 | 5.60 | 5.41 | 0.09 | 0 | 0 | 0 | 0 | 0.05 | 0.06 | 0.02 | 0.03 | 0 | 0 | 0 | 0 | 0 | 0.01 |

At 600 K:

| r (Å) | O–O | O–K | O–V | O–Nb | O–Sb | O–Ta | K–K | K–V | K–Nb | K–Sb | K–Ta | V–V | V–Nb | V–Sb | V–Ta | Nb–Nb | Nb–Sb | Nb–Ta | Sb–Sb | Sb–Ta | Ta–Ta |
| --- | --- | --- | --- | --- | --- | --- | --- | --- | --- | --- | --- | --- | --- | --- | --- | --- | --- | --- | --- | --- | --- |
| 1.55 | 0 | 0 | 0.51 | 0 | 0 | 0 | 0 | 0 | 0 | 0 | 0 | 0 | 0 | 0 | 0 | 0 | 0 | 0 | 0 | 0 | 0 |
| 1.65 | 0 | 0 | 8.51 | 0 | 0 | 0 | 0 | 0 | 0 | 0 | 0 | 0 | 0 | 0 | 0 | 0 | 0 | 0 | 0 | 0 | 0 |
| 1.75 | 0 | 0 | 4.48 | 0.16 | 0 | 0.07 | 0 | 0 | 0 | 0 | 0 | 0 | 0 | 0 | 0 | 0 | 0 | 0 | 0 | 0 | 0 |
| 1.85 | 0 | 0 | 3.67 | 3.37 | 1.60 | 2.94 | 0 | 0 | 0 | 0 | 0 | 0 | 0 | 0 | 0 | 0 | 0 | 0 | 0 | 0 | 0 |
| 1.95 | 0 | 0 | 2.63 | 9.89 | 12.82 | 10.55 | 0 | 0 | 0 | 0 | 0 | 0 | 0 | 0 | 0 | 0 | 0 | 0 | 0 | 0 | 0 |
| 2.05 | 0 | 0 | 1.22 | 8.13 | 8.94 | 8.32 | 0 | 0 | 0 | 0 | 0 | 0 | 0 | 0 | 0 | 0 | 0 | 0 | 0 | 0 | 0 |
| 2.15 | 0 | 0 | 1.01 | 2.75 | 1.50 | 2.61 | 0 | 0 | 0 | 0 | 0 | 0 | 0 | 0 | 0 | 0 | 0 | 0 | 0 | 0 | 0 |
| 2.25 | 0 | 0 | 1.49 | 0.54 | 0.14 | 0.37 | 0 | 0 | 0 | 0 | 0 | 0 | 0 | 0 | 0 | 0 | 0 | 0 | 0 | 0 | 0 |
| 2.35 | 0 | 0.03 | 1.58 | 0.05 | 0 | 0.03 | 0 | 0 | 0 | 0 | 0 | 0 | 0 | 0 | 0 | 0 | 0 | 0 | 0 | 0 | 0 |
| 2.45 | 0.10 | 0.42 | 1.13 | 0 | 0 | 0 | 0 | 0 | 0 | 0 | 0 | 0 | 0 | 0 | 0 | 0 | 0 | 0 | 0 | 0 | 0 |
| 2.55 | 0.71 | 1.83 | 0.63 | 0 | 0 | 0 | 0 | 0 | 0 | 0 | 0 | 0 | 0 | 0 | 0 | 0 | 0 | 0 | 0 | 0 | 0 |
| 2.65 | 2.52 | 4.47 | 0.19 | 0 | 0 | 0 | 0 | 0 | 0 | 0 | 0 | 0 | 0 | 0 | 0 | 0 | 0 | 0 | 0 | 0 | 0 |
| 2.75 | 4.87 | 6.43 | 0.06 | 0 | 0 | 0 | 0 | 0 | 0 | 0 | 0 | 0 | 0 | 0 | 0 | 0 | 0 | 0 | 0 | 0 | 0 |
| 2.85 | 5.13 | 5.94 | 0.01 | 0 | 0 | 0 | 0 | 0.04 | 0 | 0 | 0 | 0 | 0 | 0 | 0 | 0 | 0 | 0 | 0 | 0 | 0 |
| 2.95 | 2.64 | 3.80 | 0 | 0 | 0 | 0 | 0 | 0.34 | 0 | 0 | 0 | 0 | 0 | 0 | 0 | 0 | 0 | 0 | 0 | 0 | 0 |
| 3.05 | 0.71 | 1.71 | 0 | 0 | 0 | 0 | 0 | 1.69 | 0.01 | 0.03 | 0.04 | 0 | 0 | 0 | 0 | 0 | 0 | 0 | 0 | 0 | 0 |
| 3.15 | 0.13 | 0.54 | 0 | 0 | 0 | 0 | 0 | 3.90 | 0.57 | 0.54 | 0.57 | 0 | 0 | 0 | 0 | 0 | 0 | 0 | 0 | 0 | 0 |
| 3.25 | 0.03 | 0.13 | 0 | 0 | 0 | 0 | 0 | 5.74 | 3.27 | 3.23 | 3.05 | 0 | 0 | 0 | 0 | 0 | 0 | 0 | 0 | 0 | 0 |
| 3.35 | 0.01 | 0.02 | 0 | 0 | 0 | 0 | 0.01 | 6.41 | 8.83 | 8.10 | 8.35 | 0 | 0 | 0 | 0 | 0 | 0 | 0 | 0 | 0 | 0 |
| 3.45 | 0.02 | 0 | 0 | 0 | 0 | 0 | 0.07 | 5.96 | 10.69 | 10.84 | 11.01 | 0 | 0 | 0 | 0 | 0 | 0 | 0 | 0 | 0 | 0 |
| 3.55 | 0.09 | 0 | 0 | 0 | 0 | 0 | 0.23 | 4.50 | 6.85 | 7.41 | 7.30 | 0 | 0 | 0 | 0 | 0 | 0 | 0 | 0 | 0 | 0 |
| 3.65 | 0.27 | 0 | 0 | 0 | 0 | 0 | 0.77 | 3.24 | 2.71 | 2.77 | 2.59 | 0.26 | 0.13 | 0.20 | 0.08 | 0 | 0 | 0 | 0 | 0 | 0 |
| 3.75 | 0.56 | 0 | 0.04 | 0 | 0 | 0 | 1.92 | 1.70 | 0.54 | 0.48 | 0.53 | 3.31 | 1.45 | 2.33 | 1.80 | 0 | 0.16 | 0.02 | 0 | 0.12 | 0 |
| 3.85 | 1.08 | 0 | 0.15 | 0 | 0 | 0 | 3.65 | 0.69 | 0.07 | 0.08 | 0.06 | 9.70 | 4.02 | 4.55 | 4.31 | 0 | 3.43 | 2.20 | 0 | 3.81 | 0 |
| 3.95 | 1.73 | 0 | 0.71 | 0.02 | 0.01 | 0.02 | 4.62 | 0.15 | 0.01 | 0 | 0 | 13.60 | 2.83 | 1.71 | 2.39 | 0 | 15.11 | 13.91 | 0 | 16.69 | 0 |
| 4.05 | 1.50 | 0 | 1.70 | 0.15 | 0.08 | 0.11 | 4.04 | 0.02 | 0 | 0 | 0 | 12.22 | 0.38 | 0.19 | 0.31 | 0 | 12.55 | 13.50 | 0 | 11.16 | 0 |
| 4.15 | 0.73 | 0 | 2.66 | 0.66 | 0.50 | 0.62 | 2.35 | 0 | 0 | 0 | 0 | 7.26 | 0.03 | 0 | 0 | 0 | 2.00 | 3.24 | 0 | 1.59 | 0 |
| 4.25 | 0.27 | 0.01 | 2.99 | 2.05 | 1.78 | 2.11 | 1.00 | 0 | 0 | 0 | 0 | 2.75 | 0 | 0 | 0 | 0 | 0.07 | 0.16 | 0 | 0.07 | 0 |
| 4.35 | 0.10 | 0.05 | 2.88 | 4.45 | 4.51 | 4.60 | 0.28 | 0 | 0 | 0 | 0 | 0.63 | 0 | 0 | 0 | 0 | 0 | 0.01 | 0 | 0 | 0 |
| 4.45 | 0.15 | 0.19 | 2.73 | 5.86 | 6.52 | 5.97 | 0.05 | 0 | 0 | 0 | 0 | 0.13 | 0 | 0 | 0 | 0 | 0 | 0 | 0 | 0 | 0 |
| 4.55 | 0.47 | 0.66 | 2.31 | 4.52 | 4.62 | 4.37 | 0.01 | 0 | 0 | 0 | 0 | 0 | 0 | 0 | 0 | 0 | 0 | 0 | 0 | 0 | 0 |
| 4.65 | 1.21 | 1.74 | 1.80 | 1.87 | 1.74 | 1.84 | 0 | 0 | 0 | 0 | 0 | 0 | 0 | 0 | 0 | 0 | 0 | 0 | 0 | 0 | 0 |
| 4.75 | 2.21 | 3.33 | 1.24 | 0.47 | 0.32 | 0.45 | 0 | 0 | 0 | 0 | 0 | 0 | 0 | 0 | 0 | 0 | 0 | 0 | 0 | 0 | 0 |
| 4.85 | 2.80 | 4.31 | 0.77 | 0.06 | 0.03 | 0.05 | 0 | 0 | 0 | 0 | 0 | 0 | 0 | 0 | 0 | 0 | 0 | 0 | 0 | 0 | 0 |
| 4.95 | 2.39 | 3.62 | 0.38 | 0.01 | 0 | 0 | 0 | 0 | 0 | 0 | 0 | 0 | 0.01 | 0 | 0 | 0 | 0 | 0 | 0 | 0 | 0 |
| 5.05 | 1.35 | 1.98 | 0.16 | 0 | 0 | 0 | 0.01 | 0 | 0 | 0 | 0 | 0 | 0.06 | 0.03 | 0.02 | 0 | 0 | 0 | 0 | 0 | 0 |
| 5.15 | 0.54 | 0.73 | 0.04 | 0 | 0 | 0 | 0.07 | 0 | 0 | 0 | 0 | 0.02 | 0.58 | 0.28 | 0.29 | 0 | 0 | 0 | 0 | 0 | 0 |
| 5.25 | 0.24 | 0.19 | 0.03 | 0 | 0 | 0 | 0.41 | 0 | 0 | 0 | 0 | 0.10 | 1.76 | 1.52 | 1.42 | 0 | 0 | 0.01 | 0 | 0 | 0 |
| 5.35 | 0.42 | 0.04 | 0.14 | 0 | 0 | 0 | 1.38 | 0 | 0 | 0 | 0 | 0.58 | 3.20 | 3.14 | 2.95 | 0.26 | 0.04 | 0.12 | 0.08 | 0.02 | 0.28 |
| 5.45 | 0.91 | 0.01 | 0.48 | 0.02 | 0.02 | 0.01 | 2.91 | 0 | 0 | 0 | 0 | 2.48 | 2.65 | 2.99 | 3.06 | 2.59 | 0.89 | 1.19 | 1.54 | 0.58 | 2.25 |
| 5.55 | 1.50 | 0 | 1.01 | 0.09 | 0.10 | 0.10 | 4.37 | 0 | 0 | 0 | 0 | 5.49 | 1.99 | 1.84 | 2.37 | 7.55 | 3.44 | 4.26 | 7.46 | 3.08 | 8.03 |
| 5.65 | 1.65 | 0.01 | 1.65 | 0.40 | 0.37 | 0.40 | 4.43 | 0 | 0 | 0 | 0 | 7.73 | 2.30 | 2.48 | 3.10 | 10.44 | 5.43 | 5.75 | 13.38 | 5.72 | 10.58 |
| 5.75 | 1.13 | 0.04 | 2.02 | 1.14 | 1.11 | 1.14 | 3.17 | 0 | 0 | 0 | 0 | 5.42 | 2.75 | 2.95 | 2.43 | 6.86 | 3.77 | 2.75 | 5.75 | 4.02 | 6.39 |
| 5.85 | 0.56 | 0.15 | 2.13 | 2.71 | 2.73 | 2.69 | 1.54 | 0 | 0 | 0 | 0 | 2.42 | 1.51 | 1.60 | 1.31 | 1.37 | 0.88 | 0.53 | 0.95 | 1.00 | 1.52 |
| 5.95 | 0.39 | 0.47 | 1.95 | 4.09 | 4.28 | 4.10 | 0.51 | 0.02 | 0.01 | 0 | 0 | 0.63 | 0.41 | 0.37 | 0.26 | 0.11 | 0.08 | 0.04 | 0.02 | 0.04 | 0.15 |

At 900 K:

| r (Å) | O–O | O–K | O–V | O–Nb | O–Sb | O–Ta | K–K | K–V | K–Nb | K–Sb | K–Ta | V–V | V–Nb | V–Sb | V–Ta | Nb–Nb | Nb–Sb | Nb–Ta | Sb–Sb | Sb–Ta | Ta–Ta |
| --- | --- | --- | --- | --- | --- | --- | --- | --- | --- | --- | --- | --- | --- | --- | --- | --- | --- | --- | --- | --- | --- |
| 1.55 | 0 | 0 | 0.85 | 0 | 0 | 0 | 0 | 0 | 0 | 0 | 0 | 0 | 0 | 0 | 0 | 0 | 0 | 0 | 0 | 0 | 0 |
| 1.65 | 0 | 0 | 7.71 | 0 | 0 | 0 | 0 | 0 | 0 | 0 | 0 | 0 | 0 | 0 | 0 | 0 | 0 | 0 | 0 | 0 | 0 |
| 1.75 | 0 | 0 | 5.26 | 0.40 | 0.05 | 0.22 | 0 | 0 | 0 | 0 | 0 | 0 | 0 | 0 | 0 | 0 | 0 | 0 | 0 | 0 | 0 |
| 1.85 | 0 | 0 | 3.15 | 4.34 | 2.54 | 3.85 | 0 | 0 | 0 | 0 | 0 | 0 | 0 | 0 | 0 | 0 | 0 | 0 | 0 | 0 | 0 |
| 1.95 | 0 | 0 | 2.59 | 8.41 | 10.70 | 8.83 | 0 | 0 | 0 | 0 | 0 | 0 | 0 | 0 | 0 | 0 | 0 | 0 | 0 | 0 | 0 |
| 2.05 | 0 | 0 | 1.63 | 7.31 | 8.66 | 7.72 | 0 | 0 | 0 | 0 | 0 | 0 | 0 | 0 | 0 | 0 | 0 | 0 | 0 | 0 | 0 |
| 2.15 | 0 | 0 | 1.16 | 3.22 | 2.56 | 3.22 | 0 | 0 | 0 | 0 | 0 | 0 | 0 | 0 | 0 | 0 | 0 | 0 | 0 | 0 | 0 |
| 2.25 | 0 | 0.01 | 1.26 | 1.03 | 0.50 | 0.92 | 0 | 0 | 0 | 0 | 0 | 0 | 0 | 0 | 0 | 0 | 0 | 0 | 0 | 0 | 0 |
| 2.35 | 0.02 | 0.13 | 1.32 | 0.25 | 0.04 | 0.16 | 0 | 0 | 0 | 0 | 0 | 0 | 0 | 0 | 0 | 0 | 0 | 0 | 0 | 0 | 0 |
| 2.45 | 0.20 | 0.74 | 1.08 | 0.04 | 0 | 0.04 | 0 | 0 | 0 | 0 | 0 | 0 | 0 | 0 | 0 | 0 | 0 | 0 | 0 | 0 | 0 |
| 2.55 | 0.86 | 2.25 | 0.72 | 0.01 | 0 | 0 | 0 | 0 | 0 | 0 | 0 | 0 | 0 | 0 | 0 | 0 | 0 | 0 | 0 | 0 | 0 |
| 2.65 | 2.53 | 4.23 | 0.35 | 0 | 0 | 0 | 0 | 0 | 0 | 0 | 0 | 0 | 0 | 0 | 0 | 0 | 0 | 0 | 0 | 0 | 0 |
| 2.75 | 4.30 | 5.46 | 0.13 | 0 | 0 | 0 | 0 | 0 | 0 | 0 | 0 | 0 | 0 | 0 | 0 | 0 | 0 | 0 | 0 | 0 | 0 |
| 2.85 | 4.54 | 5.26 | 0.03 | 0 | 0 | 0 | 0 | 0.06 | 0 | 0 | 0 | 0 | 0 | 0 | 0 | 0 | 0 | 0 | 0 | 0 | 0 |
| 2.95 | 2.85 | 3.79 | 0.01 | 0 | 0 | 0 | 0 | 0.57 | 0.03 | 0 | 0 | 0 | 0 | 0 | 0 | 0 | 0 | 0 | 0 | 0 | 0 |
| 3.05 | 1.13 | 2.17 | 0 | 0 | 0 | 0 | 0 | 1.61 | 0.13 | 0.13 | 0.11 | 0 | 0 | 0 | 0 | 0 | 0 | 0 | 0 | 0 | 0 |
| 3.15 | 0.34 | 0.93 | 0 | 0 | 0 | 0 | 0.01 | 3.83 | 1.08 | 0.97 | 0.92 | 0 | 0 | 0 | 0 | 0 | 0 | 0 | 0 | 0 | 0 |
| 3.25 | 0.09 | 0.35 | 0 | 0 | 0 | 0 | 0.01 | 5.28 | 3.85 | 3.90 | 3.88 | 0 | 0 | 0 | 0 | 0 | 0 | 0 | 0 | 0 | 0 |
| 3.35 | 0.04 | 0.09 | 0 | 0 | 0 | 0 | 0.03 | 6.12 | 7.40 | 7.10 | 7.21 | 0 | 0 | 0 | 0 | 0 | 0 | 0 | 0 | 0 | 0 |
| 3.45 | 0.04 | 0.02 | 0 | 0 | 0 | 0 | 0.11 | 5.59 | 8.91 | 8.81 | 8.90 | 0 | 0 | 0 | 0 | 0 | 0 | 0 | 0 | 0 | 0 |
| 3.55 | 0.12 | 0 | 0 | 0 | 0 | 0 | 0.31 | 4.53 | 7.22 | 7.28 | 7.26 | 0.03 | 0.03 | 0.02 | 0.02 | 0 | 0 | 0 | 0 | 0 | 0 |
| 3.65 | 0.29 | 0 | 0.02 | 0 | 0 | 0 | 0.95 | 3.48 | 3.37 | 3.73 | 3.80 | 1.03 | 0.23 | 0.33 | 0.25 | 0 | 0 | 0 | 0 | 0 | 0 |
| 3.75 | 0.57 | 0 | 0.05 | 0 | 0 | 0 | 2.15 | 2.07 | 1.38 | 1.31 | 1.14 | 4.19 | 1.23 | 2.11 | 1.47 | 0 | 0.33 | 0.17 | 0 | 0.33 | 0 |
| 3.85 | 1.00 | 0 | 0.28 | 0.01 | 0 | 0.01 | 3.27 | 0.92 | 0.29 | 0.34 | 0.35 | 8.80 | 3.39 | 3.69 | 3.58 | 0 | 4.21 | 2.62 | 0 | 4.39 | 0 |
| 3.95 | 1.46 | 0 | 0.75 | 0.06 | 0.04 | 0.05 | 3.81 | 0.34 | 0.04 | 0.03 | 0.06 | 11.25 | 2.91 | 2.33 | 2.67 | 0 | 12.11 | 11.41 | 0 | 12.86 | 0 |
| 4.05 | 1.37 | 0 | 1.54 | 0.24 | 0.16 | 0.24 | 3.53 | 0.09 | 0 | 0.01 | 0 | 11.14 | 0.96 | 0.52 | 0.80 | 0 | 12.21 | 13.14 | 0 | 12.02 | 0 |
| 4.15 | 0.86 | 0.01 | 2.37 | 0.80 | 0.67 | 0.80 | 2.59 | 0 | 0 | 0 | 0 | 7.59 | 0.09 | 0.01 | 0.10 | 0 | 3.82 | 4.87 | 0 | 3.49 | 0 |
| 4.25 | 0.40 | 0.02 | 2.83 | 2.15 | 1.89 | 2.15 | 1.43 | 0 | 0 | 0 | 0 | 3.92 | 0.01 | 0 | 0.01 | 0 | 0.69 | 0.93 | 0 | 0.46 | 0 |
| 4.35 | 0.22 | 0.09 | 2.89 | 3.93 | 4.12 | 3.89 | 0.61 | 0 | 0 | 0 | 0 | 1.76 | 0 | 0 | 0 | 0 | 0.10 | 0.04 | 0 | 0.01 | 0 |
| 4.45 | 0.26 | 0.27 | 2.65 | 4.96 | 5.36 | 5.20 | 0.20 | 0 | 0 | 0 | 0 | 0.25 | 0 | 0 | 0 | 0 | 0 | 0 | 0 | 0 | 0 |
| 4.55 | 0.56 | 0.79 | 2.32 | 4.25 | 4.48 | 4.26 | 0.06 | 0 | 0 | 0 | 0 | 0.15 | 0 | 0 | 0 | 0 | 0 | 0 | 0 | 0 | 0 |
| 4.65 | 1.18 | 1.72 | 1.88 | 2.46 | 2.44 | 2.46 | 0.01 | 0 | 0 | 0 | 0 | 0 | 0 | 0 | 0 | 0 | 0 | 0 | 0 | 0 | 0 |
| 4.75 | 1.95 | 2.94 | 1.33 | 1.02 | 0.81 | 0.89 | 0 | 0 | 0 | 0 | 0 | 0 | 0 | 0 | 0 | 0 | 0 | 0 | 0 | 0 | 0 |
| 4.85 | 2.40 | 3.65 | 0.88 | 0.27 | 0.19 | 0.24 | 0 | 0 | 0 | 0 | 0 | 0 | 0 | 0 | 0 | 0 | 0 | 0 | 0 | 0 | 0 |
| 4.95 | 2.21 | 3.39 | 0.47 | 0.05 | 0.04 | 0.04 | 0.01 | 0 | 0 | 0 | 0 | 0 | 0.03 | 0 | 0.01 | 0 | 0 | 0 | 0 | 0 | 0 |
| 5.05 | 1.51 | 2.27 | 0.24 | 0.01 | 0 | 0.01 | 0.03 | 0 | 0 | 0 | 0 | 0 | 0.09 | 0.01 | 0.07 | 0 | 0 | 0 | 0 | 0 | 0 |
| 5.15 | 0.84 | 1.15 | 0.11 | 0 | 0 | 0 | 0.20 | 0 | 0 | 0 | 0 | 0 | 0.61 | 0.44 | 0.34 | 0.02 | 0 | 0 | 0 | 0 | 0 |
| 5.25 | 0.49 | 0.46 | 0.07 | 0 | 0 | 0 | 0.61 | 0 | 0 | 0 | 0 | 0.27 | 1.63 | 1.32 | 1.43 | 0.08 | 0.01 | 0.06 | 0 | 0.01 | 0.10 |
| 5.35 | 0.51 | 0.14 | 0.18 | 0 | 0.01 | 0 | 1.46 | 0 | 0 | 0 | 0 | 0.69 | 2.54 | 2.38 | 2.34 | 0.56 | 0.19 | 0.33 | 0.33 | 0.14 | 0.43 |
| 5.45 | 0.86 | 0.03 | 0.49 | 0.03 | 0.04 | 0.03 | 2.59 | 0 | 0 | 0 | 0 | 2.63 | 2.55 | 2.93 | 2.84 | 2.21 | 0.95 | 1.31 | 2.07 | 0.73 | 2.18 |
| 5.55 | 1.27 | 0.01 | 0.96 | 0.16 | 0.14 | 0.13 | 3.65 | 0 | 0 | 0 | 0 | 4.81 | 2.29 | 2.48 | 2.73 | 6.68 | 2.90 | 3.47 | 6.01 | 2.61 | 6.33 |
| 5.65 | 1.42 | 0.02 | 1.44 | 0.47 | 0.44 | 0.47 | 3.87 | 0 | 0 | 0 | 0 | 5.95 | 2.46 | 2.44 | 2.73 | 9.02 | 4.69 | 4.64 | 10.37 | 4.79 | 9.29 |
| 5.75 | 1.17 | 0.07 | 1.85 | 1.14 | 1.12 | 1.17 | 3.09 | 0 | 0 | 0 | 0 | 5.54 | 2.34 | 2.58 | 2.45 | 6.58 | 3.83 | 3.40 | 7.36 | 4.03 | 7.31 |
| 5.85 | 0.77 | 0.21 | 2.07 | 2.38 | 2.37 | 2.35 | 2.01 | 0.01 | 0 | 0 | 0 | 3.40 | 1.80 | 1.76 | 1.65 | 3.19 | 1.63 | 1.23 | 2.69 | 1.79 | 3.09 |
| 5.95 | 0.56 | 0.51 | 1.85 | 3.43 | 3.51 | 3.39 | 1.02 | 0.06 | 0.01 | 0.02 | 0.01 | 1.25 | 0.77 | 0.75 | 0.60 | 0.86 | 0.34 | 0.22 | 0.42 | 0.36 | 0.53 |

At 1200 K:

| r (Å) | O–O | O–K | O–V | O–Nb | O–Sb | O–Ta | K–K | K–V | K–Nb | K–Sb | K–Ta | V–V | V–Nb | V–Sb | V–Ta | Nb–Nb | Nb–Sb | Nb–Ta | Sb–Sb | Sb–Ta | Ta–Ta |
| --- | --- | --- | --- | --- | --- | --- | --- | --- | --- | --- | --- | --- | --- | --- | --- | --- | --- | --- | --- | --- | --- |
| 1.55 | 0 | 0 | 1.31 | 0 | 0 | 0 | 0 | 0 | 0 | 0 | 0 | 0 | 0 | 0 | 0 | 0 | 0 | 0 | 0 | 0 | 0 |
| 1.65 | 0 | 0 | 7.22 | 0.01 | 0 | 0.01 | 0 | 0 | 0 | 0 | 0 | 0 | 0 | 0 | 0 | 0 | 0 | 0 | 0 | 0 | 0 |
| 1.75 | 0 | 0 | 5.25 | 0.82 | 0.13 | 0.55 | 0 | 0 | 0 | 0 | 0 | 0 | 0 | 0 | 0 | 0 | 0 | 0 | 0 | 0 | 0 |
| 1.85 | 0 | 0 | 3.04 | 4.48 | 3.17 | 4.49 | 0 | 0 | 0 | 0 | 0 | 0 | 0 | 0 | 0 | 0 | 0 | 0 | 0 | 0 | 0 |
| 1.95 | 0 | 0 | 2.47 | 7.59 | 9.38 | 7.97 | 0 | 0 | 0 | 0 | 0 | 0 | 0 | 0 | 0 | 0 | 0 | 0 | 0 | 0 | 0 |
| 2.05 | 0 | 0 | 1.81 | 6.47 | 8.09 | 6.65 | 0 | 0 | 0 | 0 | 0 | 0 | 0 | 0 | 0 | 0 | 0 | 0 | 0 | 0 | 0 |
| 2.15 | 0 | 0 | 1.30 | 3.55 | 3.26 | 3.52 | 0 | 0 | 0 | 0 | 0 | 0 | 0 | 0 | 0 | 0 | 0 | 0 | 0 | 0 | 0 |
| 2.25 | 0.01 | 0.05 | 1.25 | 1.49 | 0.89 | 1.33 | 0 | 0 | 0 | 0 | 0 | 0 | 0 | 0 | 0 | 0 | 0 | 0 | 0 | 0 | 0 |
| 2.35 | 0.06 | 0.31 | 1.31 | 0.51 | 0.19 | 0.42 | 0 | 0 | 0 | 0 | 0 | 0 | 0 | 0 | 0 | 0 | 0 | 0 | 0 | 0 | 0 |
| 2.45 | 0.31 | 1.09 | 0.96 | 0.12 | 0.04 | 0.11 | 0 | 0 | 0 | 0 | 0 | 0 | 0 | 0 | 0 | 0 | 0 | 0 | 0 | 0 | 0 |
| 2.55 | 1.08 | 2.50 | 0.62 | 0.02 | 0.01 | 0.03 | 0 | 0 | 0 | 0 | 0 | 0 | 0 | 0 | 0 | 0 | 0 | 0 | 0 | 0 | 0 |
| 2.65 | 2.46 | 3.89 | 0.41 | 0.01 | 0 | 0 | 0 | 0 | 0 | 0 | 0 | 0 | 0 | 0 | 0 | 0 | 0 | 0 | 0 | 0 | 0 |
| 2.75 | 3.75 | 4.84 | 0.24 | 0 | 0 | 0 | 0 | 0.02 | 0 | 0 | 0 | 0 | 0 | 0 | 0 | 0 | 0 | 0 | 0 | 0 | 0 |
| 2.85 | 4.03 | 4.62 | 0.11 | 0 | 0 | 0 | 0 | 0.14 | 0 | 0.01 | 0 | 0 | 0 | 0 | 0 | 0 | 0 | 0 | 0 | 0 | 0 |
| 2.95 | 2.91 | 3.62 | 0.05 | 0 | 0 | 0 | 0 | 0.82 | 0.03 | 0.02 | 0.05 | 0 | 0 | 0 | 0 | 0 | 0 | 0 | 0 | 0 | 0 |
| 3.05 | 1.49 | 2.36 | 0.01 | 0 | 0 | 0 | 0 | 1.92 | 0.37 | 0.40 | 0.37 | 0 | 0 | 0 | 0 | 0 | 0 | 0 | 0 | 0 | 0 |
| 3.15 | 0.59 | 1.31 | 0 | 0 | 0 | 0 | 0 | 3.33 | 1.34 | 1.49 | 1.37 | 0 | 0 | 0 | 0 | 0 | 0 | 0 | 0 | 0 | 0 |
| 3.25 | 0.19 | 0.61 | 0 | 0 | 0 | 0 | 0.03 | 4.95 | 3.74 | 3.79 | 3.64 | 0 | 0 | 0 | 0 | 0 | 0 | 0 | 0 | 0 | 0 |
| 3.35 | 0.08 | 0.25 | 0 | 0 | 0 | 0 | 0.08 | 5.80 | 6.55 | 6.47 | 6.63 | 0 | 0 | 0 | 0 | 0 | 0 | 0 | 0 | 0 | 0 |
| 3.45 | 0.09 | 0.08 | 0 | 0 | 0 | 0 | 0.20 | 5.51 | 7.83 | 7.82 | 8.09 | 0.07 | 0 | 0 | 0 | 0 | 0 | 0 | 0 | 0 | 0 |
| 3.55 | 0.17 | 0.02 | 0 | 0 | 0 | 0 | 0.59 | 4.31 | 6.83 | 6.62 | 6.35 | 0.18 | 0.04 | 0.02 | 0 | 0 | 0 | 0 | 0 | 0.02 | 0 |
| 3.65 | 0.32 | 0.01 | 0.04 | 0 | 0 | 0 | 1.12 | 3.35 | 4.33 | 4.12 | 4.44 | 2.06 | 0.25 | 0.45 | 0.32 | 0 | 0.05 | 0 | 0 | 0 | 0 |
| 3.75 | 0.57 | 0 | 0.12 | 0 | 0 | 0 | 1.98 | 2.28 | 2.00 | 2.03 | 1.96 | 4.14 | 0.99 | 1.71 | 1.59 | 0 | 0.56 | 0.24 | 0 | 0.64 | 0 |
| 3.85 | 0.91 | 0 | 0.36 | 0.03 | 0.01 | 0.03 | 2.83 | 1.28 | 0.60 | 0.77 | 0.63 | 8.28 | 2.89 | 3.21 | 2.87 | 0 | 4.41 | 2.85 | 0 | 4.46 | 0 |
| 3.95 | 1.26 | 0 | 0.79 | 0.11 | 0.06 | 0.11 | 3.22 | 0.59 | 0.15 | 0.21 | 0.21 | 10.15 | 2.79 | 2.32 | 2.77 | 0 | 10.54 | 9.82 | 0 | 11.40 | 0 |
| 4.05 | 1.22 | 0 | 1.45 | 0.38 | 0.27 | 0.33 | 3.31 | 0.21 | 0.02 | 0.03 | 0.03 | 9.81 | 1.45 | 1.01 | 1.01 | 0 | 11.24 | 11.46 | 0 | 10.85 | 0 |
| 4.15 | 0.92 | 0.01 | 2.21 | 0.98 | 0.75 | 1.00 | 2.50 | 0.09 | 0.01 | 0 | 0 | 7.14 | 0.32 | 0.24 | 0.37 | 0 | 5.32 | 6.32 | 0 | 5.28 | 0 |
| 4.25 | 0.54 | 0.04 | 2.60 | 2.08 | 1.99 | 2.04 | 1.72 | 0.01 | 0 | 0 | 0 | 4.41 | 0.11 | 0.04 | 0.01 | 0 | 1.37 | 2.12 | 0 | 0.99 | 0 |
| 4.35 | 0.37 | 0.14 | 2.69 | 3.42 | 3.52 | 3.56 | 0.93 | 0.01 | 0 | 0 | 0 | 2.41 | 0.01 | 0 | 0.01 | 0 | 0.13 | 0.41 | 0 | 0.10 | 0 |
| 4.45 | 0.38 | 0.36 | 2.68 | 4.27 | 4.59 | 4.40 | 0.43 | 0 | 0 | 0 | 0 | 1.05 | 0 | 0 | 0 | 0 | 0.02 | 0.02 | 0 | 0.01 | 0 |
| 4.55 | 0.67 | 0.90 | 2.35 | 4.02 | 4.38 | 3.97 | 0.16 | 0 | 0 | 0 | 0 | 0.42 | 0 | 0 | 0 | 0 | 0.01 | 0 | 0 | 0 | 0 |
| 4.65 | 1.16 | 1.68 | 1.91 | 2.78 | 2.83 | 2.73 | 0.04 | 0 | 0 | 0 | 0 | 0.21 | 0 | 0 | 0 | 0 | 0 | 0 | 0 | 0 | 0 |
| 4.75 | 1.70 | 2.59 | 1.39 | 1.43 | 1.31 | 1.43 | 0.02 | 0 | 0 | 0 | 0 | 0 | 0 | 0 | 0 | 0 | 0 | 0 | 0 | 0 | 0 |
| 4.85 | 2.04 | 3.15 | 0.95 | 0.55 | 0.43 | 0.51 | 0.01 | 0 | 0 | 0 | 0 | 0 | 0.01 | 0 | 0.01 | 0 | 0 | 0 | 0 | 0 | 0 |
| 4.95 | 2.01 | 3.07 | 0.60 | 0.17 | 0.11 | 0.17 | 0.03 | 0 | 0 | 0 | 0 | 0 | 0.05 | 0.05 | 0.02 | 0 | 0 | 0 | 0 | 0 | 0 |
| 5.05 | 1.59 | 2.40 | 0.33 | 0.05 | 0.02 | 0.03 | 0.09 | 0 | 0 | 0 | 0 | 0 | 0.25 | 0.11 | 0.06 | 0 | 0 | 0 | 0 | 0 | 0 |
| 5.15 | 1.07 | 1.45 | 0.19 | 0.01 | 0 | 0 | 0.31 | 0 | 0 | 0 | 0 | 0.05 | 0.62 | 0.49 | 0.30 | 0.03 | 0.01 | 0 | 0 | 0 | 0.02 |
| 5.25 | 0.71 | 0.74 | 0.13 | 0.01 | 0.01 | 0 | 0.76 | 0 | 0 | 0 | 0 | 0.49 | 1.56 | 1.29 | 1.15 | 0.13 | 0.02 | 0.09 | 0.07 | 0.03 | 0.03 |
| 5.35 | 0.65 | 0.30 | 0.27 | 0.02 | 0.01 | 0.01 | 1.50 | 0 | 0 | 0 | 0 | 1.03 | 2.22 | 2.15 | 1.93 | 0.52 | 0.16 | 0.42 | 0.34 | 0.19 | 0.72 |
| 5.45 | 0.83 | 0.11 | 0.52 | 0.06 | 0.05 | 0.05 | 2.34 | 0 | 0 | 0 | 0 | 2.35 | 2.43 | 2.53 | 2.59 | 2.67 | 0.96 | 1.57 | 1.68 | 0.89 | 2.32 |
| 5.55 | 1.12 | 0.05 | 0.86 | 0.20 | 0.17 | 0.17 | 3.06 | 0 | 0 | 0 | 0 | 4.16 | 2.50 | 2.37 | 2.75 | 5.52 | 2.49 | 2.94 | 5.89 | 2.34 | 5.87 |
| 5.65 | 1.28 | 0.05 | 1.29 | 0.52 | 0.48 | 0.50 | 3.32 | 0 | 0 | 0 | 0 | 4.96 | 2.26 | 2.37 | 2.83 | 7.64 | 3.95 | 3.82 | 8.91 | 3.88 | 8.28 |
| 5.75 | 1.14 | 0.11 | 1.70 | 1.14 | 1.15 | 1.11 | 2.95 | 0.01 | 0 | 0 | 0 | 5.10 | 2.28 | 2.47 | 2.43 | 7.07 | 3.63 | 3.46 | 8.11 | 3.83 | 6.80 |
| 5.85 | 0.89 | 0.26 | 1.94 | 2.11 | 2.11 | 2.15 | 2.26 | 0.03 | 0 | 0.01 | 0 | 3.91 | 1.66 | 1.71 | 1.75 | 3.90 | 2.45 | 1.77 | 3.55 | 2.38 | 3.99 |
| 5.95 | 0.70 | 0.55 | 1.85 | 2.88 | 3.02 | 2.90 | 1.42 | 0.15 | 0.03 | 0.02 | 0.02 | 1.80 | 1.04 | 1.13 | 1.02 | 1.55 | 0.77 | 0.61 | 0.79 | 0.81 | 1.14 |

At 1500 K:

| r (Å) | O–O | O–K | O–V | O–Nb | O–Sb | O–Ta | K–K | K–V | K–Nb | K–Sb | K–Ta | V–V | V–Nb | V–Sb | V–Ta | Nb–Nb | Nb–Sb | Nb–Ta | Sb–Sb | Sb–Ta | Ta–Ta |
| --- | --- | --- | --- | --- | --- | --- | --- | --- | --- | --- | --- | --- | --- | --- | --- | --- | --- | --- | --- | --- | --- |
| 1.45 | 0 | 0 | 0.03 | 0 | 0 | 0 | 0 | 0 | 0 | 0 | 0 | 0 | 0 | 0 | 0 | 0 | 0 | 0 | 0 | 0 | 0 |
| 1.55 | 0 | 0 | 1.47 | 0 | 0 | 0 | 0 | 0 | 0 | 0 | 0 | 0 | 0 | 0 | 0 | 0 | 0 | 0 | 0 | 0 | 0 |
| 1.65 | 0 | 0 | 6.76 | 0.06 | 0 | 0.02 | 0 | 0 | 0 | 0 | 0 | 0 | 0 | 0 | 0 | 0 | 0 | 0 | 0 | 0 | 0 |
| 1.75 | 0 | 0 | 5.60 | 1.35 | 0.31 | 0.85 | 0 | 0 | 0 | 0 | 0 | 0 | 0 | 0 | 0 | 0 | 0 | 0 | 0 | 0 | 0 |
| 1.85 | 0 | 0 | 3.07 | 4.90 | 3.49 | 4.74 | 0 | 0 | 0 | 0 | 0 | 0 | 0 | 0 | 0 | 0 | 0 | 0 | 0 | 0 | 0 |
| 1.95 | 0 | 0 | 2.22 | 6.79 | 8.43 | 7.33 | 0 | 0 | 0 | 0 | 0 | 0 | 0 | 0 | 0 | 0 | 0 | 0 | 0 | 0 | 0 |
| 2.05 | 0 | 0 | 1.72 | 5.35 | 7.25 | 6.06 | 0 | 0 | 0 | 0 | 0 | 0 | 0 | 0 | 0 | 0 | 0 | 0 | 0 | 0 | 0 |
| 2.15 | 0 | 0.01 | 1.59 | 3.68 | 3.67 | 3.59 | 0 | 0 | 0 | 0 | 0 | 0 | 0 | 0 | 0 | 0 | 0 | 0 | 0 | 0 | 0 |
| 2.25 | 0.01 | 0.13 | 1.38 | 1.93 | 1.31 | 1.61 | 0 | 0 | 0 | 0 | 0 | 0 | 0 | 0 | 0 | 0 | 0 | 0 | 0 | 0 | 0 |
| 2.35 | 0.10 | 0.50 | 1.00 | 0.74 | 0.51 | 0.70 | 0 | 0 | 0 | 0 | 0 | 0 | 0 | 0 | 0 | 0 | 0 | 0 | 0 | 0 | 0 |
| 2.45 | 0.40 | 1.36 | 0.84 | 0.33 | 0.15 | 0.24 | 0 | 0 | 0 | 0 | 0 | 0 | 0 | 0 | 0 | 0 | 0 | 0 | 0 | 0 | 0 |
| 2.55 | 1.18 | 2.59 | 0.67 | 0.11 | 0.05 | 0.09 | 0 | 0 | 0 | 0 | 0 | 0 | 0 | 0 | 0 | 0 | 0 | 0 | 0 | 0 | 0 |
| 2.65 | 2.35 | 3.75 | 0.46 | 0.03 | 0.01 | 0.04 | 0 | 0 | 0 | 0 | 0 | 0 | 0 | 0 | 0 | 0 | 0 | 0 | 0 | 0 | 0 |
| 2.75 | 3.41 | 4.24 | 0.32 | 0.01 | 0 | 0.01 | 0 | 0.04 | 0 | 0 | 0 | 0 | 0 | 0 | 0 | 0 | 0 | 0 | 0 | 0 | 0 |
| 2.85 | 3.56 | 4.03 | 0.20 | 0 | 0 | 0 | 0 | 0.26 | 0.01 | 0.03 | 0.01 | 0 | 0 | 0 | 0 | 0 | 0 | 0 | 0 | 0 | 0 |
| 2.95 | 2.85 | 3.38 | 0.10 | 0 | 0 | 0 | 0 | 0.74 | 0.14 | 0.14 | 0.10 | 0 | 0 | 0 | 0 | 0 | 0 | 0 | 0 | 0 | 0 |
| 3.05 | 1.75 | 2.51 | 0.04 | 0 | 0 | 0 | 0 | 1.87 | 0.52 | 0.44 | 0.47 | 0 | 0 | 0 | 0 | 0 | 0 | 0 | 0 | 0 | 0 |
| 3.15 | 0.84 | 1.59 | 0.02 | 0 | 0 | 0 | 0.01 | 3.37 | 1.83 | 1.78 | 1.67 | 0 | 0 | 0 | 0 | 0 | 0 | 0 | 0 | 0 | 0 |
| 3.25 | 0.38 | 0.90 | 0 | 0 | 0 | 0 | 0.05 | 4.59 | 3.65 | 3.49 | 3.67 | 0 | 0 | 0 | 0 | 0 | 0 | 0 | 0 | 0 | 0 |
| 3.35 | 0.18 | 0.43 | 0 | 0 | 0 | 0 | 0.11 | 5.32 | 5.96 | 5.61 | 5.93 | 0.04 | 0 | 0 | 0 | 0 | 0 | 0 | 0 | 0 | 0 |
| 3.45 | 0.15 | 0.20 | 0.01 | 0 | 0 | 0 | 0.27 | 5.11 | 6.94 | 7.20 | 6.85 | 0.19 | 0 | 0.02 | 0 | 0 | 0 | 0 | 0 | 0 | 0 |
| 3.55 | 0.21 | 0.07 | 0.02 | 0 | 0 | 0 | 0.65 | 4.44 | 6.29 | 6.41 | 6.38 | 1.15 | 0.02 | 0.07 | 0.02 | 0 | 0 | 0 | 0 | 0 | 0 |
| 3.65 | 0.35 | 0.02 | 0.06 | 0 | 0 | 0 | 1.17 | 3.58 | 4.22 | 4.55 | 4.40 | 2.26 | 0.33 | 0.48 | 0.24 | 0 | 0.07 | 0.03 | 0 | 0.10 | 0 |
| 3.75 | 0.55 | 0.01 | 0.19 | 0.01 | 0.01 | 0.01 | 1.89 | 2.47 | 2.55 | 2.56 | 2.71 | 5.48 | 1.11 | 1.77 | 1.27 | 0 | 0.81 | 0.57 | 0 | 1.12 | 0 |
| 3.85 | 0.84 | 0 | 0.43 | 0.05 | 0.04 | 0.06 | 2.65 | 1.53 | 1.27 | 1.12 | 1.11 | 7.47 | 2.10 | 2.17 | 2.56 | 0 | 3.76 | 3.12 | 0 | 4.58 | 0 |
| 3.95 | 1.07 | 0 | 0.89 | 0.17 | 0.12 | 0.17 | 2.88 | 0.82 | 0.42 | 0.43 | 0.47 | 7.94 | 2.26 | 2.41 | 2.28 | 0 | 9.73 | 8.33 | 0 | 8.81 | 0 |
| 4.05 | 1.12 | 0.01 | 1.38 | 0.51 | 0.33 | 0.41 | 2.91 | 0.35 | 0.14 | 0.14 | 0.12 | 7.83 | 1.72 | 1.40 | 1.41 | 0 | 9.92 | 10.68 | 0 | 10.53 | 0 |
| 4.15 | 0.89 | 0.02 | 1.89 | 1.09 | 0.95 | 1.02 | 2.50 | 0.18 | 0.04 | 0.04 | 0.03 | 6.23 | 0.85 | 0.53 | 0.75 | 0 | 6.08 | 6.70 | 0 | 6.06 | 0 |
| 4.25 | 0.65 | 0.07 | 2.37 | 2.06 | 1.89 | 2.01 | 1.80 | 0.05 | 0.01 | 0 | 0.01 | 5.11 | 0.36 | 0.14 | 0.29 | 0 | 2.60 | 2.92 | 0 | 2.08 | 0 |
| 4.35 | 0.52 | 0.20 | 2.53 | 2.99 | 3.13 | 3.18 | 1.22 | 0.01 | 0 | 0 | 0 | 3.62 | 0.07 | 0.02 | 0.05 | 0 | 0.70 | 0.89 | 0 | 0.52 | 0 |
| 4.45 | 0.53 | 0.44 | 2.52 | 3.68 | 4.02 | 3.77 | 0.63 | 0 | 0 | 0 | 0 | 1.81 | 0.01 | 0.01 | 0.02 | 0 | 0.13 | 0.19 | 0 | 0.14 | 0 |
| 4.55 | 0.74 | 0.90 | 2.33 | 3.64 | 3.91 | 3.66 | 0.33 | 0 | 0 | 0 | 0 | 1.24 | 0 | 0 | 0 | 0 | 0.01 | 0.06 | 0 | 0.02 | 0 |
| 4.65 | 1.11 | 1.59 | 1.91 | 2.88 | 2.94 | 2.88 | 0.12 | 0 | 0 | 0 | 0 | 0.30 | 0 | 0 | 0 | 0 | 0 | 0.01 | 0 | 0 | 0 |
| 4.75 | 1.50 | 2.31 | 1.54 | 1.84 | 1.78 | 1.79 | 0.05 | 0 | 0 | 0 | 0 | 0.08 | 0 | 0.01 | 0 | 0 | 0 | 0 | 0 | 0 | 0 |
| 4.85 | 1.75 | 2.74 | 1.10 | 0.91 | 0.83 | 0.91 | 0.02 | 0 | 0 | 0 | 0 | 0 | 0.02 | 0 | 0.03 | 0 | 0 | 0 | 0 | 0 | 0 |
| 4.95 | 1.82 | 2.84 | 0.75 | 0.41 | 0.31 | 0.36 | 0.06 | 0 | 0 | 0 | 0 | 0.02 | 0.06 | 0.03 | 0.07 | 0 | 0 | 0 | 0 | 0 | 0 |
| 5.05 | 1.57 | 2.35 | 0.49 | 0.13 | 0.10 | 0.14 | 0.15 | 0 | 0 | 0 | 0 | 0.07 | 0.17 | 0.10 | 0.14 | 0 | 0 | 0 | 0 | 0 | 0.02 |
| 5.15 | 1.22 | 1.68 | 0.28 | 0.04 | 0.03 | 0.03 | 0.41 | 0 | 0 | 0 | 0 | 0.12 | 0.62 | 0.50 | 0.69 | 0.07 | 0 | 0.03 | 0.02 | 0.02 | 0.03 |
| 5.25 | 0.95 | 0.99 | 0.24 | 0.01 | 0.01 | 0.01 | 0.76 | 0 | 0 | 0 | 0 | 0.37 | 1.23 | 0.95 | 1.04 | 0.30 | 0.08 | 0.12 | 0.13 | 0.07 | 0.18 |
| 5.35 | 0.80 | 0.52 | 0.32 | 0.03 | 0.03 | 0.03 | 1.43 | 0 | 0 | 0 | 0 | 1.46 | 1.78 | 1.61 | 1.87 | 0.83 | 0.40 | 0.53 | 0.64 | 0.30 | 0.75 |
| 5.45 | 0.86 | 0.25 | 0.51 | 0.09 | 0.07 | 0.09 | 2.19 | 0 | 0 | 0 | 0 | 2.08 | 2.11 | 2.26 | 2.18 | 2.03 | 1.19 | 1.46 | 2.13 | 0.91 | 2.43 |
| 5.55 | 1.02 | 0.12 | 0.82 | 0.26 | 0.23 | 0.24 | 2.70 | 0 | 0 | 0 | 0 | 3.39 | 2.51 | 2.59 | 2.48 | 4.98 | 2.21 | 2.58 | 4.45 | 2.04 | 4.49 |
| 5.65 | 1.13 | 0.10 | 1.16 | 0.56 | 0.54 | 0.54 | 2.96 | 0 | 0 | 0 | 0 | 4.97 | 2.48 | 2.41 | 2.39 | 6.33 | 3.14 | 3.32 | 7.13 | 3.19 | 6.81 |
| 5.75 | 1.10 | 0.15 | 1.47 | 1.10 | 1.08 | 1.10 | 2.69 | 0.02 | 0.01 | 0 | 0 | 4.55 | 2.36 | 2.44 | 2.20 | 6.50 | 3.47 | 3.28 | 7.30 | 3.72 | 6.63 |
| 5.85 | 0.97 | 0.29 | 1.69 | 1.80 | 1.89 | 1.85 | 2.31 | 0.08 | 0.01 | 0.01 | 0.01 | 3.74 | 1.95 | 1.88 | 1.84 | 4.76 | 2.62 | 2.07 | 4.93 | 2.48 | 4.77 |
| 5.95 | 0.83 | 0.54 | 1.74 | 2.45 | 2.51 | 2.41 | 1.61 | 0.22 | 0.05 | 0.03 | 0.03 | 2.31 | 1.22 | 1.37 | 1.28 | 2.28 | 1.13 | 1.09 | 2.01 | 1.31 | 2.17 |

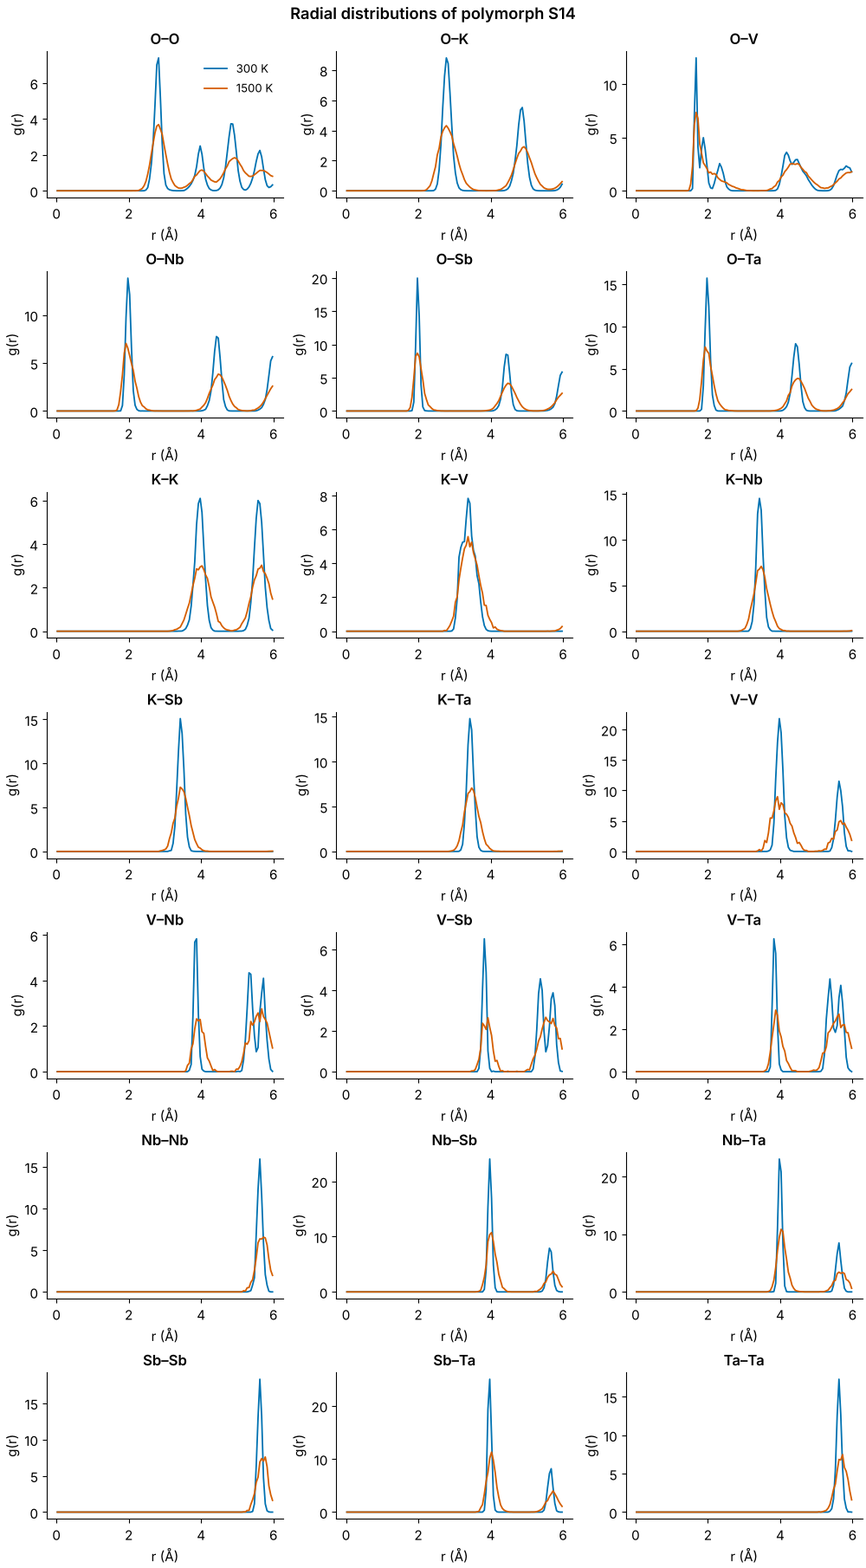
The radial distribution of each pair of elements in polymorph S14, at 300 and 1500 K.

The number of neighbours is the integral of 4πr²ρ g(r) out to the minimum after the first peak, on the finer steps. A peak under 0.8 doesn't count, and a pair is left out unless g(r), smoothed, then falls to under 1 and under 0.6 of the peak within the range gathered.

| T (K) | Pair | Peak (Å) | Height | Minimum (Å) | Of the second round the first | Of the first round the second |
| --- | --- | --- | --- | --- | --- | --- |
| 300 | O–O | 2.83 | 7.4 | 3.40 | 8.00 | 8.00 |
| 600 | O–O | 2.83 | 5.5 | 3.40 | 8.00 | 8.00 |
| 900 | O–O | 2.83 | 4.8 | 3.40 | 8.00 | 8.00 |
| 1200 | O–O | 2.83 | 4.2 | 3.40 | 8.00 | 8.00 |
| 1500 | O–O | 2.83 | 3.7 | 3.45 | 8.04 | 8.04 |
| 300 | O–K | 2.78 | 8.8 | 3.50 | 4.00 | 12.00 |
| 600 | O–K | 2.78 | 6.7 | 3.75 | 4.00 | 12.00 |
| 900 | O–K | 2.83 | 5.5 | 3.90 | 4.00 | 12.00 |
| 1200 | O–K | 2.78 | 4.9 | 3.90 | 4.00 | 12.00 |
| 1500 | O–K | 2.78 | 4.3 | 3.90 | 4.00 | 12.00 |
| 300 | O–V | 1.68 | 12.5 | 2.15 | 0.34 | 4.03 |
| 600 | O–V | 1.68 | 10.2 | 3.00 | 0.50 | 6.00 |
| 900 | O–V | 1.68 | 8.8 | 3.00 | 0.50 | 6.00 |
| 1200 | O–V | 1.68 | 8.2 | 3.00 | 0.50 | 5.99 |
| 1500 | O–V | 1.68 | 7.4 | 3.00 | 0.50 | 5.97 |
| 300 | O–Nb | 1.98 | 13.8 | 2.55 | 0.50 | 6.00 |
| 600 | O–Nb | 1.98 | 10.7 | 2.55 | 0.50 | 6.00 |
| 900 | O–Nb | 1.98 | 8.7 | 2.70 | 0.50 | 6.00 |
| 1200 | O–Nb | 1.98 | 7.7 | 2.85 | 0.50 | 6.00 |
| 1500 | O–Nb | 1.93 | 7.0 | 3.05 | 0.50 | 6.00 |
| 300 | O–Sb | 1.98 | 20.0 | 2.40 | 0.50 | 6.00 |
| 600 | O–Sb | 1.98 | 15.5 | 2.45 | 0.50 | 6.00 |
| 900 | O–Sb | 1.98 | 12.4 | 2.60 | 0.50 | 6.00 |
| 1200 | O–Sb | 1.98 | 10.2 | 2.75 | 0.50 | 6.00 |
| 1500 | O–Sb | 1.98 | 8.7 | 3.05 | 0.50 | 6.00 |
| 300 | O–Ta | 1.98 | 15.7 | 2.45 | 0.50 | 6.00 |
| 600 | O–Ta | 1.98 | 11.7 | 2.70 | 0.50 | 6.00 |
| 900 | O–Ta | 1.98 | 9.7 | 2.65 | 0.50 | 6.00 |
| 1200 | O–Ta | 1.98 | 8.5 | 2.80 | 0.50 | 6.00 |
| 1500 | O–Ta | 1.93 | 7.6 | 2.95 | 0.50 | 6.00 |
| 300 | K–K | 3.98 | 6.1 | 4.60 | 6.00 | 6.00 |
| 600 | K–K | 3.98 | 4.7 | 4.70 | 6.00 | 6.00 |
| 900 | K–K | 3.98 | 3.9 | 4.80 | 6.00 | 6.00 |
| 1200 | K–K | 4.03 | 3.3 | 4.85 | 6.00 | 6.00 |
| 1500 | K–K | 4.03 | 3.0 | 4.85 | 6.00 | 6.00 |
| 300 | K–V | 3.38 | 7.8 | 4.15 | 2.00 | 8.00 |
| 600 | K–V | 3.38 | 6.6 | 4.25 | 2.00 | 8.00 |
| 900 | K–V | 3.33 | 6.3 | 4.30 | 2.00 | 8.00 |
| 1200 | K–V | 3.33 | 5.9 | 4.50 | 2.00 | 8.00 |
| 1500 | K–V | 3.38 | 5.6 | 4.50 | 2.00 | 8.00 |
| 300 | K–Nb | 3.43 | 14.5 | 4.00 | 2.00 | 8.00 |
| 600 | K–Nb | 3.43 | 10.8 | 4.10 | 2.00 | 8.00 |
| 900 | K–Nb | 3.43 | 9.2 | 4.25 | 2.00 | 8.00 |
| 1200 | K–Nb | 3.43 | 8.0 | 4.30 | 2.00 | 8.00 |
| 1500 | K–Nb | 3.48 | 7.1 | 4.40 | 2.00 | 8.00 |
| 300 | K–Sb | 3.43 | 15.1 | 4.00 | 2.00 | 8.00 |
| 600 | K–Sb | 3.48 | 10.9 | 4.10 | 2.00 | 8.00 |
| 900 | K–Sb | 3.48 | 8.9 | 4.20 | 2.00 | 8.00 |
| 1200 | K–Sb | 3.43 | 7.8 | 4.35 | 2.00 | 8.00 |
| 1500 | K–Sb | 3.43 | 7.3 | 4.40 | 2.00 | 8.00 |
| 300 | K–Ta | 3.43 | 14.8 | 3.95 | 2.00 | 8.00 |
| 600 | K–Ta | 3.43 | 11.5 | 4.05 | 2.00 | 8.00 |
| 900 | K–Ta | 3.48 | 8.9 | 4.15 | 2.00 | 8.00 |
| 1200 | K–Ta | 3.48 | 8.1 | 4.35 | 2.00 | 8.00 |
| 1500 | K–Ta | 3.48 | 7.1 | 4.55 | 2.00 | 8.00 |
| 300 | V–V | 3.98 | 21.8 | 4.50 | 4.00 | 4.00 |
| 600 | V–V | 3.98 | 13.7 | 4.65 | 4.00 | 4.00 |
| 900 | V–V | 3.98 | 11.9 | 4.75 | 4.00 | 4.00 |
| 1200 | V–V | 3.98 | 11.0 | 4.85 | 4.00 | 4.00 |
| 1500 | V–V | 3.93 | 9.0 | 4.90 | 4.00 | 4.00 |
| 300 | V–Nb | 3.88 | 5.8 | 4.25 | 0.67 | 0.67 |
| 600 | V–Nb | 3.88 | 4.3 | 4.30 | 0.67 | 0.67 |
| 900 | V–Nb | 3.88 | 3.6 | 4.40 | 0.67 | 0.67 |
| 1200 | V–Nb | 3.93 | 3.4 | 4.50 | 0.67 | 0.67 |
| 1500 | V–Nb | 3.88 | 2.3 | 4.60 | 0.67 | 0.67 |
| 300 | V–Sb | 3.83 | 6.5 | 4.25 | 0.67 | 0.67 |
| 600 | V–Sb | 3.83 | 4.6 | 4.25 | 0.67 | 0.67 |
| 900 | V–Sb | 3.88 | 4.2 | 4.35 | 0.67 | 0.67 |
| 1200 | V–Sb | 3.88 | 3.5 | 4.45 | 0.67 | 0.67 |
| 1500 | V–Sb | 3.93 | 2.6 | 4.65 | 0.67 | 0.67 |
| 300 | V–Ta | 3.83 | 6.3 | 4.20 | 0.67 | 0.67 |
| 600 | V–Ta | 3.88 | 4.5 | 4.25 | 0.67 | 0.67 |
| 900 | V–Ta | 3.88 | 4.0 | 4.40 | 0.67 | 0.67 |
| 1200 | V–Ta | 3.93 | 3.3 | 4.55 | 0.67 | 0.67 |
| 1500 | V–Ta | 3.88 | 2.9 | 4.60 | 0.67 | 0.67 |
| 300 | Nb–Sb | 3.98 | 24.0 | 4.35 | 2.67 | 2.67 |
| 600 | Nb–Sb | 3.98 | 17.2 | 4.45 | 2.67 | 2.67 |
| 900 | Nb–Sb | 4.03 | 14.0 | 4.55 | 2.67 | 2.67 |
| 1200 | Nb–Sb | 4.03 | 12.2 | 4.70 | 2.67 | 2.67 |
| 1500 | Nb–Sb | 4.03 | 10.7 | 4.70 | 2.67 | 2.67 |
| 300 | Nb–Ta | 3.98 | 23.1 | 4.35 | 2.67 | 2.67 |
| 600 | Nb–Ta | 3.98 | 17.2 | 4.50 | 2.67 | 2.67 |
| 900 | Nb–Ta | 4.03 | 14.6 | 4.50 | 2.67 | 2.67 |
| 1200 | Nb–Ta | 4.03 | 11.9 | 4.60 | 2.67 | 2.67 |
| 1500 | Nb–Ta | 4.03 | 10.9 | 4.80 | 2.67 | 2.67 |
| 300 | Sb–Ta | 3.98 | 25.0 | 4.35 | 2.67 | 2.67 |
| 600 | Sb–Ta | 3.98 | 18.7 | 4.40 | 2.67 | 2.67 |
| 900 | Sb–Ta | 3.98 | 14.7 | 4.55 | 2.67 | 2.67 |
| 1200 | Sb–Ta | 3.98 | 13.1 | 4.60 | 2.67 | 2.67 |
| 1500 | Sb–Ta | 4.03 | 11.3 | 4.75 | 2.67 | 2.67 |

### Vibrational spectra

Each element's spectrum is the power of the Fourier transform of its velocities, in overlapping windows of 4 ps, with the frequencies corrected for the time step. For comparison the 1080 harmonic modes of the same box were found at 0 K by finite displacements, up to 28.1 THz, and none is imaginary beyond 0.3i THz. The difference between the two is from expansion and anharmonic motion.

The spectrum of O in 1/THz, smoothed by a Gaussian of σ = 0.30 THz, up to 32.2 THz and without the empty rows:

| THz | Harmonic | 300 K | 600 K | 900 K | 1200 K | 1500 K |
| --- | --- | --- | --- | --- | --- | --- |
| 0.25 | 0.001 | 0.000 | 0.000 | 0.000 | 0.000 | 0.000 |
| 1.25 | 0.001 | 0.000 | 0.000 | 0.000 | 0.001 | 0.001 |
| 1.75 | 0.001 | 0.001 | 0.001 | 0.002 | 0.002 | 0.003 |
| 2.25 | 0.003 | 0.004 | 0.004 | 0.005 | 0.006 | 0.007 |
| 2.75 | 0.005 | 0.006 | 0.008 | 0.008 | 0.009 | 0.012 |
| 3.25 | 0.010 | 0.011 | 0.013 | 0.014 | 0.014 | 0.016 |
| 3.75 | 0.015 | 0.014 | 0.014 | 0.017 | 0.017 | 0.018 |
| 4.25 | 0.022 | 0.018 | 0.018 | 0.022 | 0.023 | 0.024 |
| 4.75 | 0.040 | 0.033 | 0.029 | 0.031 | 0.031 | 0.031 |
| 5.25 | 0.039 | 0.040 | 0.038 | 0.036 | 0.038 | 0.039 |
| 5.75 | 0.040 | 0.039 | 0.045 | 0.042 | 0.046 | 0.049 |
| 6.25 | 0.071 | 0.063 | 0.064 | 0.060 | 0.061 | 0.063 |
| 6.75 | 0.095 | 0.087 | 0.090 | 0.080 | 0.080 | 0.077 |
| 7.25 | 0.071 | 0.073 | 0.078 | 0.076 | 0.081 | 0.078 |
| 7.75 | 0.069 | 0.075 | 0.072 | 0.076 | 0.077 | 0.077 |
| 8.25 | 0.074 | 0.079 | 0.078 | 0.075 | 0.077 | 0.079 |
| 8.75 | 0.069 | 0.071 | 0.076 | 0.075 | 0.079 | 0.082 |
| 9.25 | 0.071 | 0.073 | 0.079 | 0.080 | 0.083 | 0.088 |
| 9.75 | 0.075 | 0.079 | 0.083 | 0.087 | 0.084 | 0.085 |
| 10.25 | 0.088 | 0.083 | 0.079 | 0.083 | 0.079 | 0.077 |
| 10.75 | 0.072 | 0.072 | 0.074 | 0.074 | 0.075 | 0.075 |
| 11.25 | 0.064 | 0.065 | 0.070 | 0.069 | 0.074 | 0.077 |
| 11.75 | 0.066 | 0.073 | 0.073 | 0.073 | 0.079 | 0.081 |
| 12.25 | 0.072 | 0.077 | 0.074 | 0.075 | 0.079 | 0.082 |
| 12.75 | 0.060 | 0.071 | 0.077 | 0.080 | 0.080 | 0.081 |
| 13.25 | 0.081 | 0.086 | 0.084 | 0.080 | 0.076 | 0.069 |
| 13.75 | 0.070 | 0.065 | 0.061 | 0.056 | 0.052 | 0.047 |
| 14.25 | 0.024 | 0.034 | 0.036 | 0.038 | 0.036 | 0.035 |
| 14.75 | 0.045 | 0.036 | 0.035 | 0.035 | 0.034 | 0.031 |
| 15.25 | 0.059 | 0.044 | 0.036 | 0.034 | 0.033 | 0.030 |
| 15.75 | 0.041 | 0.040 | 0.033 | 0.032 | 0.031 | 0.029 |
| 16.25 | 0.029 | 0.033 | 0.030 | 0.030 | 0.029 | 0.029 |
| 16.75 | 0.023 | 0.026 | 0.028 | 0.028 | 0.029 | 0.027 |
| 17.25 | 0.020 | 0.023 | 0.026 | 0.027 | 0.028 | 0.025 |
| 17.75 | 0.021 | 0.024 | 0.026 | 0.027 | 0.026 | 0.023 |
| 18.25 | 0.019 | 0.028 | 0.028 | 0.025 | 0.023 | 0.021 |
| 18.75 | 0.030 | 0.032 | 0.025 | 0.022 | 0.019 | 0.018 |
| 19.25 | 0.045 | 0.026 | 0.020 | 0.018 | 0.015 | 0.016 |
| 19.75 | 0.021 | 0.017 | 0.015 | 0.014 | 0.014 | 0.014 |
| 20.25 | 0.018 | 0.012 | 0.012 | 0.012 | 0.012 | 0.013 |
| 20.75 | 0.007 | 0.007 | 0.009 | 0.010 | 0.011 | 0.012 |
| 21.25 | 0.001 | 0.005 | 0.007 | 0.009 | 0.010 | 0.012 |
| 21.75 | 0.001 | 0.005 | 0.007 | 0.009 | 0.010 | 0.012 |
| 22.25 | 0.002 | 0.004 | 0.006 | 0.009 | 0.011 | 0.013 |
| 22.75 | 0.000 | 0.004 | 0.007 | 0.010 | 0.013 | 0.014 |
| 23.25 | 0.002 | 0.007 | 0.011 | 0.014 | 0.016 | 0.017 |
| 23.75 | 0.007 | 0.012 | 0.015 | 0.018 | 0.019 | 0.020 |
| 24.25 | 0.011 | 0.017 | 0.019 | 0.022 | 0.022 | 0.022 |
| 24.75 | 0.020 | 0.025 | 0.024 | 0.025 | 0.023 | 0.022 |
| 25.25 | 0.038 | 0.031 | 0.028 | 0.027 | 0.023 | 0.022 |
| 25.75 | 0.041 | 0.032 | 0.028 | 0.027 | 0.024 | 0.022 |
| 26.25 | 0.034 | 0.028 | 0.027 | 0.026 | 0.023 | 0.021 |
| 26.75 | 0.034 | 0.028 | 0.027 | 0.025 | 0.021 | 0.018 |
| 27.25 | 0.023 | 0.025 | 0.023 | 0.020 | 0.016 | 0.013 |
| 27.75 | 0.021 | 0.020 | 0.014 | 0.011 | 0.009 | 0.008 |
| 28.25 | 0.013 | 0.007 | 0.006 | 0.005 | 0.005 | 0.005 |
| 28.75 | 0.001 | 0.002 | 0.002 | 0.003 | 0.003 | 0.003 |
| 29.25 | 0.000 | 0.001 | 0.002 | 0.002 | 0.002 | 0.003 |
| 29.75 | 0.000 | 0.001 | 0.001 | 0.002 | 0.002 | 0.002 |
| 30.25 | 0.000 | 0.001 | 0.001 | 0.001 | 0.001 | 0.002 |
| 30.75 | 0.000 | 0.000 | 0.001 | 0.001 | 0.001 | 0.001 |
| 31.25 | 0.000 | 0.000 | 0.001 | 0.001 | 0.001 | 0.001 |
| 31.75 | 0.000 | 0.000 | 0.001 | 0.001 | 0.001 | 0.001 |
| 32.25 | 0.000 | 0.000 | 0.000 | 0.001 | 0.001 | 0.001 |

The spectrum of K in 1/THz, smoothed by a Gaussian of σ = 0.30 THz, up to 32.2 THz and without the empty rows:

| THz | Harmonic | 300 K | 600 K | 900 K | 1200 K | 1500 K |
| --- | --- | --- | --- | --- | --- | --- |
| 0.25 | 0.003 | 0.000 | 0.000 | 0.000 | 0.000 | 0.000 |
| 0.75 | 0.001 | 0.000 | 0.000 | 0.000 | 0.000 | 0.001 |
| 1.25 | 0.002 | 0.000 | 0.001 | 0.001 | 0.001 | 0.002 |
| 1.75 | 0.004 | 0.004 | 0.004 | 0.005 | 0.007 | 0.010 |
| 2.25 | 0.010 | 0.013 | 0.014 | 0.015 | 0.017 | 0.022 |
| 2.75 | 0.017 | 0.020 | 0.026 | 0.027 | 0.028 | 0.034 |
| 3.25 | 0.034 | 0.037 | 0.043 | 0.046 | 0.045 | 0.051 |
| 3.75 | 0.050 | 0.053 | 0.056 | 0.065 | 0.068 | 0.076 |
| 4.25 | 0.103 | 0.100 | 0.109 | 0.132 | 0.141 | 0.151 |
| 4.75 | 0.299 | 0.283 | 0.273 | 0.283 | 0.281 | 0.281 |
| 5.25 | 0.528 | 0.492 | 0.442 | 0.430 | 0.404 | 0.393 |
| 5.75 | 0.373 | 0.385 | 0.377 | 0.359 | 0.359 | 0.344 |
| 6.25 | 0.223 | 0.237 | 0.247 | 0.237 | 0.242 | 0.236 |
| 6.75 | 0.163 | 0.169 | 0.178 | 0.167 | 0.168 | 0.157 |
| 7.25 | 0.088 | 0.090 | 0.097 | 0.093 | 0.091 | 0.086 |
| 7.75 | 0.038 | 0.042 | 0.046 | 0.047 | 0.046 | 0.047 |
| 8.25 | 0.021 | 0.024 | 0.026 | 0.026 | 0.027 | 0.028 |
| 8.75 | 0.011 | 0.013 | 0.015 | 0.015 | 0.016 | 0.018 |
| 9.25 | 0.007 | 0.008 | 0.009 | 0.011 | 0.011 | 0.012 |
| 9.75 | 0.005 | 0.006 | 0.007 | 0.008 | 0.008 | 0.009 |
| 10.25 | 0.004 | 0.004 | 0.005 | 0.006 | 0.006 | 0.007 |
| 10.75 | 0.002 | 0.003 | 0.004 | 0.004 | 0.005 | 0.005 |
| 11.25 | 0.002 | 0.002 | 0.003 | 0.003 | 0.004 | 0.004 |
| 11.75 | 0.001 | 0.002 | 0.002 | 0.003 | 0.003 | 0.004 |
| 12.25 | 0.001 | 0.001 | 0.002 | 0.002 | 0.003 | 0.003 |
| 12.75 | 0.001 | 0.001 | 0.002 | 0.002 | 0.003 | 0.003 |
| 13.25 | 0.001 | 0.002 | 0.002 | 0.002 | 0.003 | 0.003 |
| 13.75 | 0.002 | 0.002 | 0.002 | 0.002 | 0.002 | 0.002 |
| 14.25 | 0.001 | 0.001 | 0.001 | 0.001 | 0.001 | 0.001 |
| 14.75 | 0.000 | 0.000 | 0.001 | 0.001 | 0.001 | 0.001 |
| 15.25 | 0.000 | 0.000 | 0.001 | 0.001 | 0.001 | 0.001 |
| 15.75 | 0.000 | 0.000 | 0.000 | 0.001 | 0.001 | 0.001 |
| 16.25 | 0.000 | 0.000 | 0.000 | 0.001 | 0.001 | 0.001 |
| 16.75 | 0.000 | 0.000 | 0.000 | 0.000 | 0.001 | 0.001 |
| 17.25 | 0.000 | 0.000 | 0.000 | 0.000 | 0.001 | 0.001 |
| 17.75 | 0.000 | 0.000 | 0.000 | 0.000 | 0.000 | 0.001 |
| 18.25 | 0.000 | 0.000 | 0.000 | 0.000 | 0.000 | 0.001 |

The spectrum of V in 1/THz, smoothed by a Gaussian of σ = 0.30 THz, up to 32.2 THz and without the empty rows:

| THz | Harmonic | 300 K | 600 K | 900 K | 1200 K | 1500 K |
| --- | --- | --- | --- | --- | --- | --- |
| 0.25 | 0.004 | 0.000 | 0.000 | 0.000 | 0.000 | 0.000 |
| 0.75 | 0.005 | 0.000 | 0.000 | 0.001 | 0.001 | 0.002 |
| 1.25 | 0.019 | 0.002 | 0.002 | 0.002 | 0.004 | 0.006 |
| 1.75 | 0.023 | 0.012 | 0.011 | 0.012 | 0.016 | 0.025 |
| 2.25 | 0.043 | 0.042 | 0.037 | 0.038 | 0.043 | 0.056 |
| 2.75 | 0.045 | 0.065 | 0.073 | 0.074 | 0.072 | 0.091 |
| 3.25 | 0.091 | 0.099 | 0.109 | 0.113 | 0.101 | 0.114 |
| 3.75 | 0.108 | 0.102 | 0.102 | 0.114 | 0.109 | 0.097 |
| 4.25 | 0.090 | 0.080 | 0.084 | 0.096 | 0.099 | 0.092 |
| 4.75 | 0.081 | 0.075 | 0.076 | 0.085 | 0.092 | 0.091 |
| 5.25 | 0.070 | 0.069 | 0.074 | 0.075 | 0.086 | 0.081 |
| 5.75 | 0.082 | 0.075 | 0.083 | 0.076 | 0.080 | 0.078 |
| 6.25 | 0.075 | 0.072 | 0.075 | 0.070 | 0.068 | 0.070 |
| 6.75 | 0.053 | 0.055 | 0.056 | 0.059 | 0.061 | 0.065 |
| 7.25 | 0.048 | 0.049 | 0.053 | 0.057 | 0.058 | 0.061 |
| 7.75 | 0.049 | 0.051 | 0.058 | 0.058 | 0.055 | 0.058 |
| 8.25 | 0.053 | 0.056 | 0.061 | 0.054 | 0.054 | 0.053 |
| 8.75 | 0.055 | 0.051 | 0.054 | 0.046 | 0.049 | 0.049 |
| 9.25 | 0.042 | 0.038 | 0.041 | 0.043 | 0.045 | 0.046 |
| 9.75 | 0.023 | 0.034 | 0.039 | 0.049 | 0.051 | 0.049 |
| 10.25 | 0.037 | 0.050 | 0.051 | 0.053 | 0.054 | 0.048 |
| 10.75 | 0.054 | 0.068 | 0.065 | 0.054 | 0.049 | 0.044 |
| 11.25 | 0.072 | 0.069 | 0.059 | 0.046 | 0.043 | 0.042 |
| 11.75 | 0.066 | 0.053 | 0.047 | 0.043 | 0.046 | 0.042 |
| 12.25 | 0.048 | 0.049 | 0.047 | 0.046 | 0.047 | 0.041 |
| 12.75 | 0.048 | 0.056 | 0.049 | 0.046 | 0.044 | 0.038 |
| 13.25 | 0.054 | 0.052 | 0.046 | 0.044 | 0.042 | 0.035 |
| 13.75 | 0.044 | 0.045 | 0.044 | 0.040 | 0.038 | 0.031 |
| 14.25 | 0.038 | 0.042 | 0.039 | 0.029 | 0.028 | 0.023 |
| 14.75 | 0.043 | 0.035 | 0.025 | 0.020 | 0.020 | 0.019 |
| 15.25 | 0.027 | 0.019 | 0.015 | 0.015 | 0.017 | 0.016 |
| 15.75 | 0.009 | 0.012 | 0.012 | 0.013 | 0.014 | 0.014 |
| 16.25 | 0.003 | 0.010 | 0.011 | 0.013 | 0.012 | 0.014 |
| 16.75 | 0.005 | 0.009 | 0.010 | 0.011 | 0.012 | 0.012 |
| 17.25 | 0.007 | 0.008 | 0.009 | 0.011 | 0.012 | 0.012 |
| 17.75 | 0.008 | 0.008 | 0.009 | 0.011 | 0.012 | 0.012 |
| 18.25 | 0.008 | 0.008 | 0.010 | 0.012 | 0.013 | 0.012 |
| 18.75 | 0.011 | 0.010 | 0.012 | 0.013 | 0.012 | 0.012 |
| 19.25 | 0.014 | 0.013 | 0.013 | 0.013 | 0.011 | 0.012 |
| 19.75 | 0.010 | 0.014 | 0.013 | 0.011 | 0.010 | 0.011 |
| 20.25 | 0.019 | 0.011 | 0.010 | 0.009 | 0.010 | 0.010 |
| 20.75 | 0.007 | 0.007 | 0.007 | 0.008 | 0.009 | 0.010 |
| 21.25 | 0.001 | 0.005 | 0.007 | 0.009 | 0.009 | 0.011 |
| 21.75 | 0.002 | 0.006 | 0.008 | 0.009 | 0.010 | 0.012 |
| 22.25 | 0.005 | 0.006 | 0.008 | 0.009 | 0.013 | 0.014 |
| 22.75 | 0.002 | 0.007 | 0.011 | 0.013 | 0.015 | 0.017 |
| 23.25 | 0.009 | 0.015 | 0.018 | 0.021 | 0.019 | 0.020 |
| 23.75 | 0.024 | 0.027 | 0.024 | 0.023 | 0.022 | 0.023 |
| 24.25 | 0.030 | 0.027 | 0.022 | 0.025 | 0.025 | 0.024 |
| 24.75 | 0.019 | 0.024 | 0.025 | 0.031 | 0.026 | 0.024 |
| 25.25 | 0.026 | 0.035 | 0.031 | 0.029 | 0.022 | 0.022 |
| 25.75 | 0.042 | 0.031 | 0.027 | 0.022 | 0.020 | 0.022 |
| 26.25 | 0.020 | 0.019 | 0.019 | 0.021 | 0.023 | 0.027 |
| 26.75 | 0.013 | 0.020 | 0.023 | 0.031 | 0.031 | 0.027 |
| 27.25 | 0.022 | 0.038 | 0.036 | 0.032 | 0.027 | 0.021 |
| 27.75 | 0.052 | 0.043 | 0.028 | 0.018 | 0.014 | 0.011 |
| 28.25 | 0.034 | 0.015 | 0.009 | 0.006 | 0.006 | 0.006 |
| 28.75 | 0.003 | 0.002 | 0.003 | 0.003 | 0.003 | 0.004 |
| 29.25 | 0.000 | 0.001 | 0.001 | 0.002 | 0.002 | 0.002 |
| 29.75 | 0.000 | 0.001 | 0.001 | 0.001 | 0.001 | 0.002 |
| 30.25 | 0.000 | 0.000 | 0.001 | 0.001 | 0.001 | 0.001 |
| 30.75 | 0.000 | 0.000 | 0.001 | 0.001 | 0.001 | 0.001 |
| 31.25 | 0.000 | 0.000 | 0.001 | 0.001 | 0.001 | 0.001 |
| 31.75 | 0.000 | 0.000 | 0.000 | 0.001 | 0.001 | 0.001 |
| 32.25 | 0.000 | 0.000 | 0.000 | 0.000 | 0.001 | 0.001 |

The spectrum of Nb in 1/THz, smoothed by a Gaussian of σ = 0.30 THz, up to 32.2 THz and without the empty rows:

| THz | Harmonic | 300 K | 600 K | 900 K | 1200 K | 1500 K |
| --- | --- | --- | --- | --- | --- | --- |
| 0.25 | 0.006 | 0.000 | 0.000 | 0.000 | 0.000 | 0.000 |
| 0.75 | 0.010 | 0.000 | 0.001 | 0.001 | 0.001 | 0.002 |
| 1.25 | 0.040 | 0.003 | 0.003 | 0.004 | 0.005 | 0.007 |
| 1.75 | 0.045 | 0.024 | 0.020 | 0.021 | 0.024 | 0.031 |
| 2.25 | 0.075 | 0.071 | 0.061 | 0.057 | 0.060 | 0.068 |
| 2.75 | 0.082 | 0.096 | 0.099 | 0.089 | 0.087 | 0.091 |
| 3.25 | 0.090 | 0.095 | 0.105 | 0.102 | 0.103 | 0.104 |
| 3.75 | 0.058 | 0.071 | 0.076 | 0.086 | 0.096 | 0.102 |
| 4.25 | 0.067 | 0.075 | 0.089 | 0.119 | 0.122 | 0.131 |
| 4.75 | 0.105 | 0.116 | 0.127 | 0.140 | 0.145 | 0.144 |
| 5.25 | 0.090 | 0.105 | 0.107 | 0.108 | 0.114 | 0.113 |
| 5.75 | 0.053 | 0.074 | 0.082 | 0.085 | 0.083 | 0.090 |
| 6.25 | 0.082 | 0.094 | 0.096 | 0.096 | 0.095 | 0.100 |
| 6.75 | 0.096 | 0.106 | 0.112 | 0.112 | 0.117 | 0.118 |
| 7.25 | 0.107 | 0.113 | 0.116 | 0.124 | 0.119 | 0.120 |
| 7.75 | 0.115 | 0.126 | 0.116 | 0.118 | 0.114 | 0.104 |
| 8.25 | 0.118 | 0.123 | 0.113 | 0.097 | 0.101 | 0.091 |
| 8.75 | 0.109 | 0.100 | 0.097 | 0.086 | 0.089 | 0.079 |
| 9.25 | 0.098 | 0.093 | 0.087 | 0.083 | 0.073 | 0.066 |
| 9.75 | 0.100 | 0.080 | 0.070 | 0.065 | 0.057 | 0.052 |
| 10.25 | 0.071 | 0.056 | 0.053 | 0.050 | 0.048 | 0.044 |
| 10.75 | 0.047 | 0.049 | 0.047 | 0.044 | 0.041 | 0.040 |
| 11.25 | 0.047 | 0.047 | 0.040 | 0.038 | 0.033 | 0.032 |
| 11.75 | 0.038 | 0.034 | 0.031 | 0.031 | 0.029 | 0.028 |
| 12.25 | 0.024 | 0.025 | 0.027 | 0.029 | 0.027 | 0.027 |
| 12.75 | 0.024 | 0.027 | 0.030 | 0.031 | 0.032 | 0.030 |
| 13.25 | 0.046 | 0.048 | 0.046 | 0.040 | 0.038 | 0.031 |
| 13.75 | 0.076 | 0.053 | 0.046 | 0.034 | 0.028 | 0.022 |
| 14.25 | 0.026 | 0.024 | 0.022 | 0.018 | 0.016 | 0.014 |
| 14.75 | 0.011 | 0.011 | 0.011 | 0.010 | 0.010 | 0.010 |
| 15.25 | 0.006 | 0.006 | 0.007 | 0.007 | 0.008 | 0.008 |
| 15.75 | 0.002 | 0.004 | 0.005 | 0.005 | 0.007 | 0.008 |
| 16.25 | 0.001 | 0.003 | 0.004 | 0.005 | 0.006 | 0.007 |
| 16.75 | 0.001 | 0.003 | 0.003 | 0.004 | 0.005 | 0.006 |
| 17.25 | 0.001 | 0.003 | 0.003 | 0.004 | 0.005 | 0.005 |
| 17.75 | 0.001 | 0.003 | 0.003 | 0.003 | 0.004 | 0.005 |
| 18.25 | 0.001 | 0.002 | 0.003 | 0.003 | 0.004 | 0.004 |
| 18.75 | 0.001 | 0.002 | 0.002 | 0.003 | 0.003 | 0.004 |
| 19.25 | 0.001 | 0.002 | 0.002 | 0.003 | 0.003 | 0.004 |
| 19.75 | 0.001 | 0.001 | 0.002 | 0.003 | 0.003 | 0.004 |
| 20.25 | 0.000 | 0.001 | 0.002 | 0.002 | 0.003 | 0.004 |
| 20.75 | 0.000 | 0.001 | 0.002 | 0.002 | 0.003 | 0.003 |
| 21.25 | 0.000 | 0.001 | 0.001 | 0.002 | 0.003 | 0.003 |
| 21.75 | 0.000 | 0.001 | 0.001 | 0.002 | 0.003 | 0.003 |
| 22.25 | 0.000 | 0.001 | 0.001 | 0.002 | 0.002 | 0.003 |
| 22.75 | 0.000 | 0.001 | 0.001 | 0.002 | 0.003 | 0.003 |
| 23.25 | 0.000 | 0.001 | 0.002 | 0.002 | 0.003 | 0.003 |
| 23.75 | 0.000 | 0.001 | 0.002 | 0.003 | 0.003 | 0.004 |
| 24.25 | 0.000 | 0.002 | 0.003 | 0.003 | 0.003 | 0.003 |
| 24.75 | 0.003 | 0.004 | 0.004 | 0.003 | 0.003 | 0.003 |
| 25.25 | 0.007 | 0.005 | 0.004 | 0.003 | 0.003 | 0.003 |
| 25.75 | 0.003 | 0.003 | 0.003 | 0.003 | 0.003 | 0.003 |
| 26.25 | 0.002 | 0.002 | 0.003 | 0.002 | 0.002 | 0.002 |
| 26.75 | 0.003 | 0.002 | 0.002 | 0.002 | 0.002 | 0.002 |
| 27.25 | 0.002 | 0.002 | 0.001 | 0.001 | 0.001 | 0.001 |
| 27.75 | 0.001 | 0.001 | 0.001 | 0.001 | 0.001 | 0.001 |
| 28.25 | 0.000 | 0.000 | 0.000 | 0.001 | 0.001 | 0.001 |
| 28.75 | 0.000 | 0.000 | 0.000 | 0.000 | 0.001 | 0.001 |
| 29.25 | 0.000 | 0.000 | 0.000 | 0.000 | 0.001 | 0.001 |
| 29.75 | 0.000 | 0.000 | 0.000 | 0.000 | 0.000 | 0.001 |

The spectrum of Sb in 1/THz, smoothed by a Gaussian of σ = 0.30 THz, up to 32.2 THz and without the empty rows:

| THz | Harmonic | 300 K | 600 K | 900 K | 1200 K | 1500 K |
| --- | --- | --- | --- | --- | --- | --- |
| 0.25 | 0.008 | 0.000 | 0.000 | 0.000 | 0.000 | 0.000 |
| 0.75 | 0.004 | 0.000 | 0.000 | 0.001 | 0.001 | 0.001 |
| 1.25 | 0.015 | 0.002 | 0.002 | 0.003 | 0.004 | 0.006 |
| 1.75 | 0.026 | 0.017 | 0.017 | 0.017 | 0.022 | 0.030 |
| 2.25 | 0.051 | 0.053 | 0.051 | 0.049 | 0.055 | 0.066 |
| 2.75 | 0.056 | 0.069 | 0.078 | 0.075 | 0.077 | 0.088 |
| 3.25 | 0.058 | 0.071 | 0.088 | 0.094 | 0.096 | 0.108 |
| 3.75 | 0.049 | 0.062 | 0.075 | 0.091 | 0.105 | 0.118 |
| 4.25 | 0.080 | 0.078 | 0.098 | 0.128 | 0.142 | 0.161 |
| 4.75 | 0.118 | 0.124 | 0.136 | 0.158 | 0.162 | 0.178 |
| 5.25 | 0.127 | 0.143 | 0.140 | 0.146 | 0.145 | 0.142 |
| 5.75 | 0.110 | 0.127 | 0.124 | 0.125 | 0.120 | 0.113 |
| 6.25 | 0.145 | 0.142 | 0.131 | 0.127 | 0.124 | 0.113 |
| 6.75 | 0.135 | 0.131 | 0.126 | 0.120 | 0.126 | 0.114 |
| 7.25 | 0.108 | 0.101 | 0.104 | 0.102 | 0.107 | 0.100 |
| 7.75 | 0.095 | 0.099 | 0.104 | 0.100 | 0.105 | 0.095 |
| 8.25 | 0.116 | 0.118 | 0.113 | 0.102 | 0.105 | 0.092 |
| 8.75 | 0.124 | 0.126 | 0.117 | 0.107 | 0.097 | 0.083 |
| 9.25 | 0.122 | 0.124 | 0.111 | 0.098 | 0.079 | 0.068 |
| 9.75 | 0.109 | 0.093 | 0.080 | 0.071 | 0.057 | 0.052 |
| 10.25 | 0.076 | 0.061 | 0.053 | 0.049 | 0.043 | 0.039 |
| 10.75 | 0.046 | 0.047 | 0.040 | 0.037 | 0.034 | 0.032 |
| 11.25 | 0.036 | 0.037 | 0.031 | 0.028 | 0.026 | 0.026 |
| 11.75 | 0.026 | 0.024 | 0.022 | 0.021 | 0.020 | 0.021 |
| 12.25 | 0.015 | 0.017 | 0.018 | 0.018 | 0.018 | 0.019 |
| 12.75 | 0.014 | 0.017 | 0.020 | 0.020 | 0.021 | 0.020 |
| 13.25 | 0.028 | 0.030 | 0.029 | 0.025 | 0.024 | 0.019 |
| 13.75 | 0.041 | 0.030 | 0.026 | 0.019 | 0.016 | 0.013 |
| 14.25 | 0.013 | 0.012 | 0.011 | 0.009 | 0.008 | 0.008 |
| 14.75 | 0.005 | 0.005 | 0.005 | 0.005 | 0.005 | 0.005 |
| 15.25 | 0.002 | 0.002 | 0.003 | 0.003 | 0.004 | 0.004 |
| 15.75 | 0.001 | 0.001 | 0.002 | 0.002 | 0.003 | 0.004 |
| 16.25 | 0.000 | 0.001 | 0.001 | 0.002 | 0.003 | 0.003 |
| 16.75 | 0.000 | 0.001 | 0.001 | 0.002 | 0.002 | 0.003 |
| 17.25 | 0.000 | 0.001 | 0.001 | 0.002 | 0.002 | 0.003 |
| 17.75 | 0.000 | 0.001 | 0.002 | 0.002 | 0.003 | 0.003 |
| 18.25 | 0.001 | 0.002 | 0.002 | 0.003 | 0.003 | 0.003 |
| 18.75 | 0.002 | 0.003 | 0.003 | 0.002 | 0.003 | 0.003 |
| 19.25 | 0.005 | 0.003 | 0.002 | 0.002 | 0.002 | 0.003 |
| 19.75 | 0.003 | 0.002 | 0.002 | 0.002 | 0.002 | 0.002 |
| 20.25 | 0.002 | 0.001 | 0.002 | 0.002 | 0.002 | 0.002 |
| 20.75 | 0.001 | 0.001 | 0.001 | 0.001 | 0.002 | 0.002 |
| 21.25 | 0.000 | 0.001 | 0.001 | 0.001 | 0.001 | 0.002 |
| 21.75 | 0.000 | 0.001 | 0.001 | 0.001 | 0.001 | 0.002 |
| 22.25 | 0.000 | 0.000 | 0.001 | 0.001 | 0.001 | 0.002 |
| 22.75 | 0.000 | 0.000 | 0.001 | 0.001 | 0.001 | 0.002 |
| 23.25 | 0.000 | 0.000 | 0.001 | 0.001 | 0.002 | 0.002 |
| 23.75 | 0.000 | 0.001 | 0.001 | 0.001 | 0.002 | 0.002 |
| 24.25 | 0.000 | 0.001 | 0.001 | 0.002 | 0.002 | 0.002 |
| 24.75 | 0.001 | 0.002 | 0.002 | 0.002 | 0.002 | 0.002 |
| 25.25 | 0.002 | 0.002 | 0.003 | 0.003 | 0.002 | 0.002 |
| 25.75 | 0.004 | 0.004 | 0.003 | 0.003 | 0.002 | 0.002 |
| 26.25 | 0.004 | 0.003 | 0.003 | 0.003 | 0.002 | 0.002 |
| 26.75 | 0.004 | 0.003 | 0.002 | 0.002 | 0.001 | 0.001 |
| 27.25 | 0.002 | 0.002 | 0.001 | 0.001 | 0.001 | 0.001 |
| 27.75 | 0.001 | 0.001 | 0.001 | 0.001 | 0.001 | 0.001 |
| 28.25 | 0.000 | 0.000 | 0.000 | 0.000 | 0.001 | 0.001 |

The spectrum of Ta in 1/THz, smoothed by a Gaussian of σ = 0.30 THz, up to 32.2 THz and without the empty rows:

| THz | Harmonic | 300 K | 600 K | 900 K | 1200 K | 1500 K |
| --- | --- | --- | --- | --- | --- | --- |
| 0.25 | 0.012 | 0.000 | 0.000 | 0.000 | 0.000 | 0.001 |
| 0.75 | 0.014 | 0.001 | 0.001 | 0.002 | 0.002 | 0.003 |
| 1.25 | 0.054 | 0.006 | 0.006 | 0.008 | 0.010 | 0.014 |
| 1.75 | 0.089 | 0.049 | 0.044 | 0.047 | 0.053 | 0.071 |
| 2.25 | 0.170 | 0.158 | 0.143 | 0.141 | 0.148 | 0.172 |
| 2.75 | 0.205 | 0.245 | 0.256 | 0.254 | 0.249 | 0.263 |
| 3.25 | 0.265 | 0.299 | 0.301 | 0.315 | 0.294 | 0.290 |
| 3.75 | 0.173 | 0.213 | 0.200 | 0.199 | 0.195 | 0.210 |
| 4.25 | 0.094 | 0.109 | 0.123 | 0.139 | 0.148 | 0.160 |
| 4.75 | 0.109 | 0.109 | 0.123 | 0.130 | 0.140 | 0.126 |
| 5.25 | 0.081 | 0.089 | 0.096 | 0.096 | 0.102 | 0.083 |
| 5.75 | 0.058 | 0.070 | 0.079 | 0.077 | 0.080 | 0.072 |
| 6.25 | 0.081 | 0.085 | 0.089 | 0.079 | 0.086 | 0.078 |
| 6.75 | 0.086 | 0.093 | 0.093 | 0.082 | 0.086 | 0.076 |
| 7.25 | 0.082 | 0.077 | 0.073 | 0.069 | 0.067 | 0.059 |
| 7.75 | 0.068 | 0.064 | 0.059 | 0.056 | 0.052 | 0.046 |
| 8.25 | 0.062 | 0.060 | 0.050 | 0.043 | 0.041 | 0.039 |
| 8.75 | 0.047 | 0.040 | 0.039 | 0.038 | 0.035 | 0.033 |
| 9.25 | 0.030 | 0.033 | 0.035 | 0.035 | 0.028 | 0.027 |
| 9.75 | 0.040 | 0.032 | 0.029 | 0.028 | 0.022 | 0.021 |
| 10.25 | 0.029 | 0.022 | 0.021 | 0.019 | 0.018 | 0.017 |
| 10.75 | 0.016 | 0.017 | 0.017 | 0.016 | 0.016 | 0.015 |
| 11.25 | 0.016 | 0.016 | 0.014 | 0.014 | 0.013 | 0.013 |
| 11.75 | 0.013 | 0.013 | 0.011 | 0.012 | 0.012 | 0.012 |
| 12.25 | 0.009 | 0.010 | 0.011 | 0.012 | 0.011 | 0.012 |
| 12.75 | 0.011 | 0.013 | 0.013 | 0.014 | 0.014 | 0.013 |
| 13.25 | 0.021 | 0.020 | 0.017 | 0.016 | 0.015 | 0.012 |
| 13.75 | 0.023 | 0.018 | 0.015 | 0.012 | 0.010 | 0.008 |
| 14.25 | 0.007 | 0.008 | 0.007 | 0.007 | 0.006 | 0.006 |
| 14.75 | 0.004 | 0.004 | 0.004 | 0.004 | 0.004 | 0.004 |
| 15.25 | 0.003 | 0.002 | 0.002 | 0.003 | 0.003 | 0.003 |
| 15.75 | 0.001 | 0.001 | 0.002 | 0.002 | 0.003 | 0.003 |
| 16.25 | 0.000 | 0.001 | 0.001 | 0.002 | 0.002 | 0.003 |
| 16.75 | 0.000 | 0.001 | 0.001 | 0.002 | 0.002 | 0.002 |
| 17.25 | 0.000 | 0.001 | 0.001 | 0.002 | 0.002 | 0.002 |
| 17.75 | 0.000 | 0.001 | 0.001 | 0.002 | 0.002 | 0.002 |
| 18.25 | 0.000 | 0.001 | 0.001 | 0.001 | 0.002 | 0.002 |
| 18.75 | 0.001 | 0.001 | 0.001 | 0.001 | 0.002 | 0.002 |
| 19.25 | 0.001 | 0.001 | 0.001 | 0.001 | 0.001 | 0.002 |
| 19.75 | 0.000 | 0.001 | 0.001 | 0.001 | 0.001 | 0.002 |
| 20.25 | 0.000 | 0.001 | 0.001 | 0.001 | 0.001 | 0.002 |
| 20.75 | 0.000 | 0.000 | 0.001 | 0.001 | 0.001 | 0.001 |
| 21.25 | 0.000 | 0.000 | 0.001 | 0.001 | 0.001 | 0.001 |
| 21.75 | 0.000 | 0.000 | 0.001 | 0.001 | 0.001 | 0.001 |
| 22.25 | 0.000 | 0.000 | 0.001 | 0.001 | 0.001 | 0.001 |
| 22.75 | 0.000 | 0.000 | 0.001 | 0.001 | 0.001 | 0.001 |
| 23.25 | 0.000 | 0.000 | 0.001 | 0.001 | 0.001 | 0.002 |
| 23.75 | 0.000 | 0.001 | 0.001 | 0.002 | 0.002 | 0.002 |
| 24.25 | 0.000 | 0.001 | 0.002 | 0.002 | 0.002 | 0.002 |
| 24.75 | 0.002 | 0.002 | 0.002 | 0.002 | 0.002 | 0.002 |
| 25.25 | 0.004 | 0.003 | 0.002 | 0.002 | 0.002 | 0.001 |
| 25.75 | 0.003 | 0.002 | 0.002 | 0.002 | 0.001 | 0.001 |
| 26.25 | 0.002 | 0.001 | 0.001 | 0.001 | 0.001 | 0.001 |
| 26.75 | 0.000 | 0.001 | 0.001 | 0.001 | 0.001 | 0.001 |
| 27.25 | 0.000 | 0.001 | 0.001 | 0.001 | 0.001 | 0.001 |

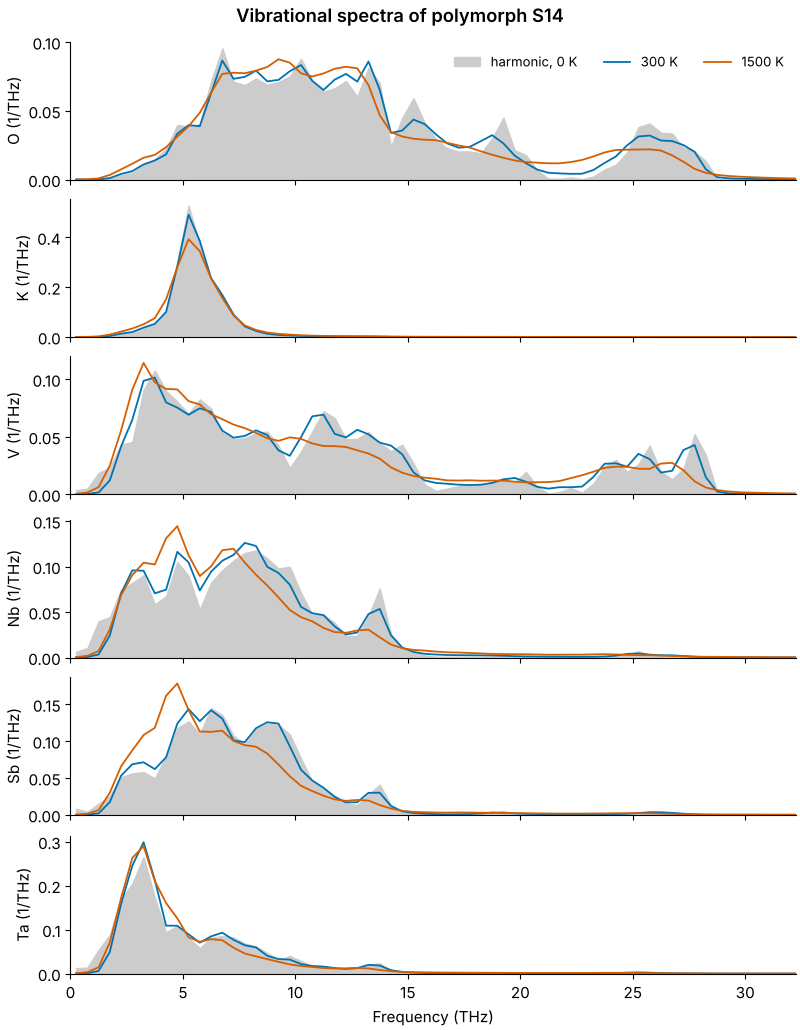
Each element's vibrational spectrum in polymorph S14, from its velocities at 300 and 1500 K, over the harmonic spectrum of the same box at 0 K (grey). Each curve has an area of 1.

Each element's mean frequency is the first moment of its spectrum before smoothing, from 0.2 THz to a quarter above the highest harmonic mode. Broad tails count in it, so it can rise while the peaks fall. The table has it in THz, with the error from the scatter between parts of the run, and its change from the harmonic one.

| Element | Harmonic | 300 K | 600 K | 900 K | 1200 K | 1500 K |
| --- | --- | --- | --- | --- | --- | --- |
| O | 12.88 | 12.90 ± 0.10 (+0.2%) | 12.76 ± 0.05 (−0.9%) | 12.79 ± 0.04 (−0.7%) | 12.60 ± 0.04 (−2.2%) | 12.46 ± 0.04 (−3.2%) |
| K | 5.60 | 5.66 ± 0.01 (+1.2%) | 5.70 ± 0.02 (+1.8%) | 5.67 ± 0.01 (+1.3%) | 5.69 ± 0.01 (+1.6%) | 5.66 ± 0.02 (+1.1%) |
| V | 11.08 | 11.34 ± 0.12 (+2.4%) | 10.98 ± 0.11 (−0.9%) | 10.86 ± 0.06 (−2.0%) | 10.70 ± 0.17 (−3.4%) | 10.50 ± 0.05 (−5.2%) |
| Nb | 7.52 | 7.67 ± 0.04 (+1.9%) | 7.60 ± 0.04 (+1.0%) | 7.52 ± 0.05 (−0.0%) | 7.47 ± 0.06 (−0.7%) | 7.36 ± 0.03 (−2.1%) |
| Sb | 7.41 | 7.40 ± 0.04 (−0.1%) | 7.25 ± 0.03 (−2.2%) | 7.08 ± 0.06 (−4.5%) | 6.94 ± 0.03 (−6.4%) | 6.75 ± 0.04 (−8.9%) |
| Ta | 5.20 | 5.36 ± 0.09 (+3.1%) | 5.35 ± 0.04 (+2.9%) | 5.30 ± 0.05 (+2.0%) | 5.27 ± 0.07 (+1.4%) | 5.12 ± 0.06 (−1.5%) |

## Ion migration in K4TaNbVSbO12, polymorph S14

Barriers to a vacancy's hops by the climbing-image nudged elastic band, and its diffusion by molecular dynamics, in a learned interatomic potential that is given the cell's charge. It asks whether any ion moves easily enough to conduct. Only single vacancies are followed. Interstitials, the cost of making a vacancy, its trapping by dopants, grain boundaries and electronic conduction are left out, and the nuclei are classical. Runs with vacancies were made only for O, which needn't be the most mobile ion. No barrier was checked in DFT.

Polymorph S14 has several orderings. Only S39 was run, and it stands for orderings that have 100% of the weight at 300 K. No run is long enough for the orderings to come to equilibrium, so each keeps the one that it began with unless atoms are seen to move.

### The cell

The hops below are between the numbered atoms of the cell as the potential relaxed it.

Relaxed again in the learned potential, the cell has 60 atoms, with a = 5.602, b = 8.904 and c = 15.546 Å, α = 90.0°, β = 90.0° and γ = 108.3°. Its volume is 12.268 Å³ per atom, 0.7% less than in r²SCAN+rVV10. This is the smallest cell with its shortest edges, and all directions below refer to it.

(This table is printed above, under “Molecular dynamics of K4TaNbVSbO12, polymorph S14”.)

### Hops of a K vacancy

Taking out one K ion leaves a cell of charge -1, by the nominal charges, and that was given to the potential. The box was 2×2×1 cells, with 240 sites and a width of 10.6 Å. All energies are differences at one charge. In Cm the cell's 12 K sites are of 12 kinds, with 72 distinct hops of up to 6.5 Å. The shortest, and any others needed to join the sites, were calculated, 24 in all. A longer hop, or a way through another element's sites, can be easier, so the barriers below are upper bounds in that respect.

For each hop both ends were relaxed, and a band of seven images between them was relaxed with its highest image climbing to the saddle, until no nudged force was over 0.03 eV/Å. Each band follows, with the moving ion's fractional coordinates. Energies are measured from the lowest point of all the bands, which is the vacancy's lowest form and can lie between two sites. A band can settle on a ridge or fail to converge, so those that failed, and those within 0.25 eV of the highest crossing, were tried twice more from other starts. The lowest is kept.

Hop 1 takes the ion from the site of atom 39 in cell [0 0 0] to that of atom 38. At the highest image its neighbours are O at 2.32, O at 2.32, O at 2.40, O at 2.40, O at 2.94, O at 2.95 Å. The tries that converged had saddles at 2.634, 2.634 and 2.634 eV.

| Path (Å) | x | y | z | Energy (eV) |
| --- | --- | --- | --- | --- |
| 0.00 | 0.838 | 0.676 | 0.497 | 0.021 |
| 0.83 | 0.845 | 0.688 | 0.471 | 0.439 |
| 1.65 | 0.850 | 0.699 | 0.427 | 1.764 |
| 2.46 | 0.853 | 0.704 | 0.377 | 2.634 |
| 2.98 | 0.851 | 0.701 | 0.344 | 2.232 |
| 3.49 | 0.848 | 0.695 | 0.315 | 1.387 |
| 3.98 | 0.844 | 0.687 | 0.288 | 0.602 |
| 4.48 | 0.840 | 0.680 | 0.268 | 0.146 |
| 4.97 | 0.837 | 0.675 | 0.257 | 0.000 |

Hop 2 takes the ion from the site of atom 43 in cell [0 0 0] to that of atom 42. At the highest image its neighbours are O at 2.31, O at 2.31, O at 2.39, O at 2.39, O at 2.98, V at 2.99 Å. The tries that converged had saddles at 2.733, 2.733 and 2.733 eV.

| Path (Å) | x | y | z | Energy (eV) |
| --- | --- | --- | --- | --- |
| 0.00 | 0.505 | 0.010 | 0.497 | 0.020 |
| 0.61 | 0.510 | 0.019 | 0.480 | 0.280 |
| 1.22 | 0.515 | 0.027 | 0.451 | 1.094 |
| 1.83 | 0.518 | 0.034 | 0.416 | 2.188 |
| 2.44 | 0.519 | 0.037 | 0.378 | 2.733 |
| 3.04 | 0.517 | 0.033 | 0.340 | 2.183 |
| 3.65 | 0.514 | 0.026 | 0.305 | 1.097 |
| 4.26 | 0.509 | 0.017 | 0.275 | 0.267 |
| 4.87 | 0.505 | 0.010 | 0.257 | 0.012 |

Hop 3 takes the ion from the site of atom 47 in cell [0 0 0] to that of atom 46. At the highest image its neighbours are O at 2.31, O at 2.31, O at 2.39, O at 2.39, O at 2.95, O at 2.96 Å. The tries that converged had saddles at 2.728, 2.728 and 2.728 eV.

| Path (Å) | x | y | z | Energy (eV) |
| --- | --- | --- | --- | --- |
| 0.00 | 0.171 | 0.342 | 0.497 | 0.011 |
| 0.62 | 0.175 | 0.349 | 0.479 | 0.280 |
| 1.23 | 0.180 | 0.358 | 0.450 | 1.085 |
| 1.84 | 0.184 | 0.367 | 0.415 | 2.170 |
| 2.46 | 0.186 | 0.371 | 0.376 | 2.728 |
| 3.06 | 0.185 | 0.369 | 0.338 | 2.188 |
| 3.68 | 0.182 | 0.362 | 0.302 | 1.087 |
| 4.30 | 0.177 | 0.353 | 0.273 | 0.279 |
| 4.91 | 0.172 | 0.344 | 0.256 | 0.045 |

Hop 4 takes the ion from the site of atom 46 in cell [0 0 0] to that of atom 41. At the highest image its neighbours are O at 2.26, O at 2.27, O at 2.30, O at 2.30, Nb at 2.86, Sb at 2.89 Å. The tries that converged had saddles at 4.544, 4.519 and 4.519 eV.

| Path (Å) | x | y | z | Energy (eV) |
| --- | --- | --- | --- | --- |
| 0.00 | 0.171 | 0.341 | 0.254 | 0.129 |
| 0.55 | 0.174 | 0.335 | 0.230 | 0.528 |
| 1.12 | 0.180 | 0.332 | 0.199 | 1.871 |
| 1.67 | 0.186 | 0.332 | 0.165 | 3.619 |
| 2.24 | 0.189 | 0.332 | 0.130 | 4.519 |
| 2.79 | 0.186 | 0.332 | 0.096 | 3.627 |
| 3.34 | 0.180 | 0.333 | 0.063 | 1.857 |
| 3.88 | 0.174 | 0.333 | 0.033 | 0.486 |
| 4.43 | 0.167 | 0.334 | 0.005 | 0.011 |

Hop 5 takes the ion from the site of atom 44 in cell [0 −1 0] to that of atom 43. At the highest image its neighbours are O at 2.26, O at 2.27, O at 2.30, O at 2.30, Nb at 2.87, Sb at 2.88 Å. The tries that converged had saddles at 4.551, 4.551 and 4.551 eV.

| Path (Å) | x | y | z | Energy (eV) |
| --- | --- | --- | --- | --- |
| 0.00 | 0.500 | 0.000 | 0.749 | 0.012 |
| 0.56 | 0.505 | -0.001 | 0.722 | 0.435 |
| 1.12 | 0.511 | -0.001 | 0.691 | 1.824 |
| 1.68 | 0.516 | -0.001 | 0.657 | 3.629 |
| 2.24 | 0.520 | -0.001 | 0.622 | 4.551 |
| 2.81 | 0.517 | -0.001 | 0.587 | 3.631 |
| 3.38 | 0.512 | 0.000 | 0.553 | 1.851 |
| 3.94 | 0.507 | 0.003 | 0.522 | 0.534 |
| 4.50 | 0.505 | 0.010 | 0.499 | 0.148 |

Hop 6 takes the ion from the site of atom 42 in cell [0 0 0] to that of atom 37. At the highest image its neighbours are O at 2.27, O at 2.27, O at 2.29, O at 2.29, Sb at 2.86, Sb at 2.86 Å. The tries that converged had saddles at 4.620, 4.620 and 4.620 eV.

| Path (Å) | x | y | z | Energy (eV) |
| --- | --- | --- | --- | --- |
| 0.00 | 0.505 | 0.010 | 0.256 | 0.120 |
| 0.55 | 0.503 | 0.007 | 0.233 | 0.412 |
| 1.11 | 0.504 | 0.007 | 0.202 | 1.695 |
| 1.68 | 0.504 | 0.009 | 0.167 | 3.582 |
| 2.27 | 0.505 | 0.010 | 0.130 | 4.620 |
| 2.79 | 0.505 | 0.009 | 0.098 | 3.747 |
| 3.33 | 0.504 | 0.008 | 0.066 | 1.966 |
| 3.87 | 0.503 | 0.005 | 0.034 | 0.526 |
| 4.43 | 0.500 | 0.001 | 0.004 | 0.019 |

Hop 7 takes the ion from the site of atom 40 in cell [0 0 0] to that of atom 39. At the highest image its neighbours are O at 2.27, O at 2.27, O at 2.29, O at 2.29, Sb at 2.86, Sb at 2.86 Å. The tries that converged had saddles at 4.618, 4.618 and 4.618 eV.

| Path (Å) | x | y | z | Energy (eV) |
| --- | --- | --- | --- | --- |
| 0.00 | 0.834 | 0.669 | 0.750 | 0.000 |
| 0.43 | 0.837 | 0.673 | 0.728 | 0.273 |
| 0.86 | 0.838 | 0.675 | 0.704 | 1.151 |
| 1.29 | 0.838 | 0.676 | 0.678 | 2.523 |
| 1.74 | 0.839 | 0.677 | 0.651 | 3.955 |
| 2.18 | 0.839 | 0.677 | 0.624 | 4.618 |
| 2.91 | 0.838 | 0.675 | 0.578 | 3.136 |
| 3.64 | 0.837 | 0.673 | 0.535 | 0.899 |
| 4.38 | 0.839 | 0.678 | 0.498 | 0.137 |

Hop 8 takes the ion from the site of atom 48 in cell [0 0 0] to that of atom 47. At the highest image its neighbours are O at 2.27, O at 2.27, O at 2.27, O at 2.27, Sb at 2.85, Ta at 2.93 Å. The tries that converged had saddles at 4.642, 4.644 and 4.643 eV.

| Path (Å) | x | y | z | Energy (eV) |
| --- | --- | --- | --- | --- |
| 0.00 | 0.167 | 0.334 | 0.750 | 0.046 |
| 0.55 | 0.169 | 0.337 | 0.723 | 0.488 |
| 1.09 | 0.170 | 0.340 | 0.692 | 1.861 |
| 1.65 | 0.171 | 0.341 | 0.658 | 3.702 |
| 2.19 | 0.171 | 0.341 | 0.625 | 4.642 |
| 2.75 | 0.171 | 0.341 | 0.589 | 3.695 |
| 3.30 | 0.170 | 0.340 | 0.556 | 1.881 |
| 3.87 | 0.170 | 0.339 | 0.525 | 0.486 |
| 4.42 | 0.171 | 0.341 | 0.500 | 0.099 |

Hop 9 takes the ion from the site of atom 45 in cell [0 0 0] to that of atom 38. At the highest image its neighbours are O at 2.25, O at 2.27, O at 2.29, O at 2.29, Ta at 2.87, Sb at 2.87 Å. The tries that converged had saddles at 4.670, 4.664 and 4.670 eV.

| Path (Å) | x | y | z | Energy (eV) |
| --- | --- | --- | --- | --- |
| 0.00 | 0.833 | 0.667 | 0.004 | 0.022 |
| 0.54 | 0.828 | 0.669 | 0.032 | 0.474 |
| 1.09 | 0.823 | 0.670 | 0.063 | 1.879 |
| 1.64 | 0.818 | 0.670 | 0.096 | 3.715 |
| 2.20 | 0.815 | 0.670 | 0.130 | 4.664 |
| 2.74 | 0.818 | 0.670 | 0.164 | 3.785 |
| 3.29 | 0.822 | 0.670 | 0.197 | 1.994 |
| 3.85 | 0.829 | 0.670 | 0.229 | 0.582 |
| 4.42 | 0.838 | 0.675 | 0.255 | 0.146 |

Hop 10 takes the ion from the site of atom 45 in cell [0 0 1] to that of atom 40. At the highest image its neighbours are O at 2.27, O at 2.28, O at 2.29, O at 2.30, Sb at 2.87, Nb at 2.90 Å. The tries that converged had saddles at 4.570, 4.573 and 4.573 eV.

| Path (Å) | x | y | z | Energy (eV) |
| --- | --- | --- | --- | --- |
| 0.00 | 0.833 | 0.665 | 1.003 | 0.137 |
| 0.56 | 0.828 | 0.663 | 0.977 | 0.541 |
| 1.13 | 0.823 | 0.662 | 0.945 | 1.912 |
| 1.69 | 0.819 | 0.661 | 0.912 | 3.674 |
| 2.25 | 0.817 | 0.661 | 0.877 | 4.570 |
| 2.81 | 0.820 | 0.662 | 0.842 | 3.656 |
| 3.37 | 0.824 | 0.664 | 0.809 | 1.899 |
| 3.91 | 0.828 | 0.665 | 0.778 | 0.592 |
| 4.47 | 0.834 | 0.668 | 0.751 | 0.146 |

Hop 11 takes the ion from the site of atom 48 in cell [0 0 −1] to that of atom 41. At the highest image its neighbours are O at 2.27, O at 2.27, O at 2.29, O at 2.29, Sb at 2.86, Sb at 2.86 Å. The tries that converged had saddles at 4.640, 4.640 and 4.640 eV.

| Path (Å) | x | y | z | Energy (eV) |
| --- | --- | --- | --- | --- |
| 0.00 | 0.167 | 0.334 | -0.250 | 0.129 |
| 0.54 | 0.168 | 0.336 | -0.222 | 0.559 |
| 1.09 | 0.169 | 0.338 | -0.190 | 1.933 |
| 1.63 | 0.170 | 0.339 | -0.157 | 3.727 |
| 2.18 | 0.170 | 0.340 | -0.123 | 4.640 |
| 2.74 | 0.170 | 0.340 | -0.088 | 3.688 |
| 3.29 | 0.170 | 0.339 | -0.055 | 1.882 |
| 3.83 | 0.169 | 0.338 | -0.024 | 0.533 |
| 4.40 | 0.168 | 0.335 | 0.004 | 0.099 |

Hop 12 takes the ion from the site of atom 44 in cell [0 −1 −1] to that of atom 37. At the highest image its neighbours are O at 2.26, O at 2.28, O at 2.29, O at 2.30, Ta at 2.87, Sb at 2.90 Å. The tries that converged had saddles at 4.657, 4.657 and 4.657 eV.

| Path (Å) | x | y | z | Energy (eV) |
| --- | --- | --- | --- | --- |
| 0.00 | 0.500 | 0.000 | -0.249 | 0.120 |
| 0.56 | 0.507 | 0.000 | -0.223 | 0.527 |
| 1.12 | 0.513 | 0.001 | -0.192 | 1.893 |
| 1.69 | 0.519 | 0.000 | -0.158 | 3.705 |
| 2.27 | 0.522 | 0.000 | -0.122 | 4.657 |
| 2.81 | 0.519 | 0.000 | -0.088 | 3.790 |
| 3.37 | 0.514 | 0.000 | -0.055 | 2.018 |
| 3.93 | 0.508 | 0.000 | -0.024 | 0.614 |
| 4.51 | 0.501 | 0.001 | 0.004 | 0.149 |

Hop 13 takes the ion from the site of atom 44 in cell [1 0 0] to that of atom 40. At the highest image its neighbours are O at 2.27, O at 2.28, O at 2.30, O at 2.31, Sb at 2.87, Nb at 2.90 Å. The tries that converged had saddles at 4.586, 4.586 and 4.586 eV.

| Path (Å) | x | y | z | Energy (eV) |
| --- | --- | --- | --- | --- |
| 0.00 | 1.499 | 0.999 | 0.750 | 0.137 |
| 0.57 | 1.437 | 0.965 | 0.751 | 0.506 |
| 1.15 | 1.354 | 0.921 | 0.752 | 1.859 |
| 1.73 | 1.266 | 0.875 | 0.753 | 3.661 |
| 2.30 | 1.173 | 0.828 | 0.754 | 4.586 |
| 2.87 | 1.079 | 0.782 | 0.753 | 3.657 |
| 3.44 | 0.989 | 0.740 | 0.752 | 1.881 |
| 4.00 | 0.906 | 0.701 | 0.751 | 0.570 |
| 4.57 | 0.835 | 0.669 | 0.751 | 0.149 |

Hop 14 takes the ion from the site of atom 47 in cell [0 0 0] to that of atom 43. At the highest image its neighbours are O at 2.23, O at 2.30, O at 2.34, O at 2.36, V at 2.80, V at 2.93 Å. The tries that converged had saddles at 4.084, 4.084 and 4.084 eV.

| Path (Å) | x | y | z | Energy (eV) |
| --- | --- | --- | --- | --- |
| 0.00 | 0.170 | 0.340 | 0.498 | 0.012 |
| 0.68 | 0.199 | 0.324 | 0.494 | 0.303 |
| 1.36 | 0.249 | 0.288 | 0.489 | 1.419 |
| 2.04 | 0.307 | 0.242 | 0.484 | 3.146 |
| 2.71 | 0.365 | 0.189 | 0.481 | 4.084 |
| 3.41 | 0.412 | 0.129 | 0.482 | 3.105 |
| 4.09 | 0.452 | 0.074 | 0.485 | 1.385 |
| 4.78 | 0.485 | 0.031 | 0.493 | 0.316 |
| 5.48 | 0.504 | 0.010 | 0.499 | 0.045 |

Hop 15 takes the ion from the site of atom 45 in cell [−1 0 0] to that of atom 41. At the highest image its neighbours are O at 2.26, O at 2.28, O at 2.29, O at 2.30, Sb at 2.87, Nb at 2.92 Å. The tries that converged had saddles at 4.631, 4.630 and 4.642 eV.

| Path (Å) | x | y | z | Energy (eV) |
| --- | --- | --- | --- | --- |
| 0.00 | -0.167 | 0.666 | 0.004 | 0.129 |
| 0.57 | -0.138 | 0.632 | 0.005 | 0.493 |
| 1.16 | -0.099 | 0.588 | 0.005 | 1.856 |
| 1.73 | -0.056 | 0.542 | 0.006 | 3.679 |
| 2.31 | -0.009 | 0.495 | 0.007 | 4.630 |
| 2.88 | 0.039 | 0.450 | 0.007 | 3.676 |
| 3.45 | 0.086 | 0.407 | 0.006 | 1.867 |
| 4.01 | 0.130 | 0.367 | 0.005 | 0.565 |
| 4.58 | 0.168 | 0.335 | 0.004 | 0.147 |

Hop 16 takes the ion from the site of atom 46 in cell [0 0 0] to that of atom 38. At the highest image its neighbours are O at 2.22, O at 2.29, O at 2.31, O at 2.38, V at 2.88, V at 2.90 Å. The tries that converged had saddles at 4.101, 4.100 and 4.100 eV.

| Path (Å) | x | y | z | Energy (eV) |
| --- | --- | --- | --- | --- |
| 0.00 | 0.172 | 0.342 | 0.255 | 0.022 |
| 0.67 | 0.217 | 0.366 | 0.260 | 0.308 |
| 1.34 | 0.293 | 0.410 | 0.265 | 1.388 |
| 2.03 | 0.387 | 0.465 | 0.268 | 3.127 |
| 2.70 | 0.492 | 0.524 | 0.267 | 4.100 |
| 3.36 | 0.599 | 0.576 | 0.265 | 3.181 |
| 4.01 | 0.700 | 0.621 | 0.262 | 1.492 |
| 4.68 | 0.786 | 0.656 | 0.258 | 0.324 |
| 5.34 | 0.838 | 0.674 | 0.256 | 0.011 |

Hop 17 takes the ion from the site of atom 46 in cell [0 0 0] to that of atom 42. At the highest image its neighbours are O at 2.23, O at 2.29, O at 2.32, O at 2.38, V at 2.88, V at 2.90 Å. The tries that converged had saddles at 4.064, 4.063 and 4.064 eV.

| Path (Å) | x | y | z | Energy (eV) |
| --- | --- | --- | --- | --- |
| 0.00 | 0.170 | 0.342 | 0.255 | 0.020 |
| 0.67 | 0.202 | 0.323 | 0.257 | 0.333 |
| 1.32 | 0.252 | 0.287 | 0.260 | 1.453 |
| 1.98 | 0.306 | 0.241 | 0.263 | 3.125 |
| 2.65 | 0.362 | 0.188 | 0.265 | 4.063 |
| 3.31 | 0.409 | 0.131 | 0.266 | 3.099 |
| 3.99 | 0.448 | 0.076 | 0.264 | 1.368 |
| 4.67 | 0.481 | 0.031 | 0.260 | 0.277 |
| 5.34 | 0.506 | 0.010 | 0.255 | 0.012 |

Hop 18 takes the ion from the site of atom 43 in cell [0 1 0] to that of atom 39. At the highest image its neighbours are O at 2.23, O at 2.29, O at 2.32, O at 2.39, V at 2.92, V at 2.93 Å. The tries that converged had saddles at 4.001, 4.001 and 4.002 eV.

| Path (Å) | x | y | z | Energy (eV) |
| --- | --- | --- | --- | --- |
| 0.00 | 0.503 | 1.009 | 0.499 | 0.001 |
| 0.68 | 0.536 | 0.992 | 0.497 | 0.311 |
| 1.34 | 0.586 | 0.955 | 0.494 | 1.412 |
| 2.00 | 0.641 | 0.908 | 0.492 | 3.070 |
| 2.67 | 0.697 | 0.856 | 0.490 | 4.001 |
| 3.33 | 0.744 | 0.799 | 0.489 | 3.046 |
| 4.01 | 0.784 | 0.744 | 0.490 | 1.338 |
| 4.69 | 0.817 | 0.700 | 0.494 | 0.284 |
| 5.36 | 0.838 | 0.676 | 0.498 | 0.013 |

Hop 19 takes the ion from the site of atom 41 in cell [0 0 0] to that of atom 37. At the highest image its neighbours are O at 2.28, O at 2.29, O at 2.30, O at 2.30, Sb at 2.88, Sb at 2.89 Å. The tries that converged had saddles at 4.558, 4.559 and 4.558 eV.

| Path (Å) | x | y | z | Energy (eV) |
| --- | --- | --- | --- | --- |
| 0.00 | 0.167 | 0.334 | 0.004 | 0.119 |
| 0.58 | 0.202 | 0.302 | 0.006 | 0.500 |
| 1.15 | 0.245 | 0.261 | 0.007 | 1.798 |
| 1.73 | 0.292 | 0.217 | 0.008 | 3.600 |
| 2.31 | 0.341 | 0.171 | 0.008 | 4.558 |
| 2.88 | 0.387 | 0.124 | 0.008 | 3.637 |
| 3.45 | 0.430 | 0.079 | 0.007 | 1.862 |
| 4.03 | 0.469 | 0.035 | 0.006 | 0.532 |
| 4.59 | 0.500 | 0.001 | 0.004 | 0.129 |

Hop 20 takes the ion from the site of atom 48 in cell [0 1 0] to that of atom 44. At the highest image its neighbours are O at 2.26, O at 2.28, O at 2.28, O at 2.30, Sb at 2.89, Ta at 2.90 Å. The tries that converged had saddles at 4.683, 4.712 and 4.683 eV.

| Path (Å) | x | y | z | Energy (eV) |
| --- | --- | --- | --- | --- |
| 0.00 | 0.167 | 1.334 | 0.751 | 0.148 |
| 0.58 | 0.199 | 1.302 | 0.748 | 0.523 |
| 1.16 | 0.244 | 1.261 | 0.747 | 1.877 |
| 1.74 | 0.291 | 1.218 | 0.745 | 3.723 |
| 2.31 | 0.340 | 1.172 | 0.744 | 4.683 |
| 2.91 | 0.387 | 1.123 | 0.745 | 3.680 |
| 3.50 | 0.431 | 1.076 | 0.746 | 1.787 |
| 4.09 | 0.471 | 1.032 | 0.748 | 0.451 |
| 4.68 | 0.500 | 1.000 | 0.750 | 0.099 |

Hop 21 takes the ion from the site of atom 45 in cell [−1 −1 0] to that of atom 37. At the highest image its neighbours are O at 2.27, O at 2.27, O at 2.28, O at 2.30, Sb at 2.90, Ta at 2.91 Å. The tries that converged had saddles at 4.720, 4.720 and 4.727 eV.

| Path (Å) | x | y | z | Energy (eV) |
| --- | --- | --- | --- | --- |
| 0.00 | -0.166 | -0.333 | 0.003 | 0.119 |
| 0.57 | -0.096 | -0.300 | 0.005 | 0.530 |
| 1.14 | -0.011 | -0.259 | 0.006 | 1.912 |
| 1.71 | 0.079 | -0.217 | 0.006 | 3.739 |
| 2.28 | 0.174 | -0.171 | 0.007 | 4.720 |
| 2.85 | 0.265 | -0.125 | 0.006 | 3.779 |
| 3.43 | 0.353 | -0.079 | 0.005 | 1.916 |
| 3.99 | 0.434 | -0.036 | 0.004 | 0.562 |
| 4.56 | 0.500 | 0.000 | 0.004 | 0.147 |

Hop 22 takes the ion from the site of atom 42 in cell [0 1 0] to that of atom 38. At the highest image its neighbours are O at 2.23, O at 2.29, O at 2.35, O at 2.36, V at 2.83, V at 2.92 Å. The tries that converged had saddles at 4.051, 4.052 and 4.052 eV.

| Path (Å) | x | y | z | Energy (eV) |
| --- | --- | --- | --- | --- |
| 0.00 | 0.504 | 1.008 | 0.256 | 0.021 |
| 0.67 | 0.533 | 0.992 | 0.260 | 0.295 |
| 1.36 | 0.583 | 0.954 | 0.266 | 1.404 |
| 2.03 | 0.639 | 0.908 | 0.271 | 3.104 |
| 2.71 | 0.697 | 0.855 | 0.275 | 4.051 |
| 3.39 | 0.744 | 0.796 | 0.274 | 3.086 |
| 4.08 | 0.784 | 0.741 | 0.270 | 1.367 |
| 4.76 | 0.817 | 0.697 | 0.262 | 0.301 |
| 5.47 | 0.837 | 0.676 | 0.256 | 0.020 |

Hop 23 takes the ion from the site of atom 48 in cell [1 0 0] to that of atom 40. At the highest image its neighbours are O at 2.28, O at 2.28, O at 2.29, O at 2.31, Sb at 2.88, Nb at 2.89 Å. The tries that converged had saddles at 4.585, 4.585 and 4.585 eV.

| Path (Å) | x | y | z | Energy (eV) |
| --- | --- | --- | --- | --- |
| 0.00 | 1.167 | 0.335 | 0.750 | 0.136 |
| 0.57 | 1.137 | 0.372 | 0.751 | 0.547 |
| 1.13 | 1.099 | 0.415 | 0.752 | 1.869 |
| 1.71 | 1.057 | 0.461 | 0.753 | 3.680 |
| 2.27 | 1.011 | 0.507 | 0.754 | 4.585 |
| 2.85 | 0.962 | 0.553 | 0.754 | 3.626 |
| 3.41 | 0.915 | 0.595 | 0.753 | 1.845 |
| 3.99 | 0.871 | 0.636 | 0.752 | 0.493 |
| 4.56 | 0.834 | 0.669 | 0.750 | 0.100 |

Hop 24 takes the ion from the site of atom 47 in cell [0 0 0] to that of atom 39. At the highest image its neighbours are O at 2.21, O at 2.29, O at 2.33, O at 2.38, V at 2.83, V at 2.89 Å. The tries that converged had saddles at 4.097, 4.097 and 4.098 eV.

| Path (Å) | x | y | z | Energy (eV) |
| --- | --- | --- | --- | --- |
| 0.00 | 0.172 | 0.342 | 0.498 | 0.000 |
| 0.90 | 0.243 | 0.379 | 0.490 | 0.569 |
| 1.79 | 0.356 | 0.446 | 0.484 | 2.561 |
| 2.69 | 0.492 | 0.523 | 0.482 | 4.097 |
| 3.22 | 0.580 | 0.566 | 0.484 | 3.470 |
| 3.76 | 0.664 | 0.605 | 0.488 | 2.119 |
| 4.30 | 0.742 | 0.639 | 0.492 | 0.905 |
| 4.84 | 0.804 | 0.664 | 0.496 | 0.219 |
| 5.37 | 0.837 | 0.676 | 0.498 | 0.045 |

A hop's forward barrier is its saddle less its start, and its backward one the saddle less its end. The last column is the furthest that any other atom ends from where it began, which is large when the hop rearranges its surroundings.

| Hop | Length (Å) | Start (eV) | Saddle (eV) | End (eV) | Forward (eV) | Back (eV) | Steps | Others move (Å) |
| --- | --- | --- | --- | --- | --- | --- | --- | --- |
| 1 | 3.77 | 0.021 | 2.634 | 0.000 | 2.613 | 2.634 | 81 | 0.14 |
| 2 | 3.78 | 0.020 | 2.733 | 0.012 | 2.713 | 2.720 | 73 | 0.10 |
| 3 | 3.78 | 0.011 | 2.728 | 0.045 | 2.717 | 2.682 | 74 | 0.11 |
| 4 | 3.90 | 0.129 | 4.519 | 0.011 | 4.390 | 4.508 | 64 | 0.12 |
| 5 | 3.90 | 0.012 | 4.551 | 0.148 | 4.539 | 4.403 | 57 | 0.16 |
| 6 | 3.91 | 0.120 | 4.620 | 0.019 | 4.500 | 4.601 | 57 | 0.12 |
| 7 | 3.92 | 0.000 | 4.618 | 0.137 | 4.617 | 4.481 | 72 | 0.16 |
| 8 | 3.92 | 0.046 | 4.642 | 0.099 | 4.597 | 4.543 | 61 | 0.11 |
| 9 | 3.92 | 0.022 | 4.664 | 0.146 | 4.642 | 4.518 | 66 | 0.09 |
| 10 | 3.94 | 0.137 | 4.570 | 0.146 | 4.434 | 4.424 | 55 | 0.10 |
| 11 | 3.95 | 0.129 | 4.640 | 0.099 | 4.511 | 4.541 | 65 | 0.11 |
| 12 | 3.95 | 0.120 | 4.657 | 0.149 | 4.537 | 4.508 | 68 | 0.10 |
| 13 | 3.96 | 0.137 | 4.586 | 0.149 | 4.449 | 4.437 | 55 | 0.08 |
| 14 | 3.96 | 0.012 | 4.084 | 0.045 | 4.072 | 4.039 | 98 | 0.10 |
| 15 | 3.97 | 0.129 | 4.630 | 0.147 | 4.501 | 4.483 | 55 | 0.08 |
| 16 | 3.97 | 0.022 | 4.100 | 0.011 | 4.078 | 4.088 | 77 | 0.10 |
| 17 | 3.97 | 0.020 | 4.063 | 0.012 | 4.044 | 4.051 | 78 | 0.09 |
| 18 | 3.97 | 0.001 | 4.001 | 0.013 | 4.000 | 3.988 | 69 | 0.12 |
| 19 | 3.98 | 0.119 | 4.558 | 0.129 | 4.439 | 4.429 | 59 | 0.09 |
| 20 | 3.98 | 0.148 | 4.683 | 0.099 | 4.535 | 4.584 | 60 | 0.09 |
| 21 | 3.98 | 0.119 | 4.720 | 0.147 | 4.601 | 4.573 | 63 | 0.09 |
| 22 | 3.98 | 0.021 | 4.051 | 0.020 | 4.030 | 4.031 | 70 | 0.10 |
| 23 | 3.98 | 0.136 | 4.585 | 0.100 | 4.448 | 4.485 | 63 | 0.09 |
| 24 | 3.98 | 0.000 | 4.097 | 0.045 | 4.097 | 4.052 | 86 | 0.13 |

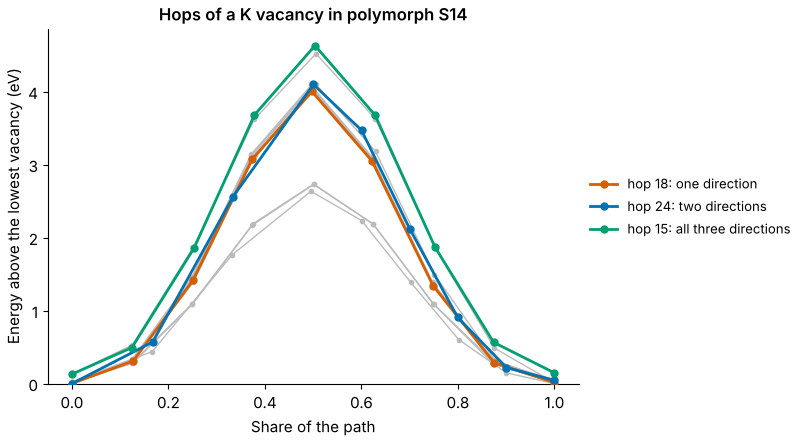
The energy along the ten lowest hops of a K vacancy in polymorph S14, and 1 more that opens a way across, with a point for each image of the band. The coloured ones are those that first open a way across the crystal.

The ends also give a vacancy's energy on each kind of site. Where the lowest and highest differ, the vacancy can relax in more than one way.

| Atoms | Lowest end (eV) | Highest end (eV) |
| --- | --- | --- |
| 39 | 0.000 | 0.001 |
| 46 | 0.011 | 0.012 |
| 43 | 0.012 | 0.013 |
| 42 | 0.019 | 0.020 |
| 38 | 0.021 | 0.022 |
| 47 | 0.045 | 0.046 |
| 48 | 0.099 | 0.100 |
| 37 | 0.119 | 0.120 |
| 41 | 0.129 | 0.129 |
| 40 | 0.136 | 0.137 |
| 45 | 0.146 | 0.147 |
| 44 | 0.148 | 0.149 |

An easy hop may only rattle a vacancy between two sites. So the hops and their copies under the symmetry were added in order of their saddles, until they joined a site to its own image in another cell. That saddle, measured from the lowest vacancy, is the barrier to crossing the crystal.

| Crosses | Barrier (eV) | Set by hop |
| --- | --- | --- |
| along [1 0 0] | 4.001 | 18 |
| within the (0 0 1) planes | 4.097 | 24 |
| in all three directions | 4.630 | 15 |

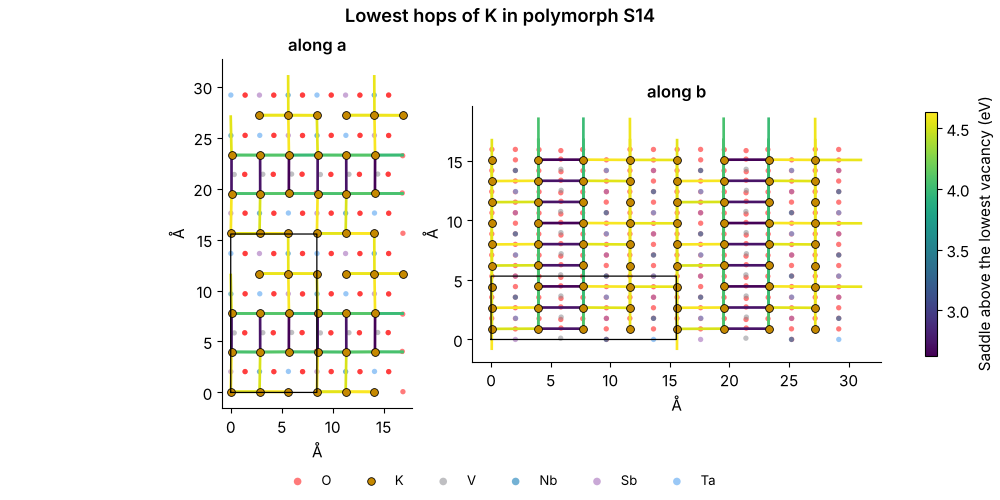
The K sites of polymorph S14 (outlined) and the hops between them whose saddles lie at most 4.63 eV above the lowest vacancy, drawn as straight lines and coloured by that height. They cross the crystal in all three directions. The black outline is the smallest cell (a, b, c = 5.60, 8.90, 15.55 Å; α, β, γ = 90°, 90°, 108°), whose axes needn't be the conventional cell's. Hops that overlap in projection may lie at different depths.

A vacancy's strain and charge reach its images, so the limiting hops were found again in 4×2×2 cells (960 sites, 16.9 Å wide). The largest of the changes in a hop's forward barrier, its backward barrier and its saddle's height above the band's lowest point is taken as the error, or 0.01 eV if it's less.

| Hop | The band's energies in the larger box (eV) | Forward and back there (eV) | In the first box (eV) |
| --- | --- | --- | --- |
| 15 | 0.000, 0.352, 1.691, 3.509, 4.443, 3.521, 1.661, 0.352, -0.002 | 4.443, 4.445 | 4.501, 4.483 |
| 18 | 0.000, 0.307, 1.437, 3.106, 4.021, 3.088, 1.334, 0.273, -0.007 | 4.021, 4.029 | 4.000, 3.988 |
| 24 | 0.000, 0.311, 1.462, 3.186, 4.106, 3.202, 1.469, 0.310, 0.023 | 4.106, 4.083 | 4.097, 4.052 |

A K vacancy crosses the crystal along [1 0 0] over 4.00 ± 0.04 eV, within the (0 0 1) planes over 4.10 ± 0.03 eV and in all three directions over 4.63 ± 0.06 eV. The error is the change in the limiting hop's own barrier in a larger box,
  though a way in more directions may need an earlier row's hop too, and share its error. It leaves out any change in that hop's height above the lowest vacancy, and the potential's own error.

With no vacancies put in, no diffusion of K through the framework was resolved in 40 ps at up to 1500 K.

### Hops of an O vacancy

Taking out one O ion leaves a cell of charge +2, by the nominal charges, and that was given to the potential. The box was 2×2×1 cells, with 240 sites and a width of 10.6 Å. All energies are differences at one charge. In Cm the cell's 36 O sites are of 24 kinds, with 552 distinct hops of up to 6.5 Å. The shortest, and any others needed to join the sites, were calculated, 48 in all. A longer hop, or a way through another element's sites, can be easier, so the barriers below are upper bounds in that respect.

For each hop both ends were relaxed, and a band of seven images between them was relaxed with its highest image climbing to the saddle, until no nudged force was over 0.03 eV/Å. Each band follows, with the moving ion's fractional coordinates. Energies are measured from the lowest point of all the bands, which is the vacancy's lowest form and can lie between two sites. A band can settle on a ridge or fail to converge, so those that failed, and those within 0.25 eV of the highest crossing, were tried twice more from other starts. The lowest is kept.

In hops 4 and 6 the ends merged: once they were relaxed, no atom differed by 0.5 Å between them. There is then no real hop, since the two sites share one split vacancy, and such a pair counts as joined.

Hop 1 takes the ion from the site of atom 18 in cell [0 0 0] to that of atom 17. At the highest image its neighbours are V at 1.63, O at 2.44, K at 2.46, O at 2.48, K at 2.49, O at 3.01 Å. The tries that converged had saddles at 0.782, 0.782 and 0.781 eV.

| Path (Å) | x | y | z | Energy (eV) |
| --- | --- | --- | --- | --- |
| 0.00 | 0.999 | 0.488 | 0.378 | 0.001 |
| 0.49 | 0.953 | 0.485 | 0.378 | 0.073 |
| 0.97 | 0.890 | 0.488 | 0.379 | 0.304 |
| 1.44 | 0.819 | 0.490 | 0.380 | 0.624 |
| 1.91 | 0.745 | 0.490 | 0.380 | 0.781 |
| 2.39 | 0.670 | 0.490 | 0.380 | 0.621 |
| 2.87 | 0.595 | 0.488 | 0.379 | 0.290 |
| 3.35 | 0.529 | 0.485 | 0.378 | 0.067 |
| 3.81 | 0.488 | 0.488 | 0.378 | 0.001 |

Hop 2 takes the ion from the site of atom 30 in cell [0 0 0] to that of atom 29. At the highest image its neighbours are V at 1.63, O at 2.43, K at 2.47, O at 2.49, K at 2.50, O at 3.00 Å. The tries that converged had saddles at 0.854, 0.854 and 0.854 eV.

| Path (Å) | x | y | z | Energy (eV) |
| --- | --- | --- | --- | --- |
| 0.00 | 0.664 | 0.821 | 0.379 | 0.001 |
| 0.63 | 0.599 | 0.819 | 0.377 | 0.157 |
| 1.26 | 0.510 | 0.822 | 0.374 | 0.568 |
| 1.90 | 0.411 | 0.822 | 0.374 | 0.854 |
| 2.28 | 0.354 | 0.823 | 0.374 | 0.742 |
| 2.66 | 0.295 | 0.822 | 0.375 | 0.491 |
| 3.05 | 0.238 | 0.819 | 0.376 | 0.229 |
| 3.44 | 0.191 | 0.818 | 0.378 | 0.066 |
| 3.83 | 0.157 | 0.820 | 0.379 | 0.001 |

Hop 3 takes the ion from the site of atom 6 in cell [1 0 0] to that of atom 5. At the highest image its neighbours are V at 1.62, K at 2.45, K at 2.45, O at 2.45, O at 2.46, O at 3.09 Å. The tries that converged had saddles at 1.092, 1.092 and 1.093 eV.

| Path (Å) | x | y | z | Energy (eV) |
| --- | --- | --- | --- | --- |
| 0.00 | 1.337 | 0.155 | 0.375 | 0.034 |
| 0.48 | 1.289 | 0.155 | 0.376 | 0.143 |
| 0.96 | 1.226 | 0.160 | 0.376 | 0.477 |
| 1.43 | 1.154 | 0.164 | 0.377 | 0.904 |
| 1.90 | 1.081 | 0.166 | 0.377 | 1.092 |
| 2.37 | 1.006 | 0.164 | 0.377 | 0.886 |
| 2.83 | 0.932 | 0.160 | 0.376 | 0.465 |
| 3.30 | 0.865 | 0.155 | 0.376 | 0.143 |
| 3.78 | 0.816 | 0.154 | 0.375 | 0.035 |

Hop 5 takes the ion from the site of atom 17 in cell [0 0 0] to that of atom 16. At the highest image its neighbours are V at 1.67, V at 2.49, O at 2.56, O at 2.61, K at 2.62, O at 2.67 Å. The tries that converged had saddles at 0.931, 0.930 and 0.931 eV.

| Path (Å) | x | y | z | Energy (eV) |
| --- | --- | --- | --- | --- |
| 0.00 | 0.488 | 0.489 | 0.378 | 0.000 |
| 0.66 | 0.471 | 0.495 | 0.381 | 0.259 |
| 1.32 | 0.467 | 0.495 | 0.380 | 0.616 |
| 2.00 | 0.481 | 0.489 | 0.376 | 0.828 |
| 2.68 | 0.506 | 0.474 | 0.368 | 0.930 |
| 3.36 | 0.535 | 0.450 | 0.352 | 0.846 |
| 4.06 | 0.571 | 0.415 | 0.325 | 0.642 |
| 4.76 | 0.610 | 0.378 | 0.296 | 0.279 |
| 5.47 | 0.644 | 0.342 | 0.270 | 0.001 |

Hop 7 takes the ion from the site of atom 19 in cell [0 0 0] to that of atom 17. At the highest image its neighbours are V at 1.67, V at 2.52, O at 2.57, K at 2.61, O at 2.61, O at 2.67 Å. The tries that converged had saddles at 1.090, 1.090 and 1.090 eV.

| Path (Å) | x | y | z | Energy (eV) |
| --- | --- | --- | --- | --- |
| 0.00 | 0.648 | 0.341 | 0.488 | 0.001 |
| 0.34 | 0.638 | 0.356 | 0.478 | 0.077 |
| 0.68 | 0.621 | 0.372 | 0.465 | 0.298 |
| 1.02 | 0.602 | 0.390 | 0.450 | 0.553 |
| 1.38 | 0.582 | 0.408 | 0.436 | 0.752 |
| 1.73 | 0.563 | 0.427 | 0.421 | 0.892 |
| 2.09 | 0.543 | 0.445 | 0.407 | 0.995 |
| 2.46 | 0.526 | 0.460 | 0.396 | 1.061 |
| 2.82 | 0.509 | 0.472 | 0.387 | 1.090 |

Hop 8 takes the ion from the site of atom 31 in cell [0 0 0] to that of atom 29. At the highest image its neighbours are V at 1.67, V at 2.54, O at 2.57, K at 2.61, O at 2.62, O at 2.67 Å. The tries that converged had saddles at 1.086, 1.086 and 1.085 eV.

| Path (Å) | x | y | z | Energy (eV) |
| --- | --- | --- | --- | --- |
| 0.00 | 0.308 | 0.673 | 0.489 | 0.001 |
| 0.34 | 0.301 | 0.687 | 0.481 | 0.088 |
| 0.69 | 0.287 | 0.701 | 0.467 | 0.368 |
| 1.04 | 0.269 | 0.717 | 0.452 | 0.609 |
| 1.40 | 0.250 | 0.736 | 0.437 | 0.768 |
| 1.77 | 0.231 | 0.756 | 0.422 | 0.894 |
| 2.15 | 0.212 | 0.775 | 0.408 | 0.988 |
| 2.54 | 0.194 | 0.792 | 0.397 | 1.051 |
| 2.94 | 0.176 | 0.805 | 0.387 | 1.085 |

Hop 9 takes the ion from the site of atom 6 in cell [1 1 0] to that of atom 4. At the highest image its neighbours are V at 1.68, V at 2.48, O at 2.58, K at 2.62, O at 2.63, O at 2.66 Å. The tries that converged had saddles at 1.042, 1.042 and 1.043 eV.

| Path (Å) | x | y | z | Energy (eV) |
| --- | --- | --- | --- | --- |
| 0.00 | 1.301 | 1.141 | 0.368 | 1.042 |
| 0.34 | 1.275 | 1.131 | 0.360 | 1.027 |
| 0.69 | 1.246 | 1.118 | 0.351 | 0.990 |
| 1.04 | 1.210 | 1.100 | 0.338 | 0.929 |
| 1.41 | 1.172 | 1.081 | 0.323 | 0.837 |
| 1.78 | 1.132 | 1.060 | 0.308 | 0.699 |
| 2.16 | 1.093 | 1.041 | 0.292 | 0.488 |
| 2.55 | 1.059 | 1.024 | 0.276 | 0.168 |
| 2.95 | 1.032 | 1.008 | 0.265 | 0.034 |

Hop 10 takes the ion from the site of atom 31 in cell [1 0 0] to that of atom 18. At the highest image its neighbours are V at 1.68, K at 2.52, K at 2.59, O at 2.68, O at 2.71, V at 2.75 Å. The tries that converged had saddles at 1.229, 1.229 and 1.228 eV.

| Path (Å) | x | y | z | Energy (eV) |
| --- | --- | --- | --- | --- |
| 0.00 | 1.316 | 0.649 | 0.491 | 0.000 |
| 0.51 | 1.273 | 0.632 | 0.478 | 0.249 |
| 1.02 | 1.228 | 0.609 | 0.456 | 0.764 |
| 1.52 | 1.175 | 0.582 | 0.435 | 1.047 |
| 2.01 | 1.124 | 0.558 | 0.417 | 1.193 |
| 2.49 | 1.079 | 0.538 | 0.404 | 1.228 |
| 3.17 | 1.024 | 0.516 | 0.393 | 1.075 |
| 3.83 | 1.017 | 0.505 | 0.389 | 1.024 |
| 4.50 | 1.005 | 0.496 | 0.384 | 1.085 |

Hop 11 takes the ion from the site of atom 29 in cell [1 0 0] to that of atom 4. At the highest image its neighbours are V at 1.68, K at 2.52, K at 2.60, O at 2.68, O at 2.70, O at 2.77 Å. The tries that converged had saddles at 1.252, 1.254 and 1.253 eV.

| Path (Å) | x | y | z | Energy (eV) |
| --- | --- | --- | --- | --- |
| 0.00 | 1.158 | 0.831 | 0.371 | 1.042 |
| 0.98 | 1.156 | 0.838 | 0.366 | 0.937 |
| 1.96 | 1.165 | 0.850 | 0.366 | 1.035 |
| 2.95 | 1.123 | 0.873 | 0.351 | 1.252 |
| 3.46 | 1.096 | 0.894 | 0.335 | 1.188 |
| 3.96 | 1.069 | 0.919 | 0.316 | 1.013 |
| 4.45 | 1.044 | 0.945 | 0.295 | 0.714 |
| 4.93 | 1.024 | 0.967 | 0.275 | 0.219 |
| 5.40 | 1.000 | 0.983 | 0.263 | 0.000 |

Hop 12 takes the ion from the site of atom 30 in cell [0 0 0] to that of atom 7. At the highest image its neighbours are V at 1.67, K at 2.52, K at 2.59, O at 2.68, O at 2.71, V at 2.78 Å. The tries that converged had saddles at 0.935 and 0.936 eV.

| Path (Å) | x | y | z | Energy (eV) |
| --- | --- | --- | --- | --- |
| 0.00 | 0.654 | 0.836 | 0.377 | 0.035 |
| 0.70 | 0.664 | 0.843 | 0.383 | 0.320 |
| 1.41 | 0.698 | 0.856 | 0.390 | 0.776 |
| 2.12 | 0.747 | 0.874 | 0.403 | 0.935 |
| 2.57 | 0.788 | 0.891 | 0.416 | 0.897 |
| 3.02 | 0.834 | 0.913 | 0.432 | 0.758 |
| 3.50 | 0.884 | 0.938 | 0.451 | 0.494 |
| 3.98 | 0.936 | 0.965 | 0.470 | 0.146 |
| 4.47 | 0.982 | 0.986 | 0.484 | 0.001 |

Hop 13 takes the ion from the site of atom 28 in cell [1 0 0] to that of atom 18. At the highest image its neighbours are V at 1.72, V at 2.11, O at 2.61, O at 2.67, K at 2.67, O at 2.68 Å. The tries that converged had saddles at 1.085, 1.084 and 1.085 eV.

| Path (Å) | x | y | z | Energy (eV) |
| --- | --- | --- | --- | --- |
| 0.00 | 1.318 | 0.654 | 0.267 | 0.001 |
| 0.96 | 1.223 | 0.608 | 0.298 | 0.563 |
| 1.91 | 1.126 | 0.559 | 0.336 | 1.043 |
| 2.85 | 1.048 | 0.527 | 0.358 | 0.946 |
| 3.80 | 1.009 | 0.513 | 0.371 | 0.375 |
| 4.75 | 0.991 | 0.504 | 0.378 | 0.004 |
| 5.68 | 1.000 | 0.504 | 0.372 | 0.389 |
| 6.61 | 1.014 | 0.504 | 0.366 | 0.876 |
| 7.55 | 1.006 | 0.495 | 0.370 | 1.084 |

Hop 14 takes the ion from the site of atom 16 in cell [0 0 0] to that of atom 6. At the highest image its neighbours are V at 1.68, K at 2.52, K at 2.59, O at 2.67, O at 2.71, V at 2.76 Å. The tries that converged had saddles at 1.066, 1.066 and 1.066 eV.

| Path (Å) | x | y | z | Energy (eV) |
| --- | --- | --- | --- | --- |
| 0.00 | 0.653 | 0.320 | 0.266 | 0.034 |
| 0.41 | 0.623 | 0.307 | 0.275 | 0.106 |
| 0.82 | 0.581 | 0.286 | 0.290 | 0.376 |
| 1.23 | 0.538 | 0.264 | 0.307 | 0.701 |
| 1.64 | 0.494 | 0.242 | 0.324 | 0.913 |
| 2.05 | 0.453 | 0.222 | 0.338 | 1.030 |
| 2.46 | 0.414 | 0.206 | 0.350 | 1.066 |
| 5.11 | 0.330 | 0.150 | 0.385 | 0.461 |
| 7.78 | 0.339 | 0.165 | 0.370 | 0.931 |

Hop 15 takes the ion from the site of atom 19 in cell [0 0 0] to that of atom 5. At the highest image its neighbours are V at 1.68, K at 2.52, K at 2.59, O at 2.68, O at 2.70, V at 2.77 Å. The tries that converged had saddles at 1.279, 1.279 and 1.279 eV.

| Path (Å) | x | y | z | Energy (eV) |
| --- | --- | --- | --- | --- |
| 0.00 | 0.667 | 0.321 | 0.492 | 0.033 |
| 0.53 | 0.689 | 0.305 | 0.479 | 0.201 |
| 1.04 | 0.713 | 0.278 | 0.458 | 0.672 |
| 1.55 | 0.738 | 0.251 | 0.437 | 1.049 |
| 2.04 | 0.764 | 0.227 | 0.418 | 1.231 |
| 2.52 | 0.790 | 0.207 | 0.403 | 1.279 |
| 3.17 | 0.823 | 0.184 | 0.392 | 1.093 |
| 3.82 | 0.821 | 0.171 | 0.387 | 1.012 |
| 4.46 | 0.825 | 0.165 | 0.383 | 1.090 |

Hop 16 takes the ion from the site of atom 31 in cell [0 0 0] to that of atom 9. At the highest image its neighbours are Sb at 1.84, K at 2.42, K at 2.44, O at 2.69, O at 2.70, O at 2.72 Å.

| Path (Å) | x | y | z | Energy (eV) |
| --- | --- | --- | --- | --- |
| 0.00 | 0.305 | 0.646 | 0.501 | 1.339 |
| 0.38 | 0.270 | 0.633 | 0.506 | 1.393 |
| 0.75 | 0.227 | 0.617 | 0.515 | 1.594 |
| 1.13 | 0.184 | 0.596 | 0.529 | 1.870 |
| 1.50 | 0.140 | 0.575 | 0.544 | 2.020 |
| 2.06 | 0.081 | 0.545 | 0.569 | 1.706 |
| 2.62 | 0.034 | 0.520 | 0.594 | 1.168 |
| 3.21 | 0.010 | 0.504 | 0.616 | 1.042 |
| 3.80 | 0.011 | 0.506 | 0.614 | 1.084 |

Hop 17 takes the ion from the site of atom 26 in cell [1 0 0] to that of atom 4. At the highest image its neighbours are Sb at 1.84, K at 2.42, K at 2.44, O at 2.68, O at 2.70, O at 2.73 Å.

| Path (Å) | x | y | z | Energy (eV) |
| --- | --- | --- | --- | --- |
| 0.00 | 1.162 | 0.839 | 0.141 | 1.042 |
| 0.40 | 1.162 | 0.838 | 0.140 | 1.021 |
| 0.80 | 1.157 | 0.847 | 0.154 | 1.074 |
| 1.21 | 1.144 | 0.863 | 0.172 | 1.401 |
| 1.63 | 1.125 | 0.884 | 0.191 | 1.803 |
| 2.05 | 1.101 | 0.908 | 0.209 | 1.999 |
| 2.54 | 1.072 | 0.935 | 0.229 | 1.767 |
| 3.02 | 1.039 | 0.960 | 0.245 | 1.437 |
| 3.50 | 1.008 | 0.979 | 0.253 | 1.325 |

Hop 18 takes the ion from the site of atom 33 in cell [0 0 0] to that of atom 19. At the highest image its neighbours are Ta at 1.80, K at 2.40, K at 2.45, O at 2.64, O at 2.66, O at 2.84 Å. The tries that converged had saddles at 2.083, 2.083 and 2.085 eV.

| Path (Å) | x | y | z | Energy (eV) |
| --- | --- | --- | --- | --- |
| 0.00 | 0.345 | 0.175 | 0.614 | 1.090 |
| 0.29 | 0.357 | 0.181 | 0.605 | 1.146 |
| 0.59 | 0.381 | 0.192 | 0.592 | 1.385 |
| 0.91 | 0.412 | 0.207 | 0.578 | 1.720 |
| 1.23 | 0.446 | 0.224 | 0.564 | 1.988 |
| 1.56 | 0.484 | 0.242 | 0.550 | 2.083 |
| 2.06 | 0.542 | 0.271 | 0.529 | 1.874 |
| 2.56 | 0.599 | 0.299 | 0.511 | 1.467 |
| 3.03 | 0.646 | 0.321 | 0.501 | 1.305 |

Hop 19 takes the ion from the site of atom 16 in cell [0 0 0] to that of atom 2. At the highest image its neighbours are Nb at 1.78, K at 2.44, K at 2.44, O at 2.63, O at 2.65, O at 2.79 Å. The tries that converged had saddles at 1.947, 1.949 and 1.947 eV.

| Path (Å) | x | y | z | Energy (eV) |
| --- | --- | --- | --- | --- |
| 0.00 | 0.675 | 0.321 | 0.252 | 1.179 |
| 0.40 | 0.696 | 0.308 | 0.247 | 1.261 |
| 0.79 | 0.722 | 0.289 | 0.235 | 1.540 |
| 1.19 | 0.745 | 0.268 | 0.220 | 1.830 |
| 1.59 | 0.767 | 0.246 | 0.203 | 1.947 |
| 2.17 | 0.796 | 0.213 | 0.179 | 1.687 |
| 2.75 | 0.821 | 0.183 | 0.156 | 0.991 |
| 3.35 | 0.830 | 0.169 | 0.137 | 0.864 |
| 3.95 | 0.830 | 0.170 | 0.139 | 0.931 |

Hop 20 takes the ion from the site of atom 3 in cell [1 0 0] to that of atom 2. At the highest image its neighbours are Sb at 1.84, K at 2.42, K at 2.46, O at 2.70, O at 2.71, O at 2.97 Å. The tries that converged had saddles at 1.941, 1.940 and 1.940 eV.

| Path (Å) | x | y | z | Energy (eV) |
| --- | --- | --- | --- | --- |
| 0.00 | 1.308 | 0.170 | 0.131 | 1.179 |
| 0.30 | 1.281 | 0.178 | 0.132 | 1.229 |
| 0.60 | 1.243 | 0.186 | 0.133 | 1.397 |
| 0.90 | 1.199 | 0.191 | 0.134 | 1.633 |
| 1.20 | 1.150 | 0.193 | 0.134 | 1.849 |
| 1.51 | 1.097 | 0.194 | 0.134 | 1.940 |
| 1.99 | 1.014 | 0.192 | 0.134 | 1.733 |
| 2.48 | 0.932 | 0.184 | 0.133 | 1.347 |
| 2.99 | 0.862 | 0.170 | 0.131 | 1.179 |

Hop 21 takes the ion from the site of atom 33 in cell [1 0 0] to that of atom 32. At the highest image its neighbours are Nb at 1.78, K at 2.44, K at 2.49, O at 2.65, O at 2.65, O at 3.05 Å. The tries that converged had saddles at 2.269, 2.268 and 2.269 eV.

| Path (Å) | x | y | z | Energy (eV) |
| --- | --- | --- | --- | --- |
| 0.00 | 1.318 | 0.168 | 0.623 | 1.305 |
| 0.51 | 1.260 | 0.178 | 0.621 | 1.549 |
| 1.02 | 1.180 | 0.181 | 0.619 | 2.053 |
| 1.55 | 1.092 | 0.182 | 0.619 | 2.268 |
| 1.88 | 1.035 | 0.182 | 0.619 | 2.188 |
| 2.22 | 0.979 | 0.181 | 0.620 | 1.942 |
| 2.54 | 0.927 | 0.178 | 0.620 | 1.615 |
| 2.84 | 0.882 | 0.174 | 0.622 | 1.372 |
| 3.13 | 0.850 | 0.168 | 0.623 | 1.305 |

Hop 22 takes the ion from the site of atom 26 in cell [1 0 0] to that of atom 25. At the highest image its neighbours are Sb at 1.84, K at 2.44, K at 2.44, O at 2.68, O at 2.70, O at 2.92 Å. The tries that converged had saddles at 2.237, 2.236 and 2.237 eV.

| Path (Å) | x | y | z | Energy (eV) |
| --- | --- | --- | --- | --- |
| 0.00 | 1.161 | 0.838 | 0.123 | 1.337 |
| 0.39 | 1.151 | 0.846 | 0.109 | 1.428 |
| 0.79 | 1.136 | 0.862 | 0.091 | 1.737 |
| 1.17 | 1.117 | 0.881 | 0.074 | 2.076 |
| 1.54 | 1.097 | 0.902 | 0.057 | 2.236 |
| 1.94 | 1.073 | 0.925 | 0.040 | 2.055 |
| 2.33 | 1.049 | 0.948 | 0.025 | 1.696 |
| 2.72 | 1.026 | 0.971 | 0.014 | 1.409 |
| 3.10 | 1.008 | 0.988 | 0.009 | 1.325 |

Hop 23 takes the ion from the site of atom 21 in cell [0 0 0] to that of atom 20. At the highest image its neighbours are Sb at 1.84, K at 2.42, K at 2.45, O at 2.69, O at 2.71, O at 2.96 Å. The tries that converged had saddles at 1.964, 1.965 and 1.965 eV.

| Path (Å) | x | y | z | Energy (eV) |
| --- | --- | --- | --- | --- |
| 0.00 | 0.642 | 0.837 | 0.621 | 1.190 |
| 0.38 | 0.602 | 0.848 | 0.620 | 1.289 |
| 0.75 | 0.549 | 0.856 | 0.620 | 1.560 |
| 1.11 | 0.492 | 0.860 | 0.620 | 1.840 |
| 1.46 | 0.433 | 0.861 | 0.620 | 1.964 |
| 1.84 | 0.367 | 0.860 | 0.620 | 1.836 |
| 2.22 | 0.303 | 0.856 | 0.620 | 1.538 |
| 2.59 | 0.243 | 0.847 | 0.620 | 1.276 |
| 2.95 | 0.195 | 0.837 | 0.621 | 1.189 |

Hop 24 takes the ion from the site of atom 22 in cell [0 0 0] to that of atom 9. At the highest image its neighbours are Sb at 1.84, K at 2.44, K at 2.44, O at 2.68, O at 2.70, O at 2.93 Å. The tries that converged had saddles at 2.090, 2.091 and 2.090 eV.

| Path (Å) | x | y | z | Energy (eV) |
| --- | --- | --- | --- | --- |
| 0.00 | 0.311 | 0.653 | 0.744 | 1.341 |
| 0.37 | 0.272 | 0.635 | 0.737 | 1.420 |
| 0.74 | 0.227 | 0.612 | 0.726 | 1.673 |
| 1.11 | 0.182 | 0.590 | 0.712 | 1.963 |
| 1.46 | 0.141 | 0.569 | 0.697 | 2.090 |
| 1.85 | 0.097 | 0.548 | 0.680 | 1.924 |
| 2.24 | 0.060 | 0.529 | 0.663 | 1.591 |
| 2.62 | 0.030 | 0.514 | 0.645 | 1.303 |
| 3.01 | 0.012 | 0.505 | 0.631 | 1.210 |

Hop 25 takes the ion from the site of atom 28 in cell [1 0 0] to that of atom 15. At the highest image its neighbours are Ta at 1.80, K at 2.41, K at 2.45, O at 2.65, O at 2.66, O at 2.79 Å. The tries that converged had saddles at 2.103, 2.106 and 2.103 eV.

| Path (Å) | x | y | z | Energy (eV) |
| --- | --- | --- | --- | --- |
| 0.00 | 1.310 | 0.654 | 0.254 | 1.284 |
| 0.39 | 1.278 | 0.640 | 0.248 | 1.358 |
| 0.78 | 1.237 | 0.620 | 0.237 | 1.643 |
| 1.17 | 1.195 | 0.599 | 0.222 | 1.965 |
| 1.55 | 1.151 | 0.577 | 0.205 | 2.103 |
| 2.15 | 1.086 | 0.544 | 0.180 | 1.772 |
| 2.74 | 1.035 | 0.519 | 0.156 | 1.117 |
| 3.33 | 1.006 | 0.505 | 0.138 | 1.013 |
| 3.93 | 1.010 | 0.508 | 0.140 | 1.086 |

Hop 26 takes the ion from the site of atom 36 in cell [0 0 0] to that of atom 35. At the highest image its neighbours are Sb at 1.84, K at 2.42, K at 2.44, O at 2.68, O at 2.68, O at 2.95 Å. The tries that converged had saddles at 2.182, 2.182 and 2.182 eV.

| Path (Å) | x | y | z | Energy (eV) |
| --- | --- | --- | --- | --- |
| 0.00 | 0.352 | 0.164 | 0.876 | 1.242 |
| 0.38 | 0.389 | 0.153 | 0.877 | 1.335 |
| 0.77 | 0.442 | 0.144 | 0.877 | 1.654 |
| 1.17 | 0.505 | 0.140 | 0.877 | 2.022 |
| 1.57 | 0.572 | 0.139 | 0.877 | 2.182 |
| 1.93 | 0.635 | 0.140 | 0.877 | 2.020 |
| 2.31 | 0.698 | 0.144 | 0.877 | 1.676 |
| 2.70 | 0.761 | 0.152 | 0.877 | 1.348 |
| 3.10 | 0.811 | 0.164 | 0.877 | 1.241 |

Hop 27 takes the ion from the site of atom 12 in cell [0 0 0] to that of atom 11. At the highest image its neighbours are Sb at 1.84, K at 2.43, K at 2.44, O at 2.67, O at 2.69, O at 2.96 Å. The tries that converged had saddles at 1.917, 1.917 and 1.917 eV.

| Path (Å) | x | y | z | Energy (eV) |
| --- | --- | --- | --- | --- |
| 0.00 | 0.977 | 0.503 | 0.876 | 1.111 |
| 0.39 | 0.939 | 0.514 | 0.876 | 1.204 |
| 0.77 | 0.887 | 0.522 | 0.877 | 1.476 |
| 1.14 | 0.828 | 0.526 | 0.877 | 1.777 |
| 1.51 | 0.765 | 0.528 | 0.877 | 1.917 |
| 1.90 | 0.699 | 0.526 | 0.877 | 1.779 |
| 2.29 | 0.633 | 0.522 | 0.877 | 1.464 |
| 2.67 | 0.572 | 0.513 | 0.876 | 1.193 |
| 3.05 | 0.524 | 0.502 | 0.876 | 1.112 |

Hop 28 takes the ion from the site of atom 15 in cell [0 0 0] to that of atom 14. At the highest image its neighbours are Nb at 1.78, K at 2.44, K at 2.49, O at 2.63, O at 2.65, O at 3.04 Å. The tries that converged had saddles at 2.277, 2.277 and 2.279 eV.

| Path (Å) | x | y | z | Energy (eV) |
| --- | --- | --- | --- | --- |
| 0.00 | 0.985 | 0.501 | 0.130 | 1.285 |
| 0.40 | 0.945 | 0.510 | 0.132 | 1.430 |
| 0.79 | 0.888 | 0.514 | 0.134 | 1.821 |
| 1.18 | 0.826 | 0.515 | 0.134 | 2.152 |
| 1.57 | 0.761 | 0.516 | 0.135 | 2.277 |
| 1.96 | 0.694 | 0.515 | 0.135 | 2.170 |
| 2.36 | 0.627 | 0.514 | 0.134 | 1.831 |
| 2.77 | 0.564 | 0.510 | 0.132 | 1.427 |
| 3.17 | 0.517 | 0.502 | 0.130 | 1.284 |

Hop 29 takes the ion from the site of atom 35 in cell [0 0 0] to that of atom 10. At the highest image its neighbours are Sb at 1.84, K at 2.43, K at 2.44, O at 2.68, O at 2.70, O at 2.91 Å. The tries that converged had saddles at 2.259, 2.259 and 2.259 eV.

| Path (Å) | x | y | z | Energy (eV) |
| --- | --- | --- | --- | --- |
| 0.00 | 0.826 | 0.172 | 0.869 | 1.394 |
| 0.38 | 0.818 | 0.180 | 0.855 | 1.483 |
| 0.75 | 0.805 | 0.195 | 0.838 | 1.757 |
| 1.12 | 0.787 | 0.213 | 0.820 | 2.085 |
| 1.51 | 0.766 | 0.234 | 0.803 | 2.259 |
| 1.89 | 0.744 | 0.256 | 0.787 | 2.092 |
| 2.28 | 0.720 | 0.279 | 0.771 | 1.705 |
| 2.68 | 0.695 | 0.303 | 0.760 | 1.351 |
| 3.07 | 0.673 | 0.323 | 0.753 | 1.241 |

Hop 30 takes the ion from the site of atom 21 in cell [0 0 0] to that of atom 7. At the highest image its neighbours are Nb at 1.78, K at 2.43, K at 2.44, O at 2.63, O at 2.66, O at 2.80 Å. The tries that converged had saddles at 2.023, 2.021 and 2.025 eV.

| Path (Å) | x | y | z | Energy (eV) |
| --- | --- | --- | --- | --- |
| 0.00 | 0.673 | 0.837 | 0.615 | 0.933 |
| 0.58 | 0.671 | 0.836 | 0.617 | 0.855 |
| 1.15 | 0.691 | 0.848 | 0.599 | 0.949 |
| 1.75 | 0.745 | 0.878 | 0.576 | 1.713 |
| 2.35 | 0.811 | 0.912 | 0.551 | 2.021 |
| 2.75 | 0.855 | 0.934 | 0.534 | 1.890 |
| 3.15 | 0.900 | 0.955 | 0.519 | 1.579 |
| 3.55 | 0.943 | 0.973 | 0.506 | 1.278 |
| 3.95 | 0.979 | 0.987 | 0.500 | 1.190 |

Hop 31 takes the ion from the site of atom 9 in cell [0 0 0] to that of atom 8. At the highest image its neighbours are Sb at 1.84, K at 2.41, K at 2.41, O at 2.65, O at 2.66, O at 2.95 Å. The tries that converged had saddles at 2.422, 2.422 and 2.422 eV.

| Path (Å) | x | y | z | Energy (eV) |
| --- | --- | --- | --- | --- |
| 0.00 | 0.012 | 0.499 | 0.623 | 1.338 |
| 0.42 | 0.050 | 0.487 | 0.625 | 1.458 |
| 0.83 | 0.106 | 0.478 | 0.626 | 1.832 |
| 1.22 | 0.168 | 0.474 | 0.626 | 2.234 |
| 1.61 | 0.234 | 0.472 | 0.626 | 2.422 |
| 2.02 | 0.305 | 0.474 | 0.626 | 2.237 |
| 2.44 | 0.374 | 0.478 | 0.625 | 1.814 |
| 2.84 | 0.438 | 0.487 | 0.625 | 1.450 |
| 3.24 | 0.485 | 0.499 | 0.623 | 1.339 |

Hop 32 takes the ion from the site of atom 23 in cell [0 0 −1] to that of atom 13. At the highest image its neighbours are Nb at 1.78, K at 2.45, K at 2.47, O at 2.63, O at 2.65, O at 2.97 Å. The tries that converged had saddles at 2.107, 2.108 and 2.107 eV.

| Path (Å) | x | y | z | Energy (eV) |
| --- | --- | --- | --- | --- |
| 0.00 | 0.171 | 0.826 | -0.116 | 1.230 |
| 0.36 | 0.185 | 0.818 | -0.103 | 1.347 |
| 0.71 | 0.203 | 0.803 | -0.087 | 1.675 |
| 1.07 | 0.222 | 0.785 | -0.071 | 1.981 |
| 1.44 | 0.243 | 0.765 | -0.055 | 2.107 |
| 1.82 | 0.265 | 0.744 | -0.039 | 2.002 |
| 2.20 | 0.286 | 0.721 | -0.023 | 1.695 |
| 2.60 | 0.307 | 0.697 | -0.009 | 1.326 |
| 2.99 | 0.324 | 0.675 | -0.001 | 1.187 |

Hop 33 takes the ion from the site of atom 35 in cell [0 0 −1] to that of atom 1. At the highest image its neighbours are Sb at 1.84, K at 2.44, K at 2.44, O at 2.69, O at 2.69, O at 2.91 Å. The tries that converged had saddles at 2.082, 2.082 and 2.082 eV.

| Path (Å) | x | y | z | Energy (eV) |
| --- | --- | --- | --- | --- |
| 0.00 | 0.827 | 0.171 | -0.115 | 1.232 |
| 0.39 | 0.819 | 0.180 | -0.101 | 1.318 |
| 0.78 | 0.804 | 0.196 | -0.082 | 1.608 |
| 1.16 | 0.786 | 0.214 | -0.065 | 1.931 |
| 1.53 | 0.765 | 0.234 | -0.048 | 2.082 |
| 1.92 | 0.742 | 0.257 | -0.032 | 1.924 |
| 2.30 | 0.718 | 0.280 | -0.017 | 1.596 |
| 2.68 | 0.694 | 0.303 | -0.006 | 1.326 |
| 3.06 | 0.675 | 0.322 | 0.000 | 1.241 |

Hop 34 takes the ion from the site of atom 25 in cell [−1 −1 0] to that of atom 3. At the highest image its neighbours are Sb at 1.84, K at 2.44, K at 2.44, O at 2.68, O at 2.68, O at 2.92 Å. The tries that converged had saddles at 2.162, 2.161 and 2.160 eV.

| Path (Å) | x | y | z | Energy (eV) |
| --- | --- | --- | --- | --- |
| 0.00 | 0.019 | 0.010 | 0.008 | 1.179 |
| 0.39 | 0.058 | 0.031 | 0.014 | 1.283 |
| 0.77 | 0.104 | 0.054 | 0.025 | 1.599 |
| 1.16 | 0.151 | 0.077 | 0.040 | 1.974 |
| 1.56 | 0.197 | 0.100 | 0.057 | 2.160 |
| 1.93 | 0.236 | 0.120 | 0.074 | 2.014 |
| 2.31 | 0.273 | 0.137 | 0.092 | 1.698 |
| 2.69 | 0.302 | 0.151 | 0.110 | 1.422 |
| 3.07 | 0.320 | 0.159 | 0.125 | 1.337 |

Hop 35 takes the ion from the site of atom 27 in cell [−1 0 0] to that of atom 26. At the highest image its neighbours are Sb at 1.84, K at 2.40, K at 2.42, O at 2.65, O at 2.66, O at 2.94 Å. The tries that converged had saddles at 2.402, 2.402 and 2.402 eV.

| Path (Å) | x | y | z | Energy (eV) |
| --- | --- | --- | --- | --- |
| 0.00 | -0.318 | 0.832 | 0.130 | 1.327 |
| 0.54 | -0.261 | 0.815 | 0.129 | 1.564 |
| 1.06 | -0.183 | 0.807 | 0.129 | 2.111 |
| 1.56 | -0.098 | 0.805 | 0.129 | 2.402 |
| 1.89 | -0.043 | 0.806 | 0.129 | 2.280 |
| 2.20 | 0.010 | 0.808 | 0.129 | 1.986 |
| 2.51 | 0.062 | 0.813 | 0.129 | 1.652 |
| 2.82 | 0.111 | 0.822 | 0.129 | 1.404 |
| 3.15 | 0.150 | 0.832 | 0.130 | 1.327 |

Hop 36 takes the ion from the site of atom 34 in cell [−1 0 0] to that of atom 23. At the highest image its neighbours are Ta at 1.80, K at 2.43, K at 2.46, O at 2.64, O at 2.67, O at 2.98 Å. The tries that converged had saddles at 2.099, 2.099 and 2.099 eV.

| Path (Å) | x | y | z | Energy (eV) |
| --- | --- | --- | --- | --- |
| 0.00 | 0.010 | 0.991 | 0.756 | 1.187 |
| 0.38 | 0.028 | 0.971 | 0.763 | 1.307 |
| 0.77 | 0.049 | 0.947 | 0.776 | 1.660 |
| 1.15 | 0.071 | 0.924 | 0.792 | 1.982 |
| 1.53 | 0.092 | 0.902 | 0.808 | 2.099 |
| 1.90 | 0.113 | 0.882 | 0.824 | 1.973 |
| 2.26 | 0.132 | 0.865 | 0.840 | 1.668 |
| 2.62 | 0.150 | 0.850 | 0.856 | 1.346 |
| 2.99 | 0.163 | 0.842 | 0.870 | 1.229 |

Hop 37 takes the ion from the site of atom 24 in cell [0 0 0] to that of atom 23. At the highest image its neighbours are Nb at 1.78, K at 2.45, K at 2.47, O at 2.61, O at 2.65, O at 3.04 Å. The tries that converged had saddles at 2.188, 2.189 and 2.188 eV.

| Path (Å) | x | y | z | Energy (eV) |
| --- | --- | --- | --- | --- |
| 0.00 | 0.652 | 0.834 | 0.876 | 1.187 |
| 0.51 | 0.594 | 0.845 | 0.877 | 1.441 |
| 1.03 | 0.513 | 0.849 | 0.878 | 1.971 |
| 1.56 | 0.424 | 0.850 | 0.879 | 2.188 |
| 1.87 | 0.371 | 0.849 | 0.878 | 2.114 |
| 2.18 | 0.319 | 0.848 | 0.878 | 1.884 |
| 2.50 | 0.267 | 0.846 | 0.878 | 1.552 |
| 2.82 | 0.219 | 0.841 | 0.877 | 1.269 |
| 3.13 | 0.183 | 0.834 | 0.876 | 1.188 |

Hop 38 takes the ion from the site of atom 22 in cell [0 0 0] to that of atom 20. At the highest image its neighbours are Sb at 1.84, K at 2.43, K at 2.44, O at 2.68, O at 2.69, O at 2.91 Å. The tries that converged had saddles at 2.058, 2.058 and 2.058 eV.

| Path (Å) | x | y | z | Energy (eV) |
| --- | --- | --- | --- | --- |
| 0.00 | 0.323 | 0.677 | 0.745 | 1.189 |
| 0.50 | 0.296 | 0.706 | 0.736 | 1.363 |
| 1.00 | 0.265 | 0.737 | 0.718 | 1.806 |
| 1.50 | 0.235 | 0.766 | 0.697 | 2.058 |
| 1.80 | 0.219 | 0.782 | 0.684 | 1.953 |
| 2.10 | 0.203 | 0.797 | 0.670 | 1.721 |
| 2.40 | 0.190 | 0.810 | 0.656 | 1.458 |
| 2.71 | 0.179 | 0.820 | 0.641 | 1.266 |
| 3.03 | 0.172 | 0.826 | 0.629 | 1.210 |

Hop 39 takes the ion from the site of atom 12 in cell [0 0 0] to that of atom 10. At the highest image its neighbours are Sb at 1.84, K at 2.44, K at 2.44, O at 2.68, O at 2.70, O at 2.91 Å. The tries that converged had saddles at 2.115, 2.116 and 2.115 eV.

| Path (Å) | x | y | z | Energy (eV) |
| --- | --- | --- | --- | --- |
| 0.00 | 0.988 | 0.493 | 0.869 | 1.394 |
| 0.36 | 0.969 | 0.485 | 0.854 | 1.469 |
| 0.72 | 0.942 | 0.472 | 0.837 | 1.699 |
| 1.09 | 0.906 | 0.455 | 0.820 | 1.978 |
| 1.46 | 0.866 | 0.435 | 0.803 | 2.115 |
| 1.85 | 0.821 | 0.413 | 0.787 | 1.948 |
| 2.23 | 0.775 | 0.390 | 0.772 | 1.575 |
| 2.63 | 0.727 | 0.365 | 0.760 | 1.225 |
| 3.04 | 0.685 | 0.342 | 0.753 | 1.111 |

Hop 40 takes the ion from the site of atom 11 in cell [0 0 −1] to that of atom 1. At the highest image its neighbours are Sb at 1.84, K at 2.43, K at 2.44, O at 2.68, O at 2.70, O at 2.90 Å. The tries that converged had saddles at 1.975, 1.975 and 1.975 eV.

| Path (Å) | x | y | z | Energy (eV) |
| --- | --- | --- | --- | --- |
| 0.00 | 0.505 | 0.493 | -0.115 | 1.232 |
| 0.31 | 0.513 | 0.487 | -0.103 | 1.282 |
| 0.61 | 0.523 | 0.477 | -0.089 | 1.446 |
| 0.89 | 0.536 | 0.464 | -0.076 | 1.667 |
| 1.18 | 0.550 | 0.450 | -0.063 | 1.874 |
| 1.47 | 0.566 | 0.434 | -0.050 | 1.975 |
| 1.98 | 0.596 | 0.404 | -0.028 | 1.734 |
| 2.50 | 0.628 | 0.372 | -0.010 | 1.285 |
| 3.01 | 0.656 | 0.343 | 0.000 | 1.111 |

Hop 41 takes the ion from the site of atom 33 in cell [0 0 0] to that of atom 10. At the highest image its neighbours are Ta at 1.80, K at 2.45, K at 2.47, O at 2.64, O at 2.68, O at 2.96 Å. The tries that converged had saddles at 2.383, 2.383 and 2.384 eV.

| Path (Å) | x | y | z | Energy (eV) |
| --- | --- | --- | --- | --- |
| 0.00 | 0.344 | 0.174 | 0.630 | 1.394 |
| 0.38 | 0.367 | 0.182 | 0.644 | 1.523 |
| 0.78 | 0.404 | 0.199 | 0.661 | 1.903 |
| 1.19 | 0.447 | 0.219 | 0.679 | 2.255 |
| 1.59 | 0.494 | 0.242 | 0.696 | 2.383 |
| 1.95 | 0.535 | 0.263 | 0.711 | 2.267 |
| 2.31 | 0.574 | 0.283 | 0.726 | 1.902 |
| 2.69 | 0.612 | 0.304 | 0.740 | 1.452 |
| 3.08 | 0.648 | 0.324 | 0.746 | 1.306 |

Hop 42 takes the ion from the site of atom 14 in cell [0 0 0] to that of atom 1. At the highest image its neighbours are Nb at 1.78, K at 2.45, K at 2.46, O at 2.63, O at 2.65, O at 2.95 Å. The tries that converged had saddles at 2.365, 2.365 and 2.365 eV.

| Path (Å) | x | y | z | Energy (eV) |
| --- | --- | --- | --- | --- |
| 0.00 | 0.505 | 0.495 | 0.126 | 1.232 |
| 0.40 | 0.517 | 0.486 | 0.111 | 1.366 |
| 0.81 | 0.537 | 0.468 | 0.093 | 1.819 |
| 1.23 | 0.560 | 0.446 | 0.074 | 2.222 |
| 1.63 | 0.583 | 0.423 | 0.057 | 2.365 |
| 2.00 | 0.603 | 0.402 | 0.041 | 2.243 |
| 2.36 | 0.622 | 0.382 | 0.026 | 1.868 |
| 2.73 | 0.641 | 0.361 | 0.013 | 1.420 |
| 3.11 | 0.657 | 0.341 | 0.007 | 1.284 |

Hop 43 takes the ion from the site of atom 24 in cell [−1 0 0] to that of atom 23. At the highest image its neighbours are Ta at 1.80, K at 2.43, K at 2.46, O at 2.62, O at 2.66, O at 3.02 Å. The tries that converged had saddles at 2.212, 2.213 and 2.212 eV.

| Path (Å) | x | y | z | Energy (eV) |
| --- | --- | --- | --- | --- |
| 0.00 | -0.318 | 0.833 | 0.878 | 1.188 |
| 0.38 | -0.281 | 0.824 | 0.877 | 1.315 |
| 0.77 | -0.225 | 0.819 | 0.876 | 1.703 |
| 1.18 | -0.160 | 0.816 | 0.876 | 2.081 |
| 1.59 | -0.090 | 0.816 | 0.876 | 2.212 |
| 1.97 | -0.025 | 0.816 | 0.876 | 2.083 |
| 2.35 | 0.038 | 0.818 | 0.876 | 1.739 |
| 2.75 | 0.100 | 0.823 | 0.877 | 1.341 |
| 3.16 | 0.151 | 0.833 | 0.878 | 1.187 |

Hop 44 takes the ion from the site of atom 34 in cell [−1 −1 0] to that of atom 33. At the highest image its neighbours are Nb at 1.79, K at 2.45, K at 2.46, O at 2.63, O at 2.65, O at 2.97 Å. The tries that converged had saddles at 2.280, 2.280 and 2.281 eV.

| Path (Å) | x | y | z | Energy (eV) |
| --- | --- | --- | --- | --- |
| 0.00 | 0.018 | 0.008 | 0.746 | 1.306 |
| 0.48 | 0.069 | 0.036 | 0.734 | 1.538 |
| 0.96 | 0.124 | 0.065 | 0.716 | 2.043 |
| 1.46 | 0.180 | 0.094 | 0.695 | 2.280 |
| 1.77 | 0.215 | 0.111 | 0.681 | 2.196 |
| 2.08 | 0.249 | 0.128 | 0.667 | 1.942 |
| 2.40 | 0.280 | 0.143 | 0.653 | 1.596 |
| 2.70 | 0.306 | 0.155 | 0.639 | 1.310 |
| 3.01 | 0.323 | 0.161 | 0.628 | 1.228 |

Hop 45 takes the ion from the site of atom 13 in cell [0 0 1] to that of atom 11. At the highest image its neighbours are Nb at 1.78, K at 2.45, K at 2.46, O at 2.64, O at 2.65, O at 2.95 Å. The tries that converged had saddles at 2.191, 2.188 and 2.192 eV.

| Path (Å) | x | y | z | Energy (eV) |
| --- | --- | --- | --- | --- |
| 0.00 | 0.340 | 0.658 | 1.000 | 1.111 |
| 0.55 | 0.372 | 0.629 | 0.987 | 1.396 |
| 1.10 | 0.405 | 0.598 | 0.965 | 1.967 |
| 1.66 | 0.436 | 0.566 | 0.941 | 2.188 |
| 1.94 | 0.451 | 0.551 | 0.928 | 2.118 |
| 2.22 | 0.465 | 0.536 | 0.916 | 1.893 |
| 2.50 | 0.478 | 0.521 | 0.904 | 1.582 |
| 2.80 | 0.489 | 0.509 | 0.893 | 1.304 |
| 3.09 | 0.495 | 0.503 | 0.883 | 1.230 |

Hop 46 takes the ion from the site of atom 27 in cell [0 0 0] to that of atom 26. At the highest image its neighbours are Ta at 1.81, K at 2.44, K at 2.44, O at 2.64, O at 2.70, O at 3.01 Å.

| Path (Å) | x | y | z | Energy (eV) |
| --- | --- | --- | --- | --- |
| 0.00 | 0.655 | 0.838 | 0.131 | 1.325 |
| 0.41 | 0.617 | 0.848 | 0.131 | 1.496 |
| 0.81 | 0.558 | 0.851 | 0.132 | 2.029 |
| 1.21 | 0.493 | 0.852 | 0.132 | 2.445 |
| 1.61 | 0.426 | 0.853 | 0.132 | 2.581 |
| 2.02 | 0.357 | 0.852 | 0.132 | 2.437 |
| 2.42 | 0.292 | 0.851 | 0.132 | 2.015 |
| 2.81 | 0.230 | 0.848 | 0.131 | 1.490 |
| 3.22 | 0.182 | 0.838 | 0.131 | 1.325 |

Hop 47 takes the ion from the site of atom 25 in cell [−1 0 1] to that of atom 23. At the highest image its neighbours are Ta at 1.80, K at 2.44, K at 2.46, O at 2.64, O at 2.67, O at 2.95 Å. The tries that converged had saddles at 2.343, 2.342 and 2.343 eV.

| Path (Å) | x | y | z | Energy (eV) |
| --- | --- | --- | --- | --- |
| 0.00 | 0.010 | 0.992 | 1.001 | 1.188 |
| 0.38 | 0.027 | 0.971 | 0.995 | 1.323 |
| 0.75 | 0.045 | 0.950 | 0.982 | 1.809 |
| 1.13 | 0.064 | 0.929 | 0.967 | 2.203 |
| 1.52 | 0.086 | 0.906 | 0.950 | 2.342 |
| 1.90 | 0.108 | 0.885 | 0.934 | 2.215 |
| 2.28 | 0.129 | 0.866 | 0.916 | 1.867 |
| 2.68 | 0.149 | 0.849 | 0.899 | 1.477 |
| 3.07 | 0.163 | 0.841 | 0.884 | 1.337 |

Hop 48 takes the ion from the site of atom 15 in cell [−1 0 0] to that of atom 13. At the highest image its neighbours are Ta at 1.80, K at 2.44, K at 2.47, O at 2.64, O at 2.67, O at 3.00 Å. The tries that converged had saddles at 2.164, 2.164 and 2.164 eV.

| Path (Å) | x | y | z | Energy (eV) |
| --- | --- | --- | --- | --- |
| 0.00 | 0.011 | 0.508 | 0.124 | 1.230 |
| 0.31 | 0.027 | 0.513 | 0.114 | 1.303 |
| 0.62 | 0.053 | 0.524 | 0.101 | 1.550 |
| 0.93 | 0.084 | 0.538 | 0.087 | 1.852 |
| 1.23 | 0.117 | 0.554 | 0.074 | 2.083 |
| 1.55 | 0.153 | 0.572 | 0.060 | 2.164 |
| 2.03 | 0.208 | 0.600 | 0.040 | 1.964 |
| 2.52 | 0.263 | 0.629 | 0.021 | 1.514 |
| 3.03 | 0.313 | 0.657 | 0.009 | 1.284 |

A hop's forward barrier is its saddle less its start, and its backward one the saddle less its end. The last column is the furthest that any other atom ends from where it began, which is large when the hop rearranges its surroundings.

| Hop | Length (Å) | Start (eV) | Saddle (eV) | End (eV) | Forward (eV) | Back (eV) | Steps | Others move (Å) |
| --- | --- | --- | --- | --- | --- | --- | --- | --- |
| 1 | 2.62 | 0.001 | 0.781 | 0.001 | 0.781 | 0.781 | 57 | 0.90 |
| 2 | 2.62 | 0.001 | 0.854 | 0.001 | 0.853 | 0.853 | 67 | 0.89 |
| 3 | 2.63 | 0.034 | 1.092 | 0.035 | 1.058 | 1.057 | 70 | 0.92 |
| 4 | 2.66 | 0.035 | ends merged | 0.034 |  |  |  | 0.03 |
| 5 | 2.66 | 0.000 | 0.930 | 0.001 | 0.930 | 0.929 | 74 | 2.41 |
| 6 | 2.66 | 0.000 | ends merged | 0.000 |  |  |  | 0.02 |
| 7 | 2.67 | 0.001 | 1.090 | 1.090 | 1.089 | 0.000 | 57 | 0.52 |
| 8 | 2.67 | 0.001 | 1.085 | 1.085 | 1.084 | 0.000 | 66 | 0.51 |
| 9 | 2.67 | 1.042 | 1.042 | 0.034 | 0.000 | 1.008 | 48 | 0.54 |
| 10 | 2.74 | 0.000 | 1.228 | 1.085 | 1.228 | 0.143 | 87 | 0.65 |
| 11 | 2.74 | 1.042 | 1.252 | 0.000 | 0.210 | 1.252 | 95 | 0.65 |
| 12 | 2.75 | 0.035 | 0.935 | 0.001 | 0.900 | 0.934 | 72 | 2.42 |
| 13 | 2.75 | 0.001 | 1.084 | 1.084 | 1.084 | 0.000 | 298 | 0.64 |
| 14 | 2.76 | 0.034 | 1.066 | 0.931 | 1.032 | 0.134 | 173 | 0.65 |
| 15 | 2.76 | 0.033 | 1.279 | 1.090 | 1.246 | 0.189 | 77 | 0.66 |
| 16 | 2.77 | 1.339 | 2.020 | 1.084 | 0.682 | 0.936 | 145 | 0.27 |
| 17 | 2.77 | 1.042 | 1.999 | 1.325 | 0.957 | 0.675 | 130 | 0.27 |
| 18 | 2.78 | 1.090 | 2.083 | 1.305 | 0.993 | 0.778 | 69 | 0.33 |
| 19 | 2.78 | 1.179 | 1.947 | 0.931 | 0.768 | 1.016 | 227 | 0.31 |
| 20 | 2.78 | 1.179 | 1.940 | 1.179 | 0.761 | 0.761 | 59 | 0.30 |
| 21 | 2.78 | 1.305 | 2.268 | 1.305 | 0.963 | 0.963 | 62 | 0.38 |
| 22 | 2.79 | 1.337 | 2.236 | 1.325 | 0.900 | 0.912 | 69 | 0.29 |
| 23 | 2.79 | 1.190 | 1.964 | 1.189 | 0.775 | 0.775 | 68 | 0.30 |
| 24 | 2.79 | 1.341 | 2.090 | 1.210 | 0.749 | 0.880 | 70 | 0.30 |
| 25 | 2.79 | 1.284 | 2.103 | 1.086 | 0.819 | 1.017 | 200 | 0.32 |
| 26 | 2.79 | 1.242 | 2.182 | 1.241 | 0.940 | 0.941 | 57 | 0.32 |
| 27 | 2.79 | 1.111 | 1.917 | 1.112 | 0.805 | 0.804 | 61 | 0.31 |
| 28 | 2.79 | 1.285 | 2.277 | 1.284 | 0.992 | 0.993 | 72 | 0.37 |
| 29 | 2.79 | 1.394 | 2.259 | 1.241 | 0.865 | 1.018 | 61 | 0.28 |
| 30 | 2.79 | 0.933 | 2.021 | 1.190 | 1.088 | 0.831 | 227 | 0.31 |
| 31 | 2.80 | 1.338 | 2.422 | 1.339 | 1.084 | 1.083 | 65 | 0.31 |
| 32 | 2.80 | 1.230 | 2.107 | 1.187 | 0.877 | 0.920 | 79 | 0.35 |
| 33 | 2.80 | 1.232 | 2.082 | 1.241 | 0.850 | 0.841 | 65 | 0.28 |
| 34 | 2.80 | 1.179 | 2.160 | 1.337 | 0.980 | 0.823 | 62 | 0.29 |
| 35 | 2.80 | 1.327 | 2.402 | 1.327 | 1.075 | 1.075 | 67 | 0.31 |
| 36 | 2.80 | 1.187 | 2.099 | 1.229 | 0.912 | 0.870 | 69 | 0.35 |
| 37 | 2.80 | 1.187 | 2.188 | 1.188 | 1.002 | 1.000 | 58 | 0.37 |
| 38 | 2.80 | 1.189 | 2.058 | 1.210 | 0.868 | 0.848 | 63 | 0.30 |
| 39 | 2.80 | 1.394 | 2.115 | 1.111 | 0.721 | 1.005 | 73 | 0.27 |
| 40 | 2.80 | 1.232 | 1.975 | 1.111 | 0.744 | 0.864 | 57 | 0.28 |
| 41 | 2.80 | 1.394 | 2.383 | 1.306 | 0.989 | 1.077 | 79 | 0.33 |
| 42 | 2.80 | 1.232 | 2.365 | 1.284 | 1.133 | 1.080 | 54 | 0.33 |
| 43 | 2.80 | 1.188 | 2.212 | 1.187 | 1.024 | 1.025 | 63 | 0.37 |
| 44 | 2.80 | 1.306 | 2.280 | 1.228 | 0.974 | 1.052 | 65 | 0.34 |
| 45 | 2.80 | 1.111 | 2.188 | 1.230 | 1.078 | 0.959 | 69 | 0.33 |
| 46 | 2.80 | 1.325 | 2.581 | 1.325 | 1.256 | 1.256 | 42 | 0.34 |
| 47 | 2.81 | 1.188 | 2.342 | 1.337 | 1.155 | 1.005 | 76 | 0.33 |
| 48 | 2.81 | 1.230 | 2.164 | 1.284 | 0.934 | 0.879 | 76 | 0.35 |

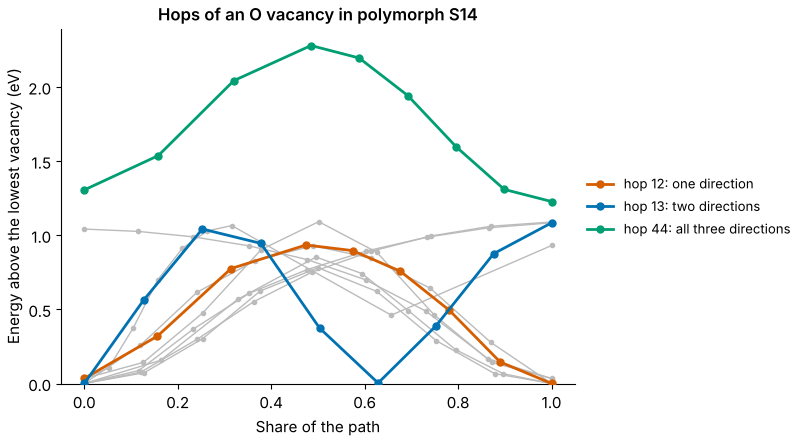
The energy along the ten lowest hops of an O vacancy in polymorph S14, and 1 more that opens a way across, with a point for each image of the band. Those whose ends merged are left out. The coloured ones are those that first open a way across the crystal.

The ends also give a vacancy's energy on each kind of site. Where the lowest and highest differ, the vacancy can relax in more than one way.

| Atoms | Lowest end (eV) | Highest end (eV) |
| --- | --- | --- |
| 28 | 0.000 | 1.086 |
| 29 and 30 | 0.000 | 0.001 |
| 16 | 0.000 | 0.931 |
| 17 and 18 | 0.000 | 0.001 |
| 5 and 6 | 0.033 | 0.035 |
| 7 | 0.034 | 0.933 |
| 4 | 1.042 | 1.042 |
| 31 | 1.084 | 1.085 |
| 19 | 1.090 | 1.090 |
| 11 and 12 | 1.111 | 1.112 |
| 2 and 3 | 1.179 | 1.179 |
| 23 and 24 | 1.187 | 1.188 |
| 20 and 21 | 1.189 | 1.190 |
| 22 | 1.210 | 1.210 |
| 34 | 1.228 | 1.229 |
| 13 | 1.230 | 1.230 |
| 1 | 1.232 | 1.232 |
| 35 and 36 | 1.241 | 1.242 |
| 14 and 15 | 1.284 | 1.285 |
| 32 and 33 | 1.305 | 1.306 |
| 26 and 27 | 1.325 | 1.327 |
| 25 | 1.337 | 1.337 |
| 8 and 9 | 1.338 | 1.341 |
| 10 | 1.394 | 1.394 |

An easy hop may only rattle a vacancy between two sites. So the hops and their copies under the symmetry were added in order of their saddles, until they joined a site to its own image in another cell. That saddle, measured from the lowest vacancy, is the barrier to crossing the crystal.

| Crosses | Barrier (eV) | Set by hop |
| --- | --- | --- |
| along [1 0 0] | 0.935 | 12 |
| within the (0 0 1) planes | 1.084 | 13 |
| in all three directions | 2.280 | 44 |

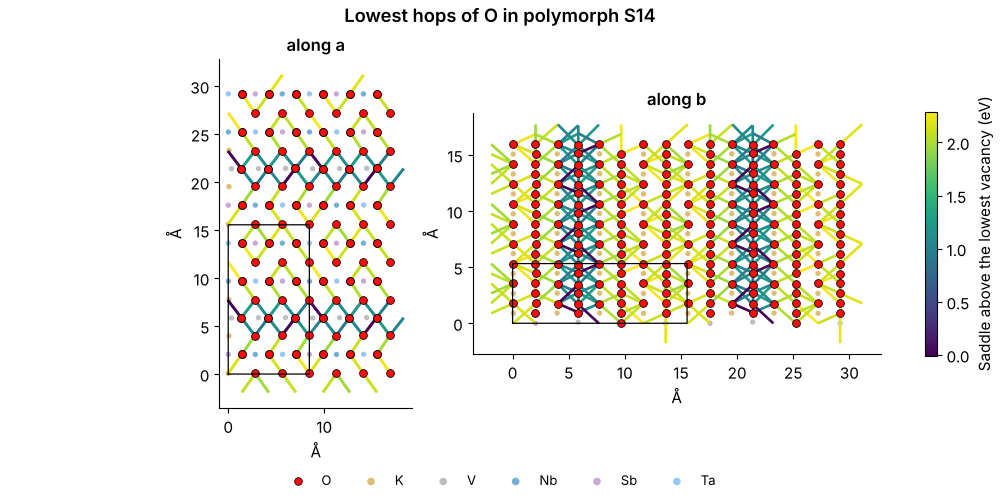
The O sites of polymorph S14 (outlined) and the hops between them whose saddles lie at most 2.28 eV above the lowest vacancy, drawn as straight lines and coloured by that height. They cross the crystal in all three directions. The black outline is the smallest cell (a, b, c = 5.60, 8.90, 15.55 Å; α, β, γ = 90°, 90°, 108°), whose axes needn't be the conventional cell's. Hops that overlap in projection may lie at different depths. Some lines join two sites that share one split vacancy.

A vacancy's strain and charge reach its images, so the limiting hops were found again in 4×2×2 cells (960 sites, 16.9 Å wide). The largest of the changes in a hop's forward barrier, its backward barrier and its saddle's height above the band's lowest point is taken as the error, or 0.01 eV if it's less.

| Hop | The band's energies in the larger box (eV) | Forward and back there (eV) | In the first box (eV) |
| --- | --- | --- | --- |
| 12 | 0.000, 0.189, 0.574, 0.886, 1.043, 0.877, 0.632, 0.211, -0.011 | 1.043, 1.053 | 0.900, 0.934 |
| 13 | 0.000, 0.228, 0.732, 1.039, 1.195, 0.801, 0.445, 0.907, 1.108 | 1.195, 0.087 | 1.084, 0.000 |
| 44 | 0.000, 0.129, 0.516, 0.900, 1.046, 0.899, 0.461, -0.024, -0.177 | 1.046, 1.223 | 0.974, 1.052 |

An O vacancy crosses the crystal along [1 0 0] over 0.93 ± 0.14 eV, within the (0 0 1) planes over 1.08 ± 0.11 eV and in all three directions over 2.28 ± 0.17 eV. The error is the change in the limiting hop's own barrier in a larger box,
  though a way in more directions may need an earlier row's hop too, and share its error. It leaves out any change in that hop's height above the lowest vacancy, and the potential's own error.

With no vacancies put in, no diffusion of O through the framework was resolved in 40 ps at up to 1500 K.

### Diffusion of O with vacancies

A perfect crystal this small has no vacancies, so 4 of its 216 O ions were taken out, the first at random and the rest far from it, and the cell was given a charge of +8. That stands for a doped sample whose dopants don't trap the vacancies. Each run had the lattice of the perfect crystal at its temperature, settled for 10 ps and was followed for 120 ps. D is a sixth of the slope of the mean squared displacement, between a tenth and four tenths of the run, with an error from resampling the ions. A hop is a move of over 1.8 Å in 2 ps. A run counts if under a tenth of the other atoms ended over 2 Å from where they began, and either D is over three times its error with ten ions beyond 2 Å, or over twice its error with five beyond 6 Å.

| Time (ps) | 1080 K (Å²) | 1180 K (Å²) | 1290 K (Å²) | 1400 K (Å²) | 1500 K (Å²) |
| --- | --- | --- | --- | --- | --- |
| 0.1 | 0.136 | 0.149 | 0.167 | 0.182 | 0.201 |
| 0.2 | 0.132 | 0.147 | 0.167 | 0.185 | 0.205 |
| 0.3 | 0.120 | 0.132 | 0.152 | 0.171 | 0.190 |
| 0.6 | 0.123 | 0.137 | 0.158 | 0.178 | 0.200 |
| 1.1 | 0.126 | 0.142 | 0.164 | 0.185 | 0.211 |
| 2.0 | 0.124 | 0.143 | 0.168 | 0.195 | 0.226 |
| 3.6 | 0.126 | 0.148 | 0.174 | 0.214 | 0.251 |
| 6.6 | 0.127 | 0.157 | 0.184 | 0.252 | 0.288 |
| 12.0 | 0.130 | 0.168 | 0.198 | 0.307 | 0.352 |
| 18.0 | 0.132 | 0.179 | 0.215 | 0.358 | 0.415 |
| 24.0 | 0.140 | 0.193 | 0.229 | 0.397 | 0.478 |
| 30.0 | 0.144 | 0.206 | 0.232 | 0.431 | 0.556 |
| 36.0 | 0.140 | 0.222 | 0.247 | 0.475 | 0.623 |
| 42.0 | 0.154 | 0.221 | 0.254 | 0.519 | 0.705 |
| 48.0 | 0.144 | 0.256 | 0.267 | 0.540 | 0.766 |

The Nernst–Einstein conductivity is σ = n q² D / kT, which takes the ions to move independently. The second conductivity uses the displacement of all the ions together over 5 ps, which includes their correlations but is noisier, and counts hops that are later undone. Where under two ions went beyond 6 Å, the motion may be only local, and both are upper limits.

| T (K) | Hops | Ions beyond 2 Å | Beyond 6 Å | Other atoms moved (%) | D (cm²/s) | Principal values of D (cm²/s) | σ, independent (S/cm) | σ, together (S/cm) |
| --- | --- | --- | --- | --- | --- | --- | --- | --- |
| 1080 | 2 | 2 | 0 | 0 | not resolved |  |  |  |
| 1180 | 12 | 6 | 0 | 0 | not resolved |  |  |  |
| 1290 | 11 | 9 | 0 | 0 | not resolved |  |  |  |
| 1400 | 33 | 17 | 0 | 0 | at most 1.09e-7 ± 2.86e-8 | 1.40e-7, 1.22e-7, 6.53e-8 | 2.65e-2 | 1.91e-1 ± 3.92e-2 |
| 1500 | 51 | 21 | 0 | 0 | at most 1.95e-7 ± 5.54e-8 | 2.36e-7, 2.16e-7, 1.33e-7 | 4.39e-2 | 1.63e-1 ± 2.51e-2 |

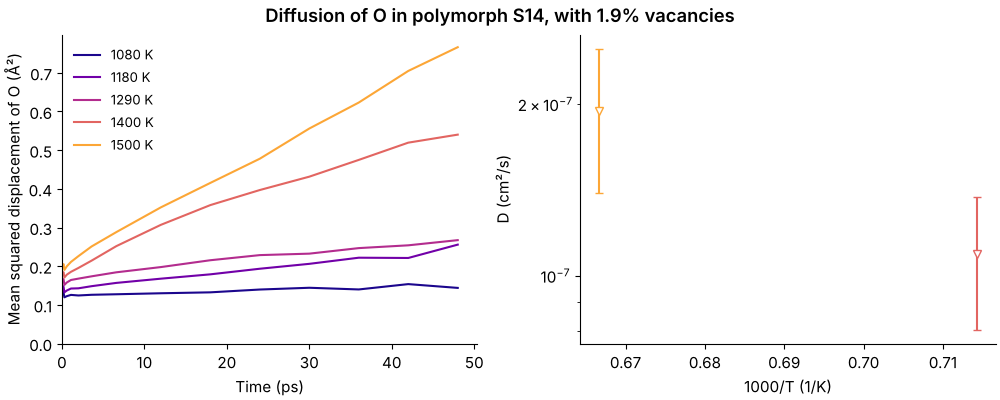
The mean squared displacement of O in polymorph S14 with 1.9% of its sites empty, and its diffusion coefficient against inverse temperature in the runs with a resolved D and an intact framework. Open triangles are upper limits, from runs in which under two ions went 6 Å, and no line is fitted to them.

At 1500 K the slope is 0.0117 Å²/ps, so D = 0.0117/6 Å²/ps = 1.95 × 10⁻⁷ cm²/s. There n = 212/4664 Å³ = 4.55 × 10²² cm⁻³, q = 2e and kT = 0.1293 eV. So σ = 4.55 × 10²² × 2² × 1.602 × 10⁻¹⁹ × 1.95 × 10⁻⁷ / 0.1293 = 4.39 × 10⁻² S/cm.

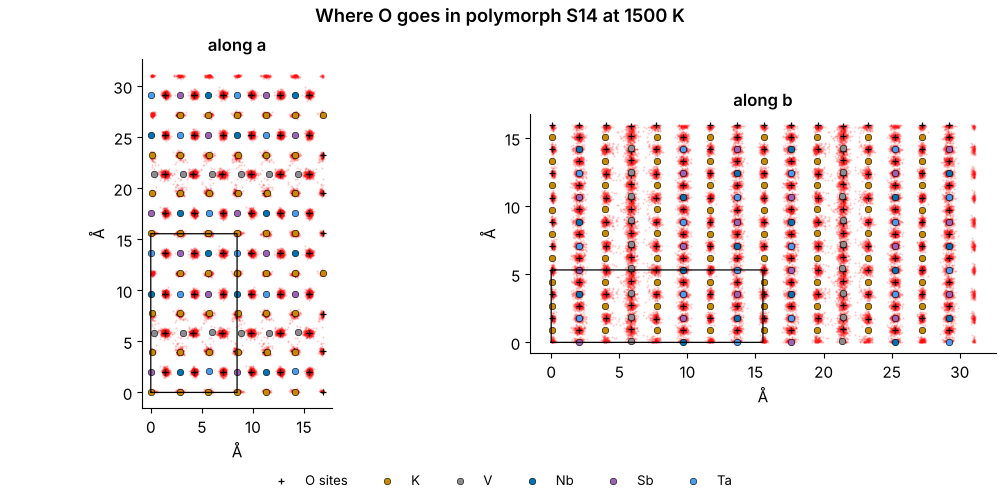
The positions that O took in polymorph S14 at 1500 K (small dots), from 40 frames folded into one cell and repeated. Crosses are its sites at rest, and circles the other atoms.

With 4 vacancies on 216 O sites (1.9%), O has a D of at most 2.0 × 10⁻⁷ cm²/s at 1500 K, which by Nernst and Einstein is a conductivity of at most 4.4 × 10⁻² S/cm. Under three of the runs that count showed ions travelling beyond 6 Å, which is too few for an activation energy. In no run that counts did two ions go beyond 6 Å, so transport over long distances wasn't shown, and the conductivity may be only an upper limit. The number of vacancies was chosen and not calculated, and an undoped crystal would usually have far fewer and conduct less.

## NMR shieldings of K4TaNbVSbO12, polymorph S14

A magnetic field drives currents in the electrons, whose own field at a nucleus is −σB. The shielding tensor σ has principal values σ₁₁ ≤ σ₂₂ ≤ σ₃₃. Their mean is the isotropic shielding, which places a line under fast spinning. The span σ₃₃ − σ₁₁ and the skew, 3(mean − σ₂₂)/span, give the shape of a powder's line at rest. A spectrum shows shifts and not shieldings, δ = σ(reference) − σ, so each reference here is calculated too.

VASP finds the currents by linear response with gauge-including projectors (GIPAW), at a cutoff of 600 eV and with scalar relativity. It has that response neither for hybrids nor with the kinetic-energy density, so the functional is r²SCAN-L, the form of r²SCAN that takes the density's Laplacian in its place, on the structures as r²SCAN+rVV10 relaxed them. Its gaps are too narrow, which tends to stretch the differences between sites. The k-meshes are moved off Γ, which makes them converge faster, and each crystal is run on two. Their difference is the error bar, which leaves out the functional's error, vibrations and spin–orbit coupling. That last omission matters at and beside Sb, Ta.

VASP lists each atom's tensor without and with the field of the sample's own magnetisation. The first is used here, and that field is added for a sphere from the valence electrons' susceptibility, since spherical cores add nothing to another nucleus's isotropic shielding. VASP has two approximations to that susceptibility, and this is the one called vGv, whereas its own second column takes pGv. The tensors are then averaged over the crystal's symmetry, of which VASP may use only a part.

Ordering of polymorph S14: S39, Cm, 60 atoms, standing for orderings with 100% of the polymorph's weight at 300 K.

For reference, KNbO3, KTaO3, KVO3 and KSbO3 are relaxed in the same way and put through the same calculation. They made up the lowest mixture of competing phases at 0 K in the learned potential of the structure search. DFT may favour another mixture, so a sample that split could hold other phases, with other spectra.

### K4TaNbVSbO12, polymorph S14, ordering S39

Within 0.02 Å its space group is Cm, and its cell of 60 atoms has these vectors in Å, which fix x, y and z: a₁ = (0.0000, -5.6171, 0.0000); a₂ = (8.4731, 2.8085, 0.0000); a₃ = (-0.0007, 0.0000, 15.5732). Each atom's number in VASP's tables for this cell (a supercell has its own), its site and its fractional coordinates are:

```
  1 O1    0.33311 0.66622 0.99561
  2 O2    0.66806 0.83311 0.86802
  3 O2    0.16505 0.83311 0.86802
  4 O3    0.00383 0.00767 0.74022
  5 O4    0.68460 0.83771 0.62338
  6 O4    0.15311 0.83771 0.62338
  7 O5    0.00147 0.00295 0.50632
  8 O6    0.99975 0.49921 0.37769
  9 O6    0.49946 0.49921 0.37769
 10 O7    0.33368 0.66736 0.25062
 11 O8    0.00066 0.50003 0.12321
 12 O8    0.49937 0.50003 0.12321
 13 O9    0.66657 0.33313 0.99579
 14 O10   0.99971 0.49884 0.86826
 15 O10   0.49913 0.49884 0.86826
 16 O11   0.33523 0.67045 0.74126
 17 O12   0.01987 0.50621 0.62311
 18 O12   0.48633 0.50621 0.62311
 19 O13   0.33583 0.67166 0.50478
 20 O14   0.33413 0.16604 0.37847
 21 O14   0.83191 0.16604 0.37847
 22 O15   0.66624 0.33248 0.25089
 23 O16   0.33290 0.16622 0.12297
 24 O16   0.83331 0.16622 0.12297
 25 O17   0.00026 0.00051 0.99528
 26 O18   0.33335 0.16608 0.86831
 27 O18   0.83273 0.16608 0.86831
 28 O19   0.66892 0.33784 0.74006
 29 O20   0.35228 0.17153 0.62266
 30 O20   0.81925 0.17153 0.62266
 31 O21   0.67081 0.34163 0.50589
 32 O22   0.66727 0.83257 0.37775
 33 O22   0.16530 0.83257 0.37775
 34 O23   0.00010 0.00021 0.25012
 35 O24   0.66616 0.83316 0.12309
 36 O24   0.16701 0.83316 0.12309
 37 K1    0.49972 0.99945 0.99564
 38 K2    0.16270 0.32540 0.74243
 39 K3    0.16185 0.32370 0.50346
 40 K4    0.16585 0.33170 0.25018
 41 K5    0.83287 0.66573 0.99539
 42 K6    0.49538 0.99077 0.74269
 43 K7    0.49528 0.99056 0.50312
 44 K8    0.50010 0.00020 0.25064
 45 K9    0.16674 0.33348 0.99595
 46 K10   0.82878 0.65757 0.74320
 47 K11   0.82939 0.65879 0.50326
 48 K12   0.83315 0.66629 0.25017
 49 V1    0.97987 0.95973 0.62375
 50 V2    0.31405 0.62809 0.62274
 51 V3    0.64674 0.29347 0.62231
 52 Nb1   0.33304 0.66608 0.86799
 53 Nb2   0.66679 0.33358 0.12309
 54 Nb3   0.99924 0.99848 0.37829
 55 Sb1   0.99975 0.99951 0.86800
 56 Sb2   0.33339 0.66677 0.12310
 57 Sb3   0.66614 0.33228 0.37819
 58 Ta1   0.33200 0.66400 0.37777
 59 Ta2   0.66573 0.33145 0.86745
 60 Ta3   0.99953 0.99905 0.12265
```

| Site | Atoms in the cell | Neighbours (within 1.2 times either atom's nearest, as they are or scaled by covalent radii, with no atom but hydrogen between; a cation among anions lists only those) |
| --- | --- | --- |
| O1 | 1 | 1 Sb at 1.99 Å; 1 Nb at 1.99 Å; 4 K at 2.81–2.82 Å |
| O2 | 2 | 1 Sb at 1.98 Å; 1 Nb at 2.00 Å; 4 K at 2.75–2.82 Å |
| O3 | 1 | 1 V at 1.86 Å; 1 Sb at 1.99 Å; 4 K at 2.69–2.97 Å |
| O4 | 2 | 1 V at 1.67 Å; 4 K at 2.71–2.75 Å |
| O5 | 1 | 1 V at 1.87 Å; 1 Nb at 1.99 Å; 4 K at 2.72–2.92 Å |
| O6 | 2 | 1 Ta at 1.98 Å; 1 Sb at 1.99 Å; 4 K at 2.76–2.83 Å |
| O7 | 1 | 1 Ta at 1.98 Å; 1 Sb at 1.99 Å; 4 K at 2.81–2.84 Å |
| O8 | 2 | 1 Sb at 1.99 Å; 1 Nb at 1.99 Å; 4 K at 2.81–2.81 Å |
| O9 | 1 | 1 Nb at 1.98 Å; 1 Ta at 2.00 Å; 4 K at 2.81–2.83 Å |
| O10 | 2 | 1 Nb at 1.99 Å; 1 Ta at 2.00 Å; 4 K at 2.75–2.82 Å |
| O11 | 1 | 1 V at 1.88 Å; 1 Nb at 1.97 Å; 4 K at 2.71–2.92 Å |
| O12 | 2 | 1 V at 1.67 Å; 4 K at 2.72–2.75 Å |
| O13 | 1 | 1 V at 1.87 Å; 1 Ta at 1.98 Å; 4 K at 2.70–2.95 Å |
| O14 | 2 | 1 Sb at 1.98 Å; 1 Nb at 2.00 Å; 4 K at 2.75–2.82 Å |
| O15 | 1 | 1 Sb at 1.98 Å; 1 Nb at 1.99 Å; 4 K at 2.81–2.83 Å |
| O16 | 2 | 1 Ta at 1.99 Å; 1 Nb at 2.00 Å; 4 K at 2.80–2.81 Å |
| O17 | 1 | 1 Sb at 1.98 Å; 1 Ta at 1.98 Å; 4 K at 2.81–2.84 Å |
| O18 | 2 | 1 Ta at 1.98 Å; 1 Sb at 1.99 Å; 4 K at 2.76–2.83 Å |
| O19 | 1 | 1 V at 1.87 Å; 1 Ta at 1.98 Å; 4 K at 2.71–2.94 Å |
| O20 | 2 | 1 V at 1.67 Å; 4 K at 2.71–2.75 Å |
| O21 | 1 | 1 V at 1.86 Å; 1 Sb at 1.99 Å; 4 K at 2.69–2.97 Å |
| O22 | 2 | 1 Nb at 1.98 Å; 1 Ta at 2.01 Å; 4 K at 2.76–2.82 Å |
| O23 | 1 | 1 Ta at 1.99 Å; 1 Nb at 2.00 Å; 4 K at 2.81–2.83 Å |
| O24 | 2 | 1 Sb at 1.99 Å; 1 Ta at 1.99 Å; 4 K at 2.81–2.82 Å |
| K1 | 1 | 12 O at 2.81–2.83 Å |
| K2 | 1 | 12 O at 2.69–2.92 Å |
| K3 | 1 | 12 O at 2.71–2.95 Å |
| K4 | 1 | 12 O at 2.80–2.84 Å |
| K5 | 1 | 12 O at 2.81–2.84 Å |
| K6 | 1 | 12 O at 2.71–2.94 Å |
| K7 | 1 | 12 O at 2.70–2.97 Å |
| K8 | 1 | 12 O at 2.81–2.82 Å |
| K9 | 1 | 12 O at 2.81–2.82 Å |
| K10 | 1 | 12 O at 2.71–2.97 Å |
| K11 | 1 | 12 O at 2.69–2.92 Å |
| K12 | 1 | 12 O at 2.81–2.83 Å |
| V1 | 1 | 4 O at 1.67–1.87 Å |
| V2 | 1 | 4 O at 1.67–1.88 Å |
| V3 | 1 | 4 O at 1.67–1.87 Å |
| Nb1 | 1 | 6 O at 1.97–2.00 Å |
| Nb2 | 1 | 6 O at 1.98–2.00 Å |
| Nb3 | 1 | 6 O at 1.98–2.00 Å |
| Sb1 | 1 | 6 O at 1.98–1.99 Å |
| Sb2 | 1 | 6 O at 1.99 Å |
| Sb3 | 1 | 6 O at 1.98–1.99 Å |
| Ta1 | 1 | 6 O at 1.98–2.01 Å |
| Ta2 | 1 | 6 O at 1.98–2.00 Å |
| Ta3 | 1 | 6 O at 1.98–1.99 Å |

The main mesh makes the crystal repeat after at least 15.6 Å, with 8 k-points. On it r²SCAN-L's least direct gap is 2.49 eV. VASP's susceptibility, in 10⁻⁶ cm³ per mole of cells, and its tensors, in ppm, are:

```
Approximate magnetic susceptibility, vGv (10^-6 cm^3/mole)
     1       -295.880693          0.000000          0.022597
     2          0.000000       -288.399149          0.000000
     3         -0.331054          0.000000       -288.059785

CSA tensor (J. Mason, Solid State Nucl. Magn. Reson. 2, 285 (1993))
  for chemical shielding  (including the isotropic core contribution)
  BDIR labels direction of applied magnetic field (i.e. B0)
  For BDIR==1, B0 along x-axis, etc.
  Induced field listed along cartesian directions for each BDIR
 ------------------------------------------------------------------------------------------
                 EXCLUDING G=0 CONTRIBUTION              INCLUDING G=0 CONTRIBUTION
 ------------------------------------------------------------------------------------------
  ion  BDIR            X           Y           Z                X           Y           Z
          (   iso_shield        span        skew ) (   iso_shield        span        skew )
 ------------------------------------------------------------------------------------------
    1     1    -162.3354      0.0000      0.5055        -155.1697      0.0000      0.5005
          2       0.0000   -161.1812      0.0000           0.0000   -154.1023      0.0000
          3       2.0287      0.0000    117.8194           2.0334      0.0000    124.8240
          (     -68.5657    280.1663      0.9917 ) (     -61.4827    280.0052      0.9923 )
    2     1     -30.5794   -135.2670     -2.1879         -23.4138   -135.2670     -2.1929
          2    -134.3047    -20.4596      4.2663        -134.3047    -13.3807      4.2663
          3       0.7972      2.3240   -164.0396           0.8019      2.3240   -157.0351
          (     -71.6929    274.1856      0.9627 ) (     -64.6099    274.2854      0.9620 )
    3     1     -30.5794    135.2670     -2.1879         -23.4138    135.2670     -2.1929
          2     134.3047    -20.4596     -4.2663         134.3047    -13.3807     -4.2663
          3       0.7972     -2.3240   -164.0396           0.8019     -2.3240   -157.0351
          (     -71.6929    274.1856      0.9627 ) (     -64.6099    274.2854      0.9620 )
    4     1    -180.2549      0.0000     18.6954        -173.0892      0.0000     18.6904
          2       0.0000   -256.9323      0.0000           0.0000   -249.8534      0.0000
          3      47.0132      0.0000     47.7267          47.0179      0.0000     54.7312
          (    -129.8202    309.2992      0.5342 ) (    -122.7371    309.2279      0.5335 )
    5     1    -582.6816   -398.8856     -6.8550        -575.5159   -398.8856     -6.8600
          2    -447.2002   -336.4368     -7.0844        -447.2002   -329.3580     -7.0844
          3      -3.4987     -5.9554   -682.9245          -3.4940     -5.9554   -675.9200
          (    -534.0143    881.4960      0.5058 ) (    -526.9313    881.4719      0.5061 )
    6     1    -582.6816    398.8856     -6.8550        -575.5159    398.8856     -6.8600
          2     447.2002   -336.4368      7.0844         447.2002   -329.3580      7.0844
          3      -3.4987      5.9554   -682.9245          -3.4940      5.9554   -675.9200
          (    -534.0143    881.4960      0.5058 ) (    -526.9313    881.4719      0.5061 )
    7     1    -427.0214      0.0000     -8.0917        -419.8557      0.0000     -8.0967
          2       0.0000   -522.2504      0.0000           0.0000   -515.1715      0.0000
          3     -46.0245      0.0000     -1.0190         -46.0198      0.0000      5.9855
          (    -316.7636    522.9432      0.6423 ) (    -309.6806    522.8695      0.6420 )
    8     1      36.1585   -104.5985     -2.8766          43.3242   -104.5985     -2.8816
          2     -96.3741     33.2985     -2.6345         -96.3741     40.3774     -2.6345
          3       0.9271      3.4345   -109.6128           0.9317      3.4345   -102.6082
          (     -13.3853    244.8491      0.6418 ) (      -6.3022    244.9675      0.6410 )
    9     1      36.1585    104.5985     -2.8766          43.3242    104.5985     -2.8816
          2      96.3741     33.2985      2.6345          96.3741     40.3774      2.6345
          3       0.9271     -3.4345   -109.6128           0.9317     -3.4345   -102.6082
          (     -13.3853    244.8491      0.6418 ) (      -6.3022    244.9675      0.6410 )
   10     1     -95.8246      0.0000      5.8045         -88.6590      0.0000      5.7995
          2       0.0000    -96.9200      0.0000           0.0000    -89.8411      0.0000
          3      -1.2100      0.0000    143.3368          -1.2053      0.0000    150.3414
          (     -16.4693    240.2789      0.9911 ) (      -9.3862    240.2046      0.9903 )
   11     1     -29.3288   -142.6633      1.3675         -22.1631   -142.6633      1.3625
          2    -144.9306    -31.0134      0.4099        -144.9306    -23.9345      0.4099
          3       1.7399      1.4704   -159.5196           1.7446      1.4704   -152.5151
          (     -73.2873    287.8114      0.8966 ) (     -66.2043    287.8135      0.8974 )
   12     1     -29.3288    142.6633      1.3675         -22.1631    142.6633      1.3625
          2     144.9306    -31.0134     -0.4099         144.9306    -23.9345     -0.4099
          3       1.7399     -1.4704   -159.5196           1.7446     -1.4704   -152.5151
          (     -73.2873    287.8114      0.8966 ) (     -66.2043    287.8135      0.8974 )
   13     1    -317.2616      0.0000     -3.8680        -310.0959      0.0000     -3.8731
          2       0.0000   -318.4733      0.0000           0.0000   -311.3944      0.0000
          3       2.3613      0.0000     80.1591           2.3660      0.0000     87.1637
          (    -185.1919    398.6338      0.9939 ) (    -178.1089    398.5595      0.9935 )
   14     1    -120.3041   -193.3674      1.5565        -113.1384   -193.3674      1.5515
          2    -198.8961   -121.0343      0.8106        -198.8961   -113.9554      0.8106
          3       1.5022      0.4908   -324.3108           1.5068      0.4908   -317.3063
          (    -188.5497    400.0795      0.9594 ) (    -181.4667    400.1929      0.9589 )
   15     1    -120.3041    193.3674      1.5565        -113.1384    193.3674      1.5515
          2     198.8961   -121.0343     -0.8106         198.8961   -113.9554     -0.8106
          3       1.5022     -0.4908   -324.3108           1.5068     -0.4908   -317.3063
          (    -188.5497    400.0795      0.9594 ) (    -181.4667    400.1929      0.9589 )
   16     1    -412.5138      0.0000     -1.9798        -405.3481      0.0000     -1.9848
          2       0.0000   -499.4293      0.0000           0.0000   -492.3504      0.0000
          3      31.5820      0.0000     13.0242          31.5867      0.0000     20.0287
          (    -299.6396    512.9677      0.6631 ) (    -292.5566    512.8935      0.6627 )
   17     1    -616.8504   -425.8273      8.0550        -609.6847   -425.8273      8.0499
          2    -467.8077   -357.7558      9.8059        -467.8077   -350.6769      9.8059
          3       3.8711      3.2626   -679.0749           3.8758      3.2626   -672.0704
          (    -551.2271    930.7173      0.4112 ) (    -544.1440    930.6933      0.4115 )
   18     1    -616.8504    425.8273      8.0550        -609.6847    425.8273      8.0499
          2     467.8077   -357.7558     -9.8059         467.8077   -350.6769     -9.8059
          3       3.8711     -3.2626   -679.0749           3.8758     -3.2626   -672.0704
          (    -551.2271    930.7173      0.4112 ) (    -544.1440    930.6933      0.4115 )
   19     1    -351.4167      0.0000     -8.8194        -344.2510      0.0000     -8.8244
          2       0.0000   -442.3188      0.0000           0.0000   -435.2399      0.0000
          3     -32.4386      0.0000     31.8469         -32.4339      0.0000     38.8515
          (    -253.9628    475.2729      0.6221 ) (    -246.8798    475.1990      0.6217 )
   20     1     -42.8026   -148.9999      3.4353         -35.6369   -148.9999      3.4303
          2    -147.8345    -36.3695     -3.7739        -147.8345    -29.2906     -3.7739
          3       0.8562     -0.9850   -157.7133           0.8608     -0.9850   -150.7088
          (     -78.9618    296.9430      0.7960 ) (     -71.8788    296.9411      0.7968 )
   21     1     -42.8026    148.9999      3.4353         -35.6369    148.9999      3.4303
          2     147.8345    -36.3695      3.7739         147.8345    -29.2906      3.7739
          3       0.8562      0.9850   -157.7133           0.8608      0.9850   -150.7088
          (     -78.9618    296.9430      0.7960 ) (     -71.8788    296.9411      0.7968 )
   22     1    -157.5715      0.0000      0.0780        -150.4058      0.0000      0.0730
          2       0.0000   -157.8251      0.0000           0.0000   -150.7462      0.0000
          3      -0.0071      0.0000    117.2253          -0.0024      0.0000    124.2298
          (     -66.0571    275.0505      0.9982 ) (     -58.9741    274.9761      0.9975 )
   23     1    -112.4906   -194.8391      0.7381        -105.3249   -194.8391      0.7331
          2    -194.7870   -113.4969      0.4358        -194.7870   -106.4180      0.4358
          3       0.0010      1.2613   -322.3011           0.0056      1.2613   -315.2966
          (    -182.7629    404.1726      0.9278 ) (    -175.6799    404.2901      0.9272 )
   24     1    -112.4906    194.8391      0.7381        -105.3249    194.8391      0.7331
          2     194.7870   -113.4969     -0.4358         194.7870   -106.4180     -0.4358
          3       0.0010     -1.2613   -322.3011           0.0056     -1.2613   -315.2966
          (    -182.7629    404.1726      0.9278 ) (    -175.6799    404.2901      0.9272 )
   25     1     -94.8426      0.0000      1.4767         -87.6769      0.0000      1.4717
          2       0.0000    -97.2347      0.0000           0.0000    -90.1558      0.0000
          3       0.0251      0.0000    143.3707           0.0298      0.0000    150.3752
          (     -16.2355    240.6077      0.9801 ) (      -9.1525    240.5334      0.9794 )
   26     1      27.8268   -111.2871      3.1415          34.9925   -111.2871      3.1364
          2    -103.8822     22.4007      3.5146        -103.8822     29.4796      3.5146
          3       1.0052     -2.8910   -103.9008           1.0099     -2.8910    -96.8962
          (     -17.8911    236.7765      0.8170 ) (     -10.8081    236.8946      0.8161 )
   27     1      27.8268    111.2871      3.1415          34.9925    111.2871      3.1364
          2     103.8822     22.4007     -3.5146         103.8822     29.4796     -3.5146
          3       1.0052      2.8910   -103.9008           1.0099      2.8910    -96.8962
          (     -17.8911    236.7765      0.8170 ) (     -10.8081    236.8946      0.8161 )
   28     1    -349.2536      0.0000      9.6626        -342.0879      0.0000      9.6575
          2       0.0000   -447.9798      0.0000           0.0000   -440.9009      0.0000
          3      41.6695      0.0000     24.6210          41.6742      0.0000     31.6255
          (    -257.5375    474.3545      0.5911 ) (    -250.4545    474.2809      0.5907 )
   29     1    -592.1668   -396.1263      2.5410        -585.0011   -396.1263      2.5360
          2    -456.3207   -325.2438      4.0286        -456.3207   -318.1650      4.0286
          3       3.8625      7.8367   -681.5616           3.8672      7.8367   -674.5570
          (    -532.9907    893.4384      0.4984 ) (    -525.9077    893.4125      0.4986 )
   30     1    -592.1668    396.1263      2.5410        -585.0011    396.1263      2.5360
          2     456.3207   -325.2438     -4.0286         456.3207   -318.1650     -4.0286
          3       3.8625     -7.8367   -681.5616           3.8672     -7.8367   -674.5570
          (    -532.9907    893.4384      0.4984 ) (    -525.9077    893.4125      0.4986 )
   31     1    -164.0108      0.0000    -13.0248        -156.8451      0.0000    -13.0298
          2       0.0000   -248.5088      0.0000           0.0000   -241.4299      0.0000
          3     -43.1071      0.0000     49.0934         -43.1024      0.0000     56.0979
          (    -121.1421    301.2365      0.4631 ) (    -114.0590    301.1649      0.4624 )
   32     1    -126.4268   -198.7295     -0.0729        -119.2611   -198.7295     -0.0780
          2    -203.8973   -125.9419     -1.4256        -203.8973   -118.8630     -1.4256
          3      -1.1746      0.4648   -323.9458          -1.1699      0.4648   -316.9412
          (    -192.1048    402.7912      0.9807 ) (    -185.0218    402.7962      0.9813 )
   33     1    -126.4268    198.7295     -0.0729        -119.2611    198.7295     -0.0780
          2     203.8973   -125.9419      1.4256         203.8973   -118.8630      1.4256
          3      -1.1746     -0.4648   -323.9458          -1.1699     -0.4648   -316.9412
          (    -192.1048    402.7912      0.9807 ) (    -185.0218    402.7962      0.9813 )
   34     1    -323.3732      0.0000     -5.3559        -316.2075      0.0000     -5.3610
          2       0.0000   -322.5102      0.0000           0.0000   -315.4313      0.0000
          3      -2.3434      0.0000     79.4124          -2.3387      0.0000     86.4169
          (    -188.8237    402.8592      0.9955 ) (    -181.7407    402.6981      0.9960 )
   35     1      38.5262   -106.9511      0.8677          45.6919   -106.9511      0.8626
          2    -100.2544     34.3729      0.7469        -100.2544     41.4518      0.7469
          3       1.5242      0.2727    -99.7167           1.5288      0.2727    -92.7122
          (      -8.9392    239.8361      0.7279 ) (      -1.8562    239.9546      0.7270 )
   36     1      38.5262    106.9511      0.8677          45.6919    106.9511      0.8626
          2     100.2544     34.3729     -0.7469         100.2544     41.4518     -0.7469
          3       1.5242     -0.2727    -99.7167           1.5288     -0.2727    -92.7122
          (      -8.9392    239.8361      0.7279 ) (      -1.8562    239.9546      0.7270 )
   37     1    1152.0740      0.0000     -2.8183        1159.2397      0.0000     -2.8233
          2       0.0000   1157.4468      0.0000           0.0000   1164.5257      0.0000
          3      -2.9107      0.0000   1153.5979          -2.9060      0.0000   1160.6024
          (    1154.3729      7.5749     -0.5652 ) (    1161.4559      7.5492     -0.5602 )
   38     1    1167.7966      0.0000    -21.7139        1174.9623      0.0000    -21.7190
          2       0.0000   1143.9308      0.0000           0.0000   1151.0097      0.0000
          3     -17.0424      0.0000   1155.9534         -17.0377      0.0000   1162.9580
          (    1155.8936     40.5255      0.8856 ) (    1162.9767     40.5732      0.8848 )
   39     1    1156.3150      0.0000     16.6512        1163.4806      0.0000     16.6462
          2       0.0000   1146.7432      0.0000           0.0000   1153.8221      0.0000
          3      13.8590      0.0000   1155.3501          13.8636      0.0000   1162.3546
          (    1152.8027     30.5255      0.5955 ) (    1159.8858     30.5306      0.5958 )
   40     1    1152.6779      0.0000     -0.8026        1159.8435      0.0000     -0.8076
          2       0.0000   1155.4313      0.0000           0.0000   1162.5102      0.0000
          3      -1.1239      0.0000   1154.1720          -1.1193      0.0000   1161.1765
          (    1154.0937      3.2254     -0.5117 ) (    1161.1767      3.1717     -0.4774 )
   41     1    1152.5493      0.0000     -1.3433        1159.7150      0.0000     -1.3483
          2       0.0000   1156.2332      0.0000           0.0000   1163.3121      0.0000
          3      -2.6265      0.0000   1154.2016          -2.6219      0.0000   1161.2061
          (    1154.3280      5.0077     -0.7173 ) (    1161.4111      4.9721     -0.7059 )
   42     1    1156.3322      0.0000    -15.5020        1163.4978      0.0000    -15.5071
          2       0.0000   1145.9927      0.0000           0.0000   1153.0715      0.0000
          3     -13.0537      0.0000   1155.1139         -13.0490      0.0000   1162.1184
          (    1152.4796     28.5817      0.6809 ) (    1159.5626     28.5894      0.6811 )
   43     1    1167.9278      0.0000     18.5914        1175.0934      0.0000     18.5864
          2       0.0000   1139.5380      0.0000           0.0000   1146.6169      0.0000
          3      13.2783      0.0000   1157.4148          13.2830      0.0000   1164.4193
          (    1154.9602     39.9128      0.6816 ) (    1162.0432     39.9442      0.6828 )
   44     1    1159.4991      0.0000      4.1996        1166.6648      0.0000      4.1946
          2       0.0000   1155.7373      0.0000           0.0000   1162.8162      0.0000
          3       4.1540      0.0000   1156.2260           4.1587      0.0000   1163.2305
          (    1157.1541      8.9719      0.4737 ) (    1164.2372      9.0316      0.4720 )
   45     1    1159.3147      0.0000      1.7905        1166.4803      0.0000      1.7855
          2       0.0000   1154.9958      0.0000           0.0000   1162.0747      0.0000
          3       2.3250      0.0000   1156.6128           2.3297      0.0000   1163.6173
          (    1156.9744      5.4295      0.8135 ) (    1164.0575      5.4807      0.8294 )
   46     1    1167.5115      0.0000    -18.5221        1174.6772      0.0000    -18.5271
          2       0.0000   1140.0956      0.0000           0.0000   1147.1745      0.0000
          3     -13.7373      0.0000   1157.0997         -13.7326      0.0000   1164.1042
          (    1154.9023     39.1590      0.7313 ) (    1161.9853     39.1903      0.7325 )
   47     1    1167.4151      0.0000     21.0896        1174.5808      0.0000     21.0845
          2       0.0000   1142.9939      0.0000           0.0000   1150.0728      0.0000
          3      16.5969      0.0000   1155.0297          16.6015      0.0000   1162.0342
          (    1155.1462     39.6695      0.9190 ) (    1162.2293     39.7197      0.9182 )
   48     1    1152.0000      0.0000     -2.2210        1159.1657      0.0000     -2.2261
          2       0.0000   1157.2357      0.0000           0.0000   1164.3146      0.0000
          3      -1.2182      0.0000   1153.9765          -1.2136      0.0000   1160.9811
          (    1154.4041      6.2309     -0.2733 ) (    1161.4871      6.1859     -0.2575 )
   49     1   -1424.9820      0.0000    -24.7886       -1417.8163      0.0000    -24.7936
          2       0.0000  -1205.9891      0.0000           0.0000  -1198.9102      0.0000
          3      16.3710      0.0000  -1384.6145          16.3757      0.0000  -1377.6099
          (   -1338.5285    219.4271      0.6241 ) (   -1331.4455    219.3420      0.6254 )
   50     1   -1439.6817      0.0000      6.5265       -1432.5161      0.0000      6.5215
          2       0.0000  -1219.0374      0.0000           0.0000  -1211.9585      0.0000
          3      -3.4346      0.0000  -1408.9137          -3.4299      0.0000  -1401.9092
          (   -1355.8776    220.7218      0.7198 ) (   -1348.7946    220.6355      0.7211 )
   51     1   -1400.1713      0.0000     17.0550       -1393.0056      0.0000     17.0500
          2       0.0000  -1190.0871      0.0000           0.0000  -1183.0082      0.0000
          3     -15.1824      0.0000  -1385.4812         -15.1778      0.0000  -1378.4767
          (   -1325.2465    210.1436      0.8591 ) (   -1318.1635    210.0575      0.8605 )
   52     1     604.7585      0.0000      6.0516         611.9241      0.0000      6.0466
          2       0.0000    619.0026      0.0000           0.0000    626.0815      0.0000
          3       2.7011      0.0000    686.5591           2.7058      0.0000    693.5636
          (     636.7734     82.2675      0.6480 ) (     643.8564     82.1073      0.6495 )
   53     1     622.8968      0.0000      1.1038         630.0625      0.0000      1.0988
          2       0.0000    617.0995      0.0000           0.0000    624.1784      0.0000
          3       2.8354      0.0000    668.4335           2.8401      0.0000    675.4380
          (     636.1433     51.4190      0.7778 ) (     643.2263     51.3449      0.7741 )
   54     1     568.9100      0.0000     -5.6278         576.0756      0.0000     -5.6328
          2       0.0000    583.2244      0.0000           0.0000    590.3033      0.0000
          3       0.3415      0.0000    650.7156           0.3462      0.0000    657.7201
          (     600.9500     81.9763      0.6487 ) (     608.0330     81.8155      0.6501 )
   55     1    2944.4305      0.0000      6.9333        2951.5962      0.0000      6.9282
          2       0.0000   2960.7380      0.0000           0.0000   2967.8168      0.0000
          3      -2.1728      0.0000   3035.8808          -2.1682      0.0000   3042.8854
          (    2980.3498     91.5741      0.6425 ) (    2987.4328     91.4132      0.6438 )
   56     1    2966.5959      0.0000      0.3442        2973.7615      0.0000      0.3392
          2       0.0000   2977.8160      0.0000           0.0000   2984.8949      0.0000
          3       0.7766      0.0000   3028.5586           0.7813      0.0000   3035.5632
          (    2990.9902     61.9729      0.6377 ) (    2998.0732     61.8118      0.6396 )
   57     1    2937.1893      0.0000     -7.1838        2944.3549      0.0000     -7.1888
          2       0.0000   2954.6457      0.0000           0.0000   2961.7246      0.0000
          3       3.2859      0.0000   3036.7575           3.2906      0.0000   3043.7620
          (    2976.1975     99.6445      0.6489 ) (    2983.2805     99.4835      0.6500 )
   58     1    3778.6197      0.0000      6.3732        3785.7854      0.0000      6.3682
          2       0.0000   3801.7845      0.0000           0.0000   3808.8634      0.0000
          3      -0.0705      0.0000   3888.1948          -0.0658      0.0000   3895.1994
          (    3822.8664    109.7562      0.5762 ) (    3829.9494    109.5953      0.5772 )
   59     1    3745.6968      0.0000      0.2182        3752.8624      0.0000      0.2132
          2       0.0000   3768.9864      0.0000           0.0000   3776.0653      0.0000
          3      -0.0810      0.0000   3835.9042          -0.0763      0.0000   3842.9087
          (    3783.5291     90.2075      0.4836 ) (    3790.6121     90.0464      0.4846 )
   60     1    3830.9705      0.0000      0.4871        3838.1361      0.0000      0.4820
          2       0.0000   3813.8471      0.0000           0.0000   3820.9260      0.0000
          3       1.3629      0.0000   3858.5719           1.3676      0.0000   3865.5764
          (    3834.4632     44.7557      0.2362 ) (    3841.5462     44.6816      0.2310 )
```

The susceptibility's mean is -290.8. For a cell of 741.2 Å³ that is -0.651×10⁻⁶ by volume, so the sample's own field adds −(8π/3) × (-0.651) = 5.46 ppm. Atom 1's tensor without that term has the diagonal -162.34, -161.18, 117.82, whose mean is -68.57. With the term, and averaged over like atoms, O1 has -63.11 ppm. Like atoms differ by at most 0.00 ppm before they are averaged.

| Site | σ₁₁ | σ₂₂ | σ₃₃ | Isotropic |
| --- | --- | --- | --- | --- |
| O1 | -156.8 | -155.8 | 123.2 | -63.1 |
| O2 | -159.4 | -154.2 | 114.9 | -66.2 |
| O3 | -251.5 | -179.3 | 57.8 | -124.4 |
| O4 | -895.0 | -677.2 | -13.5 | -528.6 |
| O5 | -516.8 | -423.2 | 6.1 | -311.3 |
| O6 | -104.2 | -60.3 | 140.7 | -7.9 |
| O7 | -91.5 | -90.3 | 148.8 | -11.0 |
| O8 | -168.7 | -153.9 | 119.1 | -67.8 |
| O9 | -313.1 | -311.7 | 85.6 | -179.7 |
| O10 | -319.2 | -311.0 | 80.9 | -183.1 |
| O11 | -494.0 | -407.5 | 18.9 | -294.2 |
| O12 | -947.3 | -673.4 | -16.6 | -545.8 |
| O13 | -436.9 | -347.0 | 38.4 | -248.5 |
| O14 | -182.6 | -152.3 | 114.4 | -73.5 |
| O15 | -152.4 | -152.0 | 122.6 | -60.6 |
| O16 | -316.9 | -302.3 | 87.3 | -177.3 |
| O17 | -91.8 | -89.3 | 148.8 | -10.8 |
| O18 | -98.6 | -76.9 | 138.2 | -12.4 |
| O19 | -442.6 | -345.5 | 31.8 | -252.1 |
| O20 | -900.0 | -676.0 | -6.6 | -527.5 |
| O21 | -243.1 | -162.1 | 58.1 | -115.7 |
| O22 | -322.2 | -318.4 | 80.6 | -186.6 |
| O23 | -317.9 | -317.1 | 84.9 | -183.4 |
| O24 | -94.4 | -61.6 | 145.6 | -3.5 |
| K1 | 1155.4 | 1161.3 | 1162.9 | 1159.8 |
| K2 | 1147.1 | 1149.3 | 1187.6 | 1161.4 |
| K3 | 1146.0 | 1152.2 | 1176.6 | 1158.3 |
| K4 | 1157.7 | 1160.1 | 1160.8 | 1159.6 |
| K5 | 1156.7 | 1161.0 | 1161.6 | 1159.8 |
| K6 | 1146.9 | 1151.4 | 1175.5 | 1157.9 |
| K7 | 1145.0 | 1151.3 | 1185.0 | 1160.4 |
| K8 | 1158.8 | 1161.2 | 1167.9 | 1162.6 |
| K9 | 1160.4 | 1160.9 | 1165.9 | 1162.4 |
| K10 | 1145.5 | 1150.8 | 1184.8 | 1160.4 |
| K11 | 1146.8 | 1148.4 | 1186.6 | 1160.6 |
| K12 | 1156.5 | 1160.4 | 1162.6 | 1159.9 |
| V1 | -1419.9 | -1378.8 | -1200.6 | -1333.1 |
| V2 | -1434.2 | -1403.4 | -1213.6 | -1350.4 |
| V3 | -1394.7 | -1380.0 | -1184.7 | -1319.8 |
| Nb1 | 610.1 | 624.4 | 692.2 | 642.2 |
| Nb2 | 622.5 | 628.4 | 673.9 | 641.6 |
| Nb3 | 574.4 | 588.6 | 656.2 | 606.4 |
| Sb1 | 2949.9 | 2966.2 | 3041.3 | 2985.8 |
| Sb2 | 2972.1 | 2983.2 | 3034.0 | 2996.4 |
| Sb3 | 2942.7 | 2960.1 | 3042.2 | 2981.7 |
| Ta1 | 3784.1 | 3807.2 | 3893.7 | 3828.3 |
| Ta2 | 3751.3 | 3774.4 | 3841.3 | 3789.0 |
| Ta3 | 3819.3 | 3836.5 | 3864.0 | 3839.9 |

The coarser mesh makes the crystal repeat after at least 15.6 Å, with 6 k-points. On it r²SCAN-L's least direct gap is 2.50 eV. VASP's susceptibility, in 10⁻⁶ cm³ per mole of cells, and its tensors, in ppm, are:

```
Approximate magnetic susceptibility, vGv (10^-6 cm^3/mole)
     1       -306.916145          0.000000         -0.775593
     2          0.000000       -254.975000          0.000000
     3          0.004467          0.000000       -228.422599

CSA tensor (J. Mason, Solid State Nucl. Magn. Reson. 2, 285 (1993))
  for chemical shielding  (including the isotropic core contribution)
  BDIR labels direction of applied magnetic field (i.e. B0)
  For BDIR==1, B0 along x-axis, etc.
  Induced field listed along cartesian directions for each BDIR
 ------------------------------------------------------------------------------------------
                 EXCLUDING G=0 CONTRIBUTION              INCLUDING G=0 CONTRIBUTION
 ------------------------------------------------------------------------------------------
  ion  BDIR            X           Y           Z                X           Y           Z
          (   iso_shield        span        skew ) (   iso_shield        span        skew )
 ------------------------------------------------------------------------------------------
    1     1    -158.8560      0.0000      0.6154        -151.5896      0.0000      0.6197
          2       0.0000   -161.8088      0.0000           0.0000   -155.4533      0.0000
          3       1.2299      0.0000    120.1859           1.2337      0.0000    126.0078
          (     -66.8263    281.9977      0.9791 ) (     -60.3450    281.4642      0.9726 )
    2     1     -30.6453   -135.2260     -2.4274         -23.3789   -135.2260     -2.4232
          2    -134.3738    -20.4802      4.3495        -134.3738    -14.1246      4.3495
          3       0.0385      1.8730   -164.3207           0.0423      1.8730   -158.4988
          (     -71.8154    274.1151      0.9658 ) (     -65.3341    275.0208      0.9596 )
    3     1     -30.6453    135.2260     -2.4274         -23.3789    135.2260     -2.4232
          2     134.3738    -20.4802     -4.3495         134.3738    -14.1246     -4.3495
          3       0.0385     -1.8730   -164.3207           0.0423     -1.8730   -158.4988
          (     -71.8154    274.1151      0.9658 ) (     -65.3341    275.0208      0.9596 )
    4     1    -177.1238      0.0000     19.8952        -169.8574      0.0000     19.8994
          2       0.0000   -257.4059      0.0000           0.0000   -251.0504      0.0000
          3      47.3864      0.0000     50.8600          47.3903      0.0000     56.6819
          (    -127.8899    313.1262      0.5183 ) (    -121.4086    312.6235      0.5119 )
    5     1    -582.4354   -398.6652     -7.1017        -575.1690   -398.6652     -7.0975
          2    -447.0462   -336.2067     -7.2683        -447.0462   -329.8512     -7.2683
          3      -4.0390     -6.1152   -689.2849          -4.0352     -6.1152   -683.4630
          (    -535.9757    881.1735      0.5208 ) (    -529.4944    880.9210      0.5232 )
    6     1    -582.4354    398.6652     -7.1017        -575.1690    398.6652     -7.0975
          2     447.0462   -336.2067      7.2683         447.0462   -329.8512      7.2683
          3      -4.0390      6.1152   -689.2849          -4.0352      6.1152   -683.4630
          (    -535.9757    881.1735      0.5208 ) (    -529.4944    880.9210      0.5232 )
    7     1    -427.2491      0.0000     -8.1639        -419.9827      0.0000     -8.1597
          2       0.0000   -521.7141      0.0000           0.0000   -515.3586      0.0000
          3     -46.7900      0.0000      0.3749         -46.7861      0.0000      6.1968
          (    -316.1961    523.8473      0.6461 ) (    -309.7148    523.3191      0.6422 )
    8     1      35.7733   -104.5358     -2.7236          43.0397   -104.5358     -2.7194
          2     -96.8697     33.0197     -2.6402         -96.8697     39.3752     -2.6402
          3       0.6241      2.6155   -108.6509           0.6280      2.6155   -102.8290
          (     -13.2860    243.7772      0.6524 ) (      -6.8047    244.7730      0.6458 )
    9     1      35.7733    104.5358     -2.7236          43.0397    104.5358     -2.7194
          2      96.8697     33.0197      2.6402          96.8697     39.3752      2.6402
          3       0.6241     -2.6155   -108.6509           0.6280     -2.6155   -102.8290
          (     -13.2860    243.7772      0.6524 ) (      -6.8047    244.7730      0.6458 )
   10     1     -92.1040      0.0000      5.4378         -84.8376      0.0000      5.4420
          2       0.0000    -97.3354      0.0000           0.0000    -90.9799      0.0000
          3      -2.3333      0.0000    145.7728          -2.3294      0.0000    151.5947
          (     -14.5555    243.1183      0.9570 ) (      -8.0743    242.5848      0.9494 )
   11     1     -29.6345   -142.5792      1.2234         -22.3682   -142.5792      1.2276
          2    -144.9822    -31.1201      0.4497        -144.9822    -24.7646      0.4497
          3       1.2295      1.1545   -159.9154           1.2334      1.1545   -154.0935
          (     -73.5567    287.7085      0.8990 ) (     -67.0754    287.7255      0.9057 )
   12     1     -29.6345    142.5792      1.2234         -22.3682    142.5792      1.2276
          2     144.9822    -31.1201     -0.4497         144.9822    -24.7646     -0.4497
          3       1.2295     -1.1545   -159.9154           1.2334     -1.1545   -154.0935
          (     -73.5567    287.7085      0.8990 ) (     -67.0754    287.7255      0.9057 )
   13     1    -316.3940      0.0000     -3.2754        -309.1277      0.0000     -3.2712
          2       0.0000   -317.9618      0.0000           0.0000   -311.6063      0.0000
          3       2.8221      0.0000     80.6848           2.8260      0.0000     86.5067
          (    -184.5570    398.6468      0.9921 ) (    -178.0758    398.1132      0.9875 )
   14     1    -120.0365   -193.2324      1.4453        -112.7702   -193.2324      1.4495
          2    -198.6115   -120.8604      0.9587        -198.6115   -114.5049      0.9587
          3       1.4624      0.5240   -320.5698           1.4662      0.5240   -314.7479
          (    -187.1556    396.5561      0.9737 ) (    -180.6743    397.4654      0.9696 )
   15     1    -120.0365    193.2324      1.4453        -112.7702    193.2324      1.4495
          2     198.6115   -120.8604     -0.9587         198.6115   -114.5049     -0.9587
          3       1.4624     -0.5240   -320.5698           1.4662     -0.5240   -314.7479
          (    -187.1556    396.5561      0.9737 ) (    -180.6743    397.4654      0.9696 )
   16     1    -411.9960      0.0000     -0.9418        -404.7297      0.0000     -0.9375
          2       0.0000   -498.9001      0.0000           0.0000   -492.5446      0.0000
          3      32.2043      0.0000     14.5044          32.2081      0.0000     20.3263
          (    -298.7972    513.9766      0.6641 ) (    -292.3160    513.4452      0.6602 )
   17     1    -616.2464   -425.3879      8.1344        -608.9800   -425.3879      8.1386
          2    -467.3491   -357.1514      9.8770        -467.3491   -350.7959      9.8770
          3       3.9553      3.2991   -685.1866           3.9592      3.2991   -679.3647
          (    -552.8615    929.8688      0.4260 ) (    -546.3802    929.6168      0.4282 )
   18     1    -616.2464    425.3879      8.1344        -608.9800    425.3879      8.1386
          2     467.3491   -357.1514     -9.8770         467.3491   -350.7959     -9.8770
          3       3.9553     -3.2991   -685.1866           3.9592     -3.2991   -679.3647
          (    -552.8615    929.8688      0.4260 ) (    -546.3802    929.6168      0.4282 )
   19     1    -351.0294      0.0000     -9.2083        -343.7631      0.0000     -9.2040
          2       0.0000   -441.9144      0.0000           0.0000   -435.5589      0.0000
          3     -32.6111      0.0000     32.8713         -32.6073      0.0000     38.6932
          (    -253.3575    475.9212      0.6228 ) (    -246.8763    475.3915      0.6186 )
   20     1     -42.9961   -149.0948      3.4928         -35.7298   -149.0948      3.4970
          2    -147.9741    -36.5661     -3.8574        -147.9741    -30.2106     -3.8574
          3       1.1055     -1.0111   -157.6040           1.1093     -1.0111   -151.7821
          (     -79.0554    297.1806      0.7934 ) (     -72.5741    297.1622      0.8001 )
   21     1     -42.9961    149.0948      3.4928         -35.7298    149.0948      3.4970
          2     147.9741    -36.5661      3.8574         147.9741    -30.2106      3.8574
          3       1.1055      1.0111   -157.6040           1.1093      1.0111   -151.7821
          (     -79.0554    297.1806      0.7934 ) (     -72.5741    297.1622      0.8001 )
   22     1    -153.8952      0.0000      0.0109        -146.6288      0.0000      0.0151
          2       0.0000   -158.7723      0.0000           0.0000   -152.4168      0.0000
          3      -1.0019      0.0000    119.3994          -0.9981      0.0000    125.2213
          (     -64.4227    278.1726      0.9649 ) (     -57.9414    277.6390      0.9583 )
   23     1    -112.2242   -194.6929      0.8249        -104.9579   -194.6929      0.8291
          2    -194.5966   -113.3924      0.4340        -194.5966   -107.0369      0.4340
          3      -0.1330      1.2136   -318.7242          -0.1291      1.2136   -312.9023
          (    -181.4469    400.6225      0.9431 ) (    -174.9657    401.6090      0.9384 )
   24     1    -112.2242    194.6929      0.8249        -104.9579    194.6929      0.8291
          2     194.5966   -113.3924     -0.4340         194.5966   -107.0369     -0.4340
          3      -0.1330     -1.2136   -318.7242          -0.1291     -1.2136   -312.9023
          (    -181.4469    400.6225      0.9431 ) (    -174.9657    401.6090      0.9384 )
   25     1     -91.1395      0.0000      1.4889         -83.8731      0.0000      1.4932
          2       0.0000    -97.4692      0.0000           0.0000    -91.1137      0.0000
          3      -0.5771      0.0000    145.8043          -0.5732      0.0000    151.6262
          (     -14.2681    243.2743      0.9480 ) (      -7.7869    242.7408      0.9404 )
   26     1      27.4212   -111.3878      2.8973          34.6876   -111.3878      2.9015
          2    -104.4661     21.9819      3.5017        -104.4661     28.3374      3.5017
          3       1.1431     -2.3835   -102.6314           1.1470     -2.3835    -96.8095
          (     -17.7428    235.4714      0.8326 ) (     -11.2615    236.4651      0.8252 )
   27     1      27.4212    111.3878      2.8973          34.6876    111.3878      2.9015
          2     104.4661     21.9819     -3.5017         104.4661     28.3374     -3.5017
          3       1.1431      2.3835   -102.6314           1.1470      2.3835    -96.8095
          (     -17.7428    235.4714      0.8326 ) (     -11.2615    236.4651      0.8252 )
   28     1    -349.4911      0.0000     10.1925        -342.2247      0.0000     10.1967
          2       0.0000   -447.8119      0.0000           0.0000   -441.4564      0.0000
          3      42.3944      0.0000     25.5367          42.3982      0.0000     31.3586
          (    -257.2554    475.1831      0.5939 ) (    -250.7742    474.6570      0.5896 )
   29     1    -591.6643   -395.8102      2.7196        -584.3980   -395.8102      2.7238
          2    -456.0212   -324.8806      4.1167        -456.0212   -318.5251      4.1167
          3       4.4307      7.9799   -688.0836           4.4346      7.9799   -682.2617
          (    -534.8762    892.8351      0.5142 ) (    -528.3949    892.5645      0.5165 )
   30     1    -591.6643    395.8102      2.7196        -584.3980    395.8102      2.7238
          2     456.0212   -324.8806     -4.1167         456.0212   -318.5251     -4.1167
          3       4.4307     -7.9799   -688.0836           4.4346     -7.9799   -682.2617
          (    -534.8762    892.8351      0.5142 ) (    -528.3949    892.5645      0.5165 )
   31     1    -160.6208      0.0000    -14.8514        -153.3545      0.0000    -14.8472
          2       0.0000   -248.9203      0.0000           0.0000   -242.5648      0.0000
          3     -43.8872      0.0000     52.0433         -43.8833      0.0000     57.8652
          (    -119.1659    304.9450      0.4470 ) (    -112.6847    304.4366      0.4403 )
   32     1    -125.7851   -198.5068      0.1427        -118.5188   -198.5068      0.1469
          2    -203.8819   -125.8933     -1.5591        -203.8819   -119.5378     -1.5591
          3      -1.3179      0.4489   -320.3210          -1.3140      0.4489   -314.4991
          (    -190.6665    402.4846      0.9657 ) (    -184.1852    402.5011      0.9705 )
   33     1    -125.7851    198.5068      0.1427        -118.5188    198.5068      0.1469
          2     203.8819   -125.8933      1.5591         203.8819   -119.5378      1.5591
          3      -1.3179     -0.4489   -320.3210          -1.3140     -0.4489   -314.4991
          (    -190.6665    402.4846      0.9657 ) (    -184.1852    402.5011      0.9705 )
   34     1    -323.0112      0.0000     -5.3247        -315.7448      0.0000     -5.3205
          2       0.0000   -322.4362      0.0000           0.0000   -316.0807      0.0000
          3      -2.0198      0.0000     79.9063          -2.0160      0.0000     85.7282
          (    -188.5137    402.9844      0.9970 ) (    -182.0324    401.8424      0.9985 )
   35     1      38.2439   -106.9572      0.8303          45.5103   -106.9572      0.8345
          2    -100.7283     34.1068      0.7104        -100.7283     40.4623      0.7104
          3       1.1827     -0.1771    -98.8128           1.1866     -0.1771    -92.9908
          (      -8.8207    238.8796      0.7390 ) (      -2.3394    239.8780      0.7319 )
   36     1      38.2439    106.9572      0.8303          45.5103    106.9572      0.8345
          2     100.7283     34.1068     -0.7104         100.7283     40.4623     -0.7104
          3       1.1827      0.1771    -98.8128           1.1866      0.1771    -92.9908
          (      -8.8207    238.8796      0.7390 ) (      -2.3394    239.8780      0.7319 )
   37     1    1152.7557      0.0000     -2.9700        1160.0221      0.0000     -2.9658
          2       0.0000   1157.3525      0.0000           0.0000   1163.7080      0.0000
          3      -3.0014      0.0000   1153.9252          -2.9976      0.0000   1159.7471
          (    1154.6778      7.0545     -0.7251 ) (    1161.1590      6.8083     -0.7537 )
   38     1    1168.7591      0.0000    -21.8992        1176.0255      0.0000    -21.8950
          2       0.0000   1143.7948      0.0000           0.0000   1150.1503      0.0000
          3     -16.9961      0.0000   1156.0351         -16.9923      0.0000   1161.8571
          (    1156.1964     40.9237      0.9091 ) (    1162.6776     41.3880      0.9080 )
   39     1    1156.4889      0.0000     16.7781        1163.7552      0.0000     16.7823
          2       0.0000   1146.7380      0.0000           0.0000   1153.0935      0.0000
          3      13.6858      0.0000   1155.6655          13.6896      0.0000   1161.4874
          (    1152.9641     30.4750      0.6129 ) (    1159.4454     30.5562      0.6236 )
   40     1    1153.7757      0.0000     -0.9922        1161.0421      0.0000     -0.9880
          2       0.0000   1155.3506      0.0000           0.0000   1161.7061      0.0000
          3      -1.2835      0.0000   1154.4905          -1.2797      0.0000   1160.3124
          (    1154.5389      2.4102     -0.9794 ) (    1161.0202      2.3822     -0.8638 )
   41     1    1153.7164      0.0000     -1.4427        1160.9827      0.0000     -1.4385
          2       0.0000   1156.1735      0.0000           0.0000   1162.5290      0.0000
          3      -2.7330      0.0000   1154.5221          -2.7291      0.0000   1160.3441
          (    1154.8040      4.2527     -0.9661 ) (    1161.2853      4.2162     -0.8850 )
   42     1    1156.4097      0.0000    -15.6087        1163.6761      0.0000    -15.6045
          2       0.0000   1145.9420      0.0000           0.0000   1152.2975      0.0000
          3     -12.9141      0.0000   1155.4561         -12.9103      0.0000   1161.2780
          (    1152.6026     28.5388      0.7002 ) (    1159.0839     28.6154      0.7115 )
   43     1    1169.4293      0.0000     18.5451        1176.6956      0.0000     18.5493
          2       0.0000   1139.4114      0.0000           0.0000   1145.7669      0.0000
          3      12.8806      0.0000   1157.5100          12.8844      0.0000   1163.3320
          (    1155.4502     40.8633      0.6450 ) (    1161.9315     41.3251      0.6531 )
   44     1    1161.4658      0.0000      4.4398        1168.7321      0.0000      4.4441
          2       0.0000   1155.5753      0.0000           0.0000   1161.9308      0.0000
          3       4.3858      0.0000   1156.4109           4.3896      0.0000   1162.2328
          (    1157.8173     10.1707      0.6613 ) (    1164.2986     10.9670      0.6477 )
   45     1    1161.1926      0.0000      2.0379        1168.4589      0.0000      2.0421
          2       0.0000   1154.7703      0.0000           0.0000   1161.1258      0.0000
          3       2.5795      0.0000   1156.8267           2.5834      0.0000   1162.6486
          (    1157.5965      7.4166      0.7136 ) (    1164.0778      8.1413      0.8244 )
   46     1    1168.9676      0.0000    -18.6161        1176.2340      0.0000    -18.6119
          2       0.0000   1139.9579      0.0000           0.0000   1146.3134      0.0000
          3     -13.3359      0.0000   1157.2400         -13.3320      0.0000   1163.0619
          (    1155.3885     40.1640      0.6949 ) (    1161.8698     40.6111      0.7017 )
   47     1    1168.3932      0.0000     21.2742        1175.6596      0.0000     21.2784
          2       0.0000   1142.9001      0.0000           0.0000   1149.2556      0.0000
          3      16.5686      0.0000   1155.1518          16.5724      0.0000   1160.9737
          (    1155.4817     40.0925      0.9414 ) (    1161.9630     40.6000      0.9390 )
   48     1    1152.7046      0.0000     -2.3873        1159.9709      0.0000     -2.3831
          2       0.0000   1157.2095      0.0000           0.0000   1163.5650      0.0000
          3      -1.3559      0.0000   1154.3321          -1.3521      0.0000   1160.1540
          (    1154.7487      5.7321     -0.4242 ) (    1161.2300      5.3724     -0.3922 )
   49     1   -1425.8837      0.0000    -24.2510       -1418.6174      0.0000    -24.2468
          2       0.0000  -1205.4176      0.0000           0.0000  -1199.0621      0.0000
          3      16.6944      0.0000  -1390.4989          16.6983      0.0000  -1384.6770
          (   -1340.6001    220.8650      0.6724 ) (   -1334.1188    219.9699      0.6839 )
   50     1   -1439.0749      0.0000      6.6664       -1431.8085      0.0000      6.6706
          2       0.0000  -1218.0372      0.0000           0.0000  -1211.6817      0.0000
          3      -3.1315      0.0000  -1414.3866          -3.1276      0.0000  -1408.5647
          (   -1357.1662    221.1636      0.7745 ) (   -1350.6849    220.2611      0.7865 )
   51     1   -1400.9017      0.0000     16.4979       -1393.6353      0.0000     16.5021
          2       0.0000  -1188.9217      0.0000           0.0000  -1182.5662      0.0000
          3     -15.6759      0.0000  -1390.6212         -15.6721      0.0000  -1384.7993
          (   -1326.8149    211.9964      0.9027 ) (   -1320.3336    211.0886      0.9159 )
   52     1     598.8968      0.0000      5.9817         606.1631      0.0000      5.9859
          2       0.0000    617.0619      0.0000           0.0000    623.4174      0.0000
          3       1.6464      0.0000    704.3851           1.6502      0.0000    710.2070
          (     640.1146    105.7637      0.6539 ) (     646.5958    104.3237      0.6665 )
   53     1     617.3727      0.0000      1.1692         624.6391      0.0000      1.1735
          2       0.0000    615.1742      0.0000           0.0000    621.5297      0.0000
          3       1.6183      0.0000    686.2995           1.6221      0.0000    692.1214
          (     639.6155     71.1534      0.9390 ) (     646.0967     70.6206      0.9128 )
   54     1     565.6595      0.0000     -5.7219         572.9259      0.0000     -5.7176
          2       0.0000    582.3048      0.0000           0.0000    588.6603      0.0000
          3       0.6358      0.0000    668.2760           0.6397      0.0000    674.0979
          (     605.4134    102.7425      0.6748 ) (     611.8947    101.2994      0.6881 )
   55     1    2955.6773      0.0000      7.0769        2962.9437      0.0000      7.0811
          2       0.0000   2959.2248      0.0000           0.0000   2965.5803      0.0000
          3      -2.8929      0.0000   3123.2571          -2.8891      0.0000   3129.0790
          (    3012.7197    167.6320      0.9574 ) (    3019.2010    166.1883      0.9680 )
   56     1    2978.2346      0.0000     -0.0842        2985.5010      0.0000     -0.0799
          2       0.0000   2977.0319      0.0000           0.0000   2983.3874      0.0000
          3       1.1324      0.0000   3116.0755           1.1362      0.0000   3121.8974
          (    3023.7807    139.0456      0.9827 ) (    3030.2619    138.5120      0.9695 )
   57     1    2949.6181      0.0000     -7.8727        2956.8844      0.0000     -7.8685
          2       0.0000   2953.7340      0.0000           0.0000   2960.0895      0.0000
          3       4.6515      0.0000   3124.2295           4.6553      0.0000   3130.0514
          (    3009.1939    174.6411      0.9527 ) (    3015.6751    173.1968      0.9628 )
   58     1    3770.2419      0.0000      5.9598        3777.5082      0.0000      5.9640
          2       0.0000   3798.6433      0.0000           0.0000   3804.9988      0.0000
          3      -2.2867      0.0000   3914.3948          -2.2829      0.0000   3920.2167
          (    3827.7600    144.1997      0.6058 ) (    3834.2412    142.7559      0.6145 )
   59     1    3741.7032      0.0000      0.3573        3748.9696      0.0000      0.3615
          2       0.0000   3765.7163      0.0000           0.0000   3772.0718      0.0000
          3       0.4738      0.0000   3861.9362           0.4777      0.0000   3867.7581
          (    3789.7852    120.2359      0.6005 ) (    3796.2665    118.7915      0.6110 )
   60     1    3823.2214      0.0000      0.6973        3830.4877      0.0000      0.7016
          2       0.0000   3811.3124      0.0000           0.0000   3817.6679      0.0000
          3      -0.3280      0.0000   3886.1138          -0.3241      0.0000   3891.9357
          (    3840.2158     74.8019      0.6816 ) (    3846.6971     74.2683      0.6548 )
```

The susceptibility's mean is -263.4. For a cell of 741.2 Å³ that is -0.590×10⁻⁶ by volume, so the sample's own field adds −(8π/3) × (-0.590) = 4.94 ppm. Atom 1's tensor without that term has the diagonal -158.86, -161.81, 120.19, whose mean is -66.83. With the term, and averaged over like atoms, O1 has -61.88 ppm. Like atoms differ by at most 0.00 ppm before they are averaged.

| Site | σ₁₁ | σ₂₂ | σ₃₃ | Isotropic |
| --- | --- | --- | --- | --- |
| O1 | -157.0 | -153.1 | 124.5 | -61.9 |
| O2 | -160.4 | -154.8 | 114.6 | -66.9 |
| O3 | -252.6 | -176.3 | 60.0 | -122.9 |
| O4 | -894.7 | -684.7 | -13.8 | -531.0 |
| O5 | -516.9 | -423.3 | 6.4 | -311.3 |
| O6 | -104.4 | -61.0 | 140.4 | -8.3 |
| O7 | -92.5 | -86.4 | 150.1 | -9.6 |
| O8 | -169.0 | -155.5 | 118.7 | -68.6 |
| O9 | -313.2 | -310.6 | 85.0 | -179.6 |
| O10 | -316.7 | -310.7 | 80.7 | -182.2 |
| O11 | -494.1 | -406.8 | 19.4 | -293.9 |
| O12 | -946.4 | -680.6 | -16.8 | -547.9 |
| O13 | -437.1 | -346.4 | 38.3 | -248.4 |
| O14 | -183.1 | -153.4 | 114.1 | -74.1 |
| O15 | -154.0 | -148.1 | 123.7 | -59.5 |
| O16 | -314.5 | -302.1 | 87.1 | -176.5 |
| O17 | -92.7 | -85.4 | 150.1 | -9.3 |
| O18 | -98.5 | -77.8 | 138.0 | -12.8 |
| O19 | -443.0 | -345.6 | 31.7 | -252.3 |
| O20 | -899.4 | -683.6 | -6.8 | -529.9 |
| O21 | -244.1 | -158.9 | 60.3 | -114.2 |
| O22 | -321.9 | -315.9 | 80.6 | -185.7 |
| O23 | -317.7 | -317.3 | 84.2 | -183.6 |
| O24 | -94.6 | -62.4 | 145.3 | -3.9 |
| K1 | 1155.4 | 1161.3 | 1162.1 | 1159.6 |
| K2 | 1146.7 | 1148.6 | 1188.1 | 1161.1 |
| K3 | 1145.8 | 1151.5 | 1176.4 | 1157.9 |
| K4 | 1158.0 | 1160.1 | 1160.3 | 1159.5 |
| K5 | 1157.0 | 1161.0 | 1161.3 | 1159.7 |
| K6 | 1146.7 | 1150.7 | 1175.3 | 1157.5 |
| K7 | 1144.2 | 1151.4 | 1185.6 | 1160.4 |
| K8 | 1158.5 | 1160.4 | 1169.5 | 1162.8 |
| K9 | 1159.6 | 1160.3 | 1167.8 | 1162.5 |
| K10 | 1144.7 | 1150.8 | 1185.4 | 1160.3 |
| K11 | 1146.5 | 1147.7 | 1187.1 | 1160.4 |
| K12 | 1156.7 | 1160.4 | 1162.0 | 1159.7 |
| V1 | -1420.5 | -1385.8 | -1200.6 | -1335.7 |
| V2 | -1433.4 | -1410.0 | -1213.3 | -1352.2 |
| V3 | -1395.2 | -1386.3 | -1184.1 | -1321.9 |
| Nb1 | 604.5 | 621.8 | 708.8 | 645.1 |
| Nb2 | 620.0 | 623.1 | 690.6 | 644.6 |
| Nb3 | 571.4 | 587.1 | 672.6 | 610.4 |
| Sb1 | 2961.4 | 2964.0 | 3127.6 | 3017.7 |
| Sb2 | 2981.8 | 2984.0 | 3120.4 | 3028.7 |
| Sb3 | 2955.4 | 2958.5 | 3128.5 | 3014.1 |
| Ta1 | 3776.0 | 3803.4 | 3918.7 | 3832.7 |
| Ta2 | 3747.5 | 3770.5 | 3866.2 | 3794.7 |
| Ta3 | 3816.1 | 3829.0 | 3890.4 | 3845.2 |

| Site | Atoms | Isotropic shielding (ppm) | Span (ppm) | Skew |
| --- | --- | --- | --- | --- |
| O1 | 1 | -63.1 ± 1.2 | 280.0 ± 1.5 | +0.99 |
| O2 | 2 | -66.2 ± 0.6 | 274.3 ± 0.8 | +0.96 |
| O3 | 1 | -124.4 ± 1.4 | 309.3 ± 3.4 | +0.53 |
| O4 | 2 | -528.6 ± 2.5 | 881.5 ± 0.6 | +0.51 |
| O5 | 1 | -311.3 ± 0.1 | 522.9 ± 0.4 | +0.64 |
| O6 | 2 | -7.9 ± 0.4 | 244.9 ± 0.2 | +0.64 |
| O7 | 1 | -11.0 ± 1.4 | 240.3 ± 2.3 | +0.99 |
| O8 | 2 | -67.8 ± 0.8 | 287.8 ± 0.1 | +0.90 |
| O9 | 1 | -179.7 ± 0.1 | 398.6 ± 0.5 | +0.99 |
| O10 | 2 | -183.1 ± 0.9 | 400.2 ± 2.7 | +0.96 |
| O11 | 1 | -294.2 ± 0.3 | 513.0 ± 0.5 | +0.66 |
| O12 | 2 | -545.8 ± 2.1 | 930.7 ± 1.1 | +0.41 |
| O13 | 1 | -248.5 ± 0.1 | 475.3 ± 0.2 | +0.62 |
| O14 | 2 | -73.5 ± 0.6 | 296.9 ± 0.2 | +0.80 |
| O15 | 1 | -60.6 ± 1.1 | 275.0 ± 2.6 | +1.00 |
| O16 | 2 | -177.3 ± 0.8 | 404.2 ± 2.6 | +0.93 |
| O17 | 1 | -10.8 ± 1.5 | 240.6 ± 2.2 | +0.98 |
| O18 | 2 | -12.4 ± 0.4 | 236.9 ± 0.4 | +0.82 |
| O19 | 1 | -252.1 ± 0.2 | 474.3 ± 0.3 | +0.59 |
| O20 | 2 | -527.5 ± 2.4 | 893.4 ± 0.9 | +0.50 |
| O21 | 1 | -115.7 ± 1.5 | 301.2 ± 3.2 | +0.46 |
| O22 | 2 | -186.6 ± 0.9 | 402.8 ± 0.3 | +0.98 |
| O23 | 1 | -183.4 ± 0.2 | 402.7 ± 0.8 | +1.00 |
| O24 | 2 | -3.5 ± 0.4 | 239.9 ± <0.1 | +0.73 |
| K1 | 1 | 1159.8 ± 0.2 | 7.5 ± 0.7 | -0.57 |
| K2 | 1 | 1161.4 ± 0.2 | 40.6 ± 0.8 | +0.89 |
| K3 | 1 | 1158.3 ± 0.4 | 30.5 ± <0.1 | +0.60 |
| K4 | 1 | 1159.6 ± 0.1 | 3.1 ± 0.7 | -0.51 |
| K5 | 1 | 1159.8 ± <0.1 | 4.9 ± 0.7 | -0.73 |
| K6 | 1 | 1157.9 ± 0.4 | 28.6 ± <0.1 | +0.69 |
| K7 | 1 | 1160.4 ± <0.1 | 40.0 ± 1.4 | +0.68 |
| K8 | 1 | 1162.6 ± 0.2 | 9.0 ± 2.0 | +0.49 |
| K9 | 1 | 1162.4 ± 0.1 | 5.5 ± 2.7 | +0.81 |
| K10 | 1 | 1160.4 ± <0.1 | 39.2 ± 1.4 | +0.73 |
| K11 | 1 | 1160.6 ± 0.2 | 39.7 ± 0.9 | +0.92 |
| K12 | 1 | 1159.9 ± 0.2 | 6.1 ± 0.8 | -0.27 |
| V1 | 1 | -1333.1 ± 2.6 | 219.3 ± 0.6 | +0.63 |
| V2 | 1 | -1350.4 ± 1.8 | 220.6 ± 0.4 | +0.72 |
| V3 | 1 | -1319.8 ± 2.1 | 210.0 ± 1.0 | +0.86 |
| Nb1 | 1 | 642.2 ± 2.8 | 82.1 ± 22.2 | +0.65 |
| Nb2 | 1 | 641.6 ± 3.0 | 51.4 ± 19.2 | +0.77 |
| Nb3 | 1 | 606.4 ± 4.0 | 81.8 ± 19.4 | +0.65 |
| Sb1 | 1 | 2985.8 ± 31.9 | 91.4 ± 74.7 | +0.64 |
| Sb2 | 1 | 2996.4 ± 32.3 | 61.8 ± 76.7 | +0.64 |
| Sb3 | 1 | 2981.7 ± 32.5 | 99.5 ± 73.7 | +0.65 |
| Ta1 | 1 | 3828.3 ± 4.4 | 109.6 ± 33.1 | +0.58 |
| Ta2 | 1 | 3789.0 ± 5.7 | 90.1 ± 28.7 | +0.49 |
| Ta3 | 1 | 3839.9 ± 5.2 | 44.7 ± 29.6 | +0.23 |

### KNbO3, a competing phase

Within 0.02 Å its space group is R3m, and its cell of 5 atoms has these vectors in Å, which fix x, y and z: a₁ = (2.8305, 1.6342, 2.3186); a₂ = (-2.8305, 1.6342, 2.3186); a₃ = (0.0000, -3.2684, 2.3186). Each atom's number in VASP's tables for this cell (a supercell has its own), its site and its fractional coordinates are:

```
  1 O1    0.03088 0.52898 0.52898
  2 O1    0.52898 0.52898 0.03088
  3 O1    0.52898 0.03088 0.52898
  4 K1    0.01463 0.01463 0.01463
  5 Nb1   0.50303 0.50303 0.50303
```

| Site | Atoms in the cell | Neighbours (within 1.2 times either atom's nearest, as they are or scaled by covalent radii, with no atom but hydrogen between; a cation among anions lists only those) |
| --- | --- | --- |
| O1 | 3 | 2 Nb at 1.90–2.12 Å; 4 K at 2.76–2.92 Å |
| K1 | 1 | 12 O at 2.76–2.92 Å |
| Nb1 | 1 | 6 O at 1.90–2.12 Å |

The main mesh makes the crystal repeat after at least 34 Å, with 540 k-points. On it r²SCAN-L's least direct gap is 3.28 eV. VASP's susceptibility, in 10⁻⁶ cm³ per mole of cells, and its tensors, in ppm, are:

```
Approximate magnetic susceptibility, vGv (10^-6 cm^3/mole)
     1        -15.873480          0.000000          0.000000
     2          0.000000        -15.856700         -0.625489
     3          0.000000         -0.693630        -15.954167

CSA tensor (J. Mason, Solid State Nucl. Magn. Reson. 2, 285 (1993))
  for chemical shielding  (including the isotropic core contribution)
  BDIR labels direction of applied magnetic field (i.e. B0)
  For BDIR==1, B0 along x-axis, etc.
  Induced field listed along cartesian directions for each BDIR
 ------------------------------------------------------------------------------------------
                 EXCLUDING G=0 CONTRIBUTION              INCLUDING G=0 CONTRIBUTION
 ------------------------------------------------------------------------------------------
  ion  BDIR            X           Y           Z                X           Y           Z
          (   iso_shield        span        skew ) (   iso_shield        span        skew )
 ------------------------------------------------------------------------------------------
    1     1    -156.4338    152.5567    173.4147        -151.8622    152.5567    173.4147
          2     152.5505   -332.5047    100.1163         152.5505   -327.9357    100.2075
          3     173.7994    100.2908   -253.0872         173.7994    100.3796   -248.5252
          (    -247.3419    480.6017      0.8370 ) (    -242.7744    480.6413      0.8372 )
    2     1    -420.6767      0.0000      0.0000        -416.1052      0.0000      0.0000
          2       0.0000    -68.3653   -200.2399           0.0000    -63.7963   -200.1488
          3       0.0000   -200.6542   -253.1203           0.0000   -200.5654   -248.5583
          (    -247.3874    480.6434      0.8368 ) (    -242.8199    480.5570      0.8364 )
    3     1    -156.4338   -152.5567   -173.4147        -151.8622   -152.5567   -173.4147
          2    -152.5505   -332.5047    100.1163        -152.5505   -327.9357    100.2075
          3    -173.7994    100.2908   -253.0872        -173.7994    100.3796   -248.5252
          (    -247.3419    480.6017      0.8370 ) (    -242.7744    480.6413      0.8372 )
    4     1    1166.2171      0.0000      0.0000        1170.7887      0.0000      0.0000
          2       0.0000   1166.2236      0.0053           0.0000   1170.7925      0.0965
          3       0.0000      0.0007   1173.6697           0.0000      0.0895   1178.2317
          (    1168.7035      7.4526      0.9983 ) (    1173.2710      7.4441      0.9993 )
    5     1     488.5599      0.0000      0.0000         493.1315      0.0000      0.0000
          2       0.0000    488.6541     -0.0777           0.0000    493.2231      0.0135
          3       0.0000     -0.0315    394.9934           0.0000      0.0573    399.5553
          (     457.4025     93.6608     -0.9980 ) (     461.9700     93.6677     -0.9980 )
```

The susceptibility's mean is -15.9. For a cell of 64.4 Å³ that is -0.410×10⁻⁶ by volume, so the sample's own field adds −(8π/3) × (-0.410) = 3.44 ppm. Atom 1's tensor without that term has the diagonal -156.43, -332.50, -253.09, whose mean is -247.34. With the term, and averaged over like atoms, O1 has -243.92 ppm. Like atoms differ by at most 0.05 ppm before they are averaged.

| Site | σ₁₁ | σ₂₂ | σ₃₃ | Isotropic |
| --- | --- | --- | --- | --- |
| O1 | -417.2 | -378.0 | 63.4 | -243.9 |
| K1 | 1169.7 | 1169.7 | 1177.1 | 1172.1 |
| Nb1 | 398.4 | 492.0 | 492.0 | 460.8 |

The coarser mesh makes the crystal repeat after at least 22.6 Å, with 192 k-points. On it r²SCAN-L's least direct gap is 3.31 eV. VASP's susceptibility, in 10⁻⁶ cm³ per mole of cells, and its tensors, in ppm, are:

```
Approximate magnetic susceptibility, vGv (10^-6 cm^3/mole)
     1        -15.986924          0.000000          0.000000
     2          0.000000        -15.328367         -1.316260
     3          0.000000         -1.568919        -17.096474

CSA tensor (J. Mason, Solid State Nucl. Magn. Reson. 2, 285 (1993))
  for chemical shielding  (including the isotropic core contribution)
  BDIR labels direction of applied magnetic field (i.e. B0)
  For BDIR==1, B0 along x-axis, etc.
  Induced field listed along cartesian directions for each BDIR
 ------------------------------------------------------------------------------------------
                 EXCLUDING G=0 CONTRIBUTION              INCLUDING G=0 CONTRIBUTION
 ------------------------------------------------------------------------------------------
  ion  BDIR            X           Y           Z                X           Y           Z
          (   iso_shield        span        skew ) (   iso_shield        span        skew )
 ------------------------------------------------------------------------------------------
    1     1    -155.0078    151.6094    172.3726        -150.4166    151.6094    172.3726
          2     152.0145   -333.8528    102.6849         152.0145   -329.3921    102.9175
          3     172.8200    102.5240   -252.5488         172.8200    102.7998   -247.7482
          (    -247.1365    481.3553      0.8348 ) (    -242.5190    481.6395      0.8341 )
    2     1    -417.6386      0.0000      0.0000        -413.0474      0.0000      0.0000
          2       0.0000    -67.6061   -198.1727           0.0000    -63.1454   -197.9401
          3       0.0000   -199.0775   -251.2867           0.0000   -198.8017   -246.4860
          (    -245.5105    477.0223      0.8350 ) (    -240.8930    476.7597      0.8334 )
    3     1    -155.0078   -151.6094   -172.3726        -150.4166   -151.6094   -172.3726
          2    -152.0145   -333.8528    102.6849        -152.0145   -329.3921    102.9175
          3    -172.8200    102.5240   -252.5488        -172.8200    102.7998   -247.7482
          (    -247.1365    481.3553      0.8348 ) (    -242.5190    481.6395      0.8341 )
    4     1    1166.3338      0.0000      0.0000        1170.9250      0.0000      0.0000
          2       0.0000   1166.2228     -0.1042           0.0000   1170.6835      0.1284
          3       0.0000     -0.0069   1173.7796           0.0000      0.2689   1178.5803
          (    1168.7788      7.5576      0.9705 ) (    1173.3963      7.9067      0.9376 )
    5     1     498.3468      0.0000      0.0000         502.9379      0.0000      0.0000
          2       0.0000    485.3353     10.0462           0.0000    489.7959     10.2788
          3       0.0000     10.1295    398.7363           0.0000     10.4053    403.5370
          (     460.8061    100.7701     -0.7648 ) (     465.4236    100.6236     -0.7631 )
```

The susceptibility's mean is -16.1. For a cell of 64.4 Å³ that is -0.416×10⁻⁶ by volume, so the sample's own field adds −(8π/3) × (-0.416) = 3.49 ppm. Atom 1's tensor without that term has the diagonal -155.01, -333.85, -252.55, whose mean is -247.14. With the term, and averaged over like atoms, O1 has -243.11 ppm. Like atoms differ by at most 1.63 ppm before they are averaged.

| Site | σ₁₁ | σ₂₂ | σ₃₃ | Isotropic |
| --- | --- | --- | --- | --- |
| O1 | -416.2 | -376.7 | 63.6 | -243.1 |
| K1 | 1169.7 | 1169.7 | 1177.5 | 1172.3 |
| Nb1 | 402.4 | 495.2 | 495.2 | 464.3 |

| Site | Atoms | Isotropic shielding (ppm) | Span (ppm) | Skew |
| --- | --- | --- | --- | --- |
| O1 | 3 | -243.9 ± 0.8 | 480.6 ± 0.8 | +0.84 |
| K1 | 1 | 1172.1 ± 0.1 | 7.5 ± 0.3 | +1.00 |
| Nb1 | 1 | 460.8 ± 3.5 | 93.6 ± 0.8 | -1.00 |

### KTaO3, a competing phase

Within 0.02 Å its space group is Pm-3m, and its cell of 5 atoms has these vectors in Å, which fix x, y and z: a₁ = (2.8156, 1.6256, 2.2987); a₂ = (-2.8156, 1.6256, 2.2987); a₃ = (0.0000, -3.2511, 2.2987). Each atom's number in VASP's tables for this cell (a supercell has its own), its site and its fractional coordinates are:

```
  1 O1    0.49718 0.99724 0.99724
  2 O1    0.99724 0.99724 0.49718
  3 O1    0.99724 0.49718 0.99724
  4 K1    0.49750 0.49750 0.49750
  5 Ta1   0.99752 0.99752 0.99752
```

| Site | Atoms in the cell | Neighbours (within 1.2 times either atom's nearest, as they are or scaled by covalent radii, with no atom but hydrogen between; a cation among anions lists only those) |
| --- | --- | --- |
| O1 | 3 | 2 Ta at 1.99 Å; 4 K at 2.81 Å |
| K1 | 1 | 12 O at 2.81 Å |
| Ta1 | 1 | 6 O at 1.99 Å |

The main mesh makes the crystal repeat after at least 33.8 Å, with 540 k-points. On it r²SCAN-L's least direct gap is 3.07 eV. VASP's susceptibility, in 10⁻⁶ cm³ per mole of cells, and its tensors, in ppm, are:

```
Approximate magnetic susceptibility, vGv (10^-6 cm^3/mole)
     1        -19.711253          0.000000          0.000000
     2          0.000000        -19.794980         -0.761307
     3          0.000000         -0.965461        -19.528450

CSA tensor (J. Mason, Solid State Nucl. Magn. Reson. 2, 285 (1993))
  for chemical shielding  (including the isotropic core contribution)
  BDIR labels direction of applied magnetic field (i.e. B0)
  For BDIR==1, B0 along x-axis, etc.
  Induced field listed along cartesian directions for each BDIR
 ------------------------------------------------------------------------------------------
                 EXCLUDING G=0 CONTRIBUTION              INCLUDING G=0 CONTRIBUTION
 ------------------------------------------------------------------------------------------
  ion  BDIR            X           Y           Z                X           Y           Z
          (   iso_shield        span        skew ) (   iso_shield        span        skew )
 ------------------------------------------------------------------------------------------
    1     1     -85.5910    103.6798    146.5739         -76.9372    103.6798    146.5739
          2     103.6675   -204.8926     84.3193         103.6675   -196.2353     84.4364
          3     146.5609     84.3242   -145.2176         146.5609     84.4978   -136.6610
          (    -145.2337    359.0578      0.9965 ) (    -136.6111    359.0579      0.9976 )
    2     1    -265.1694      0.0000      0.0000        -256.5156      0.0000      0.0000
          2       0.0000    -25.7377   -169.2464           0.0000    -17.0803   -169.1293
          3       0.0000   -169.2457   -145.4246           0.0000   -169.0721   -136.8681
          (    -145.4439    359.1028      0.9996 ) (    -136.8213    358.9357      0.9992 )
    3     1     -85.5910   -103.6798   -146.5739         -76.9372   -103.6798   -146.5739
          2    -103.6675   -204.8926     84.3193        -103.6675   -196.2353     84.4364
          3    -146.5609     84.3242   -145.2176        -146.5609     84.4978   -136.6610
          (    -145.2337    359.0578      0.9965 ) (    -136.6111    359.0579      0.9976 )
    4     1    1158.9350      0.0000      0.0000        1167.5888      0.0000      0.0000
          2       0.0000   1158.9134     -0.0231           0.0000   1167.5708      0.0940
          3       0.0000     -0.0284   1158.9504           0.0000      0.1453   1167.5069
          (    1158.9329      0.0633     -0.0980 ) (    1167.5555      0.2477     -0.4036 )
    5     1    3592.0049      0.0000      0.0000        3600.6588      0.0000      0.0000
          2       0.0000   3591.8812      0.1271           0.0000   3600.5385      0.2442
          3       0.0000      0.1212   3592.0306           0.0000      0.2949   3600.5871
          (    3591.9722      0.2898     -0.3385 ) (    3600.5948      0.5413     -0.3545 )
```

The susceptibility's mean is -19.7. For a cell of 63.1 Å³ that is -0.518×10⁻⁶ by volume, so the sample's own field adds −(8π/3) × (-0.518) = 4.34 ppm. Atom 1's tensor without that term has the diagonal -85.59, -204.89, -145.22, whose mean is -145.23. With the term, and averaged over like atoms, O1 has -140.97 ppm. Like atoms differ by at most 0.21 ppm before they are averaged.

| Site | σ₁₁ | σ₂₂ | σ₃₃ | Isotropic |
| --- | --- | --- | --- | --- |
| O1 | -260.6 | -260.6 | 98.3 | -141.0 |
| K1 | 1163.3 | 1163.3 | 1163.3 | 1163.3 |
| Ta1 | 3596.3 | 3596.3 | 3596.3 | 3596.3 |

The coarser mesh makes the crystal repeat after at least 27.6 Å, with 300 k-points. On it r²SCAN-L's least direct gap is 3.10 eV. VASP's susceptibility, in 10⁻⁶ cm³ per mole of cells, and its tensors, in ppm, are:

```
Approximate magnetic susceptibility, vGv (10^-6 cm^3/mole)
     1        -19.487443          0.000000          0.000000
     2          0.000000        -19.991455         -0.484434
     3          0.000000         -0.545335        -18.117838

CSA tensor (J. Mason, Solid State Nucl. Magn. Reson. 2, 285 (1993))
  for chemical shielding  (including the isotropic core contribution)
  BDIR labels direction of applied magnetic field (i.e. B0)
  For BDIR==1, B0 along x-axis, etc.
  Induced field listed along cartesian directions for each BDIR
 ------------------------------------------------------------------------------------------
                 EXCLUDING G=0 CONTRIBUTION              INCLUDING G=0 CONTRIBUTION
 ------------------------------------------------------------------------------------------
  ion  BDIR            X           Y           Z                X           Y           Z
          (   iso_shield        span        skew ) (   iso_shield        span        skew )
 ------------------------------------------------------------------------------------------
    1     1     -86.1185    103.9577    146.9995         -77.5170    103.9577    146.9995
          2     103.9187   -204.3700     83.5836         103.9187   -195.6865     83.6624
          3     146.9621     83.5914   -145.1878         146.9621     83.6911   -136.9685
          (    -145.2255    360.0364      0.9851 ) (    -136.7240    360.0444      0.9855 )
    2     1    -266.1655      0.0000      0.0000        -257.5641      0.0000      0.0000
          2       0.0000    -26.1221   -169.7194           0.0000    -17.4385   -169.6406
          3       0.0000   -169.7471   -146.0980           0.0000   -169.6474   -137.8787
          (    -146.1285    360.0775      0.9998 ) (    -137.6271    360.0308      0.9994 )
    3     1     -86.1185   -103.9577   -146.9995         -77.5170   -103.9577   -146.9995
          2    -103.9187   -204.3700     83.5836        -103.9187   -195.6865     83.6624
          3    -146.9621     83.5914   -145.1878        -146.9621     83.6911   -136.9685
          (    -145.2255    360.0364      0.9851 ) (    -136.7240    360.0444      0.9855 )
    4     1    1158.9704      0.0000      0.0000        1167.5718      0.0000      0.0000
          2       0.0000   1158.8794     -0.0956           0.0000   1167.5630     -0.0168
          3       0.0000     -0.0984   1158.9948           0.0000      0.0013   1167.2142
          (    1158.9482      0.2257     -0.2945 ) (    1167.4497      0.3578     -0.9514 )
    5     1    3591.9488      0.0000      0.0000        3600.5503      0.0000      0.0000
          2       0.0000   3591.7596      0.1370           0.0000   3600.4431      0.2158
          3       0.0000      0.1458   3591.9860           0.0000      0.2455   3600.2053
          (    3591.8981      0.3622     -0.4200 ) (    3600.3996      0.5189     -0.8713 )
```

The susceptibility's mean is -19.2. For a cell of 63.1 Å³ that is -0.505×10⁻⁶ by volume, so the sample's own field adds −(8π/3) × (-0.505) = 4.23 ppm. Atom 1's tensor without that term has the diagonal -86.12, -204.37, -145.19, whose mean is -145.23. With the term, and averaged over like atoms, O1 has -141.30 ppm. Like atoms differ by at most 0.90 ppm before they are averaged.

| Site | σ₁₁ | σ₂₂ | σ₃₃ | Isotropic |
| --- | --- | --- | --- | --- |
| O1 | -261.1 | -260.9 | 98.1 | -141.3 |
| K1 | 1163.0 | 1163.3 | 1163.3 | 1163.2 |
| Ta1 | 3596.0 | 3596.2 | 3596.2 | 3596.1 |

| Site | Atoms | Isotropic shielding (ppm) | Span (ppm) | Skew |
| --- | --- | --- | --- | --- |
| O1 | 3 | -141.0 ± 0.3 | 358.9 ± 0.4 | +1.00 |
| K1 | 1 | 1163.3 ± 0.1 | 0.0 ± 0.3 | none |
| Ta1 | 1 | 3596.3 ± 0.2 | 0.0 ± 0.2 | none |

### KVO3, a competing phase

Within 0.02 Å its space group is Pbcm, and its cell of 20 atoms has these vectors in Å, which fix x, y and z: a₁ = (-5.1106, 0.0000, 0.0000); a₂ = (0.0000, 0.0000, -5.6149); a₃ = (0.0000, -10.5763, 0.0000). Each atom's number in VASP's tables for this cell (a supercell has its own), its site and its fractional coordinates are:

```
  1 O1    0.10039 0.75000 0.48238
  2 O1    0.10039 0.25000 0.01762
  3 O1    0.89961 0.25000 0.51762
  4 O1    0.89961 0.75000 0.98238
  5 O2    0.65000 0.75000 0.35055
  6 O2    0.65000 0.25000 0.14945
  7 O2    0.35000 0.25000 0.64945
  8 O2    0.35000 0.75000 0.85055
  9 O3    0.91328 0.50000 0.75000
 10 O3    0.08672 0.00000 0.25000
 11 O3    0.08672 0.50000 0.25000
 12 O3    0.91328 0.00000 0.75000
 13 K1    0.43778 0.75000 0.10433
 14 K1    0.43778 0.25000 0.39567
 15 K1    0.56222 0.25000 0.89567
 16 K1    0.56222 0.75000 0.60433
 17 V1    0.02793 0.75000 0.84077
 18 V1    0.02793 0.25000 0.65923
 19 V1    0.97207 0.25000 0.15923
 20 V1    0.97207 0.75000 0.34077
```

| Site | Atoms in the cell | Neighbours (within 1.2 times either atom's nearest, as they are or scaled by covalent radii, with no atom but hydrogen between; a cation among anions lists only those) |
| --- | --- | --- |
| O1 | 4 | 1 V at 1.63 Å; 2 K at 2.69–3.04 Å |
| O2 | 4 | 1 V at 1.65 Å; 4 K at 2.72–3.05 Å |
| O3 | 4 | 2 V at 1.80 Å; 2 K at 2.75 Å |
| K1 | 4 | 8 O at 2.69–3.05 Å |
| V1 | 4 | 4 O at 1.63–1.80 Å |

The main mesh makes the crystal repeat after at least 31.7 Å, with 126 k-points. On it r²SCAN-L's least direct gap is 3.21 eV. VASP's susceptibility, in 10⁻⁶ cm³ per mole of cells, and its tensors, in ppm, are:

```
Approximate magnetic susceptibility, vGv (10^-6 cm^3/mole)
     1        -86.953898          0.000000          0.000000
     2          0.000000        -80.468628          0.000000
     3          0.000000          0.000000       -101.257611

CSA tensor (J. Mason, Solid State Nucl. Magn. Reson. 2, 285 (1993))
  for chemical shielding  (including the isotropic core contribution)
  BDIR labels direction of applied magnetic field (i.e. B0)
  For BDIR==1, B0 along x-axis, etc.
  Induced field listed along cartesian directions for each BDIR
 ------------------------------------------------------------------------------------------
                 EXCLUDING G=0 CONTRIBUTION              INCLUDING G=0 CONTRIBUTION
 ------------------------------------------------------------------------------------------
  ion  BDIR            X           Y           Z                X           Y           Z
          (   iso_shield        span        skew ) (   iso_shield        span        skew )
 ------------------------------------------------------------------------------------------
    1     1    -977.8165    445.4824      0.0000        -973.5455    445.4824      0.0000
          2     429.7470   -233.0945      0.0000         429.7470   -229.2346      0.0000
          3       0.0000     -0.0000   -673.8062           0.0000     -0.0000   -669.0592
          (    -628.2391   1149.1898      0.1190 ) (    -623.9464   1148.9234      0.1178 )
    2     1    -977.8165   -445.4824     -0.0000        -973.5455   -445.4824     -0.0000
          2    -429.7470   -233.0945      0.0000        -429.7470   -229.2346      0.0000
          3       0.0000      0.0000   -673.8062           0.0000      0.0000   -669.0592
          (    -628.2391   1149.1898      0.1190 ) (    -623.9464   1148.9234      0.1178 )
    3     1    -977.8165    445.4824      0.0000        -973.5455    445.4824      0.0000
          2     429.7470   -233.0945      0.0000         429.7470   -229.2346      0.0000
          3       0.0000     -0.0000   -673.8062           0.0000     -0.0000   -669.0592
          (    -628.2391   1149.1898      0.1190 ) (    -623.9464   1148.9234      0.1178 )
    4     1    -977.8165   -445.4824      0.0000        -973.5455   -445.4824      0.0000
          2    -429.7470   -233.0945      0.0000        -429.7470   -229.2346      0.0000
          3       0.0000      0.0000   -673.8062           0.0000      0.0000   -669.0592
          (    -628.2391   1149.1898      0.1190 ) (    -623.9464   1148.9234      0.1178 )
    5     1       2.6597    -70.7386      0.0000           6.9307    -70.7386      0.0000
          2      -9.0123  -1089.0232      0.0000          -9.0123  -1085.1634      0.0000
          3      -0.0000     -0.0000   -568.2696          -0.0000     -0.0000   -563.5226
          (    -551.5444   1094.5920      0.0458 ) (    -547.2518   1095.0021      0.0446 )
    6     1       2.6597     70.7386      0.0000           6.9307     70.7386      0.0000
          2       9.0123  -1089.0232      0.0000           9.0123  -1085.1634      0.0000
          3      -0.0000      0.0000   -568.2696          -0.0000      0.0000   -563.5226
          (    -551.5444   1094.5920      0.0458 ) (    -547.2518   1095.0021      0.0446 )
    7     1       2.6597    -70.7386      0.0000           6.9307    -70.7386      0.0000
          2      -9.0123  -1089.0232      0.0000          -9.0123  -1085.1634      0.0000
          3      -0.0000      0.0000   -568.2696          -0.0000      0.0000   -563.5226
          (    -551.5444   1094.5920      0.0458 ) (    -547.2518   1095.0021      0.0446 )
    8     1       2.6597     70.7386      0.0000           6.9307     70.7386      0.0000
          2       9.0123  -1089.0232      0.0000           9.0123  -1085.1634      0.0000
          3      -0.0000      0.0000   -568.2696          -0.0000      0.0000   -563.5226
          (    -551.5444   1094.5920      0.0458 ) (    -547.2518   1095.0021      0.0446 )
    9     1    -449.5713     -0.0000     -0.0000        -445.3003     -0.0000     -0.0000
          2      -0.0000   -250.2326     38.4968          -0.0000   -246.3728     38.4968
          3      -0.0000     99.2676    -52.6861          -0.0000     99.2676    -47.9390
          (    -250.8300    418.5317      0.1509 ) (    -246.5374    418.9283      0.1533 )
   10     1    -449.5713     -0.0000      0.0000        -445.3003     -0.0000      0.0000
          2       0.0000   -250.2326    -38.4968           0.0000   -246.3728    -38.4968
          3       0.0000    -99.2676    -52.6861           0.0000    -99.2676    -47.9390
          (    -250.8300    418.5317      0.1509 ) (    -246.5374    418.9283      0.1533 )
   11     1    -449.5713     -0.0000     -0.0000        -445.3003     -0.0000     -0.0000
          2      -0.0000   -250.2326     38.4968          -0.0000   -246.3728     38.4968
          3       0.0000     99.2676    -52.6861           0.0000     99.2676    -47.9390
          (    -250.8300    418.5317      0.1509 ) (    -246.5374    418.9283      0.1533 )
   12     1    -449.5713     -0.0000      0.0000        -445.3003     -0.0000      0.0000
          2       0.0000   -250.2326    -38.4968           0.0000   -246.3728    -38.4968
          3       0.0000    -99.2676    -52.6861           0.0000    -99.2676    -47.9390
          (    -250.8300    418.5317      0.1509 ) (    -246.5374    418.9283      0.1533 )
   13     1    1229.4413     20.4042      0.0000        1233.7123     20.4042      0.0000
          2       0.8506   1241.7678      0.0000           0.8506   1245.6277      0.0000
          3      -0.0000      0.0000   1239.1210          -0.0000      0.0000   1243.8680
          (    1236.7767     24.5705     -0.2862 ) (    1241.0693     24.3668     -0.3446 )
   14     1    1229.4413    -20.4042     -0.0000        1233.7123    -20.4042     -0.0000
          2      -0.8506   1241.7678      0.0000          -0.8506   1245.6277      0.0000
          3       0.0000     -0.0000   1239.1210           0.0000     -0.0000   1243.8680
          (    1236.7767     24.5705     -0.2862 ) (    1241.0693     24.3668     -0.3446 )
   15     1    1229.4413     20.4042      0.0000        1233.7123     20.4042      0.0000
          2       0.8506   1241.7678      0.0000           0.8506   1245.6277      0.0000
          3      -0.0000      0.0000   1239.1210          -0.0000      0.0000   1243.8680
          (    1236.7767     24.5705     -0.2862 ) (    1241.0693     24.3668     -0.3446 )
   16     1    1229.4413    -20.4042      0.0000        1233.7123    -20.4042      0.0000
          2      -0.8506   1241.7678      0.0000          -0.8506   1245.6277      0.0000
          3       0.0000      0.0000   1239.1210           0.0000      0.0000   1243.8680
          (    1236.7767     24.5705     -0.2862 ) (    1241.0693     24.3668     -0.3446 )
   17     1   -1184.2087   -167.0860      0.0000       -1179.9377   -167.0860      0.0000
          2    -119.4930  -1396.7738     -0.0000        -119.4930  -1392.9139     -0.0000
          3       0.0000      0.0000  -1408.6355           0.0000      0.0000  -1403.8885
          (   -1329.8727    356.8074      0.6622 ) (   -1325.5800    357.0524      0.6580 )
   18     1   -1184.2087    167.0860     -0.0000       -1179.9377    167.0860     -0.0000
          2     119.4930  -1396.7738     -0.0000         119.4930  -1392.9139     -0.0000
          3       0.0000      0.0000  -1408.6355           0.0000      0.0000  -1403.8885
          (   -1329.8727    356.8074      0.6622 ) (   -1325.5800    357.0524      0.6580 )
   19     1   -1184.2087   -167.0860      0.0000       -1179.9377   -167.0860      0.0000
          2    -119.4930  -1396.7738      0.0000        -119.4930  -1392.9139      0.0000
          3      -0.0000      0.0000  -1408.6355          -0.0000      0.0000  -1403.8885
          (   -1329.8727    356.8074      0.6622 ) (   -1325.5800    357.0524      0.6580 )
   20     1   -1184.2087    167.0860     -0.0000       -1179.9377    167.0860     -0.0000
          2     119.4930  -1396.7738     -0.0000         119.4930  -1392.9139     -0.0000
          3       0.0000     -0.0000  -1408.6355           0.0000     -0.0000  -1403.8885
          (   -1329.8727    356.8074      0.6622 ) (   -1325.5800    357.0524      0.6580 )
```

The susceptibility's mean is -89.6. For a cell of 303.5 Å³ that is -0.490×10⁻⁶ by volume, so the sample's own field adds −(8π/3) × (-0.490) = 4.11 ppm. Atom 1's tensor without that term has the diagonal -977.82, -233.09, -673.81, whose mean is -628.24. With the term, and averaged over like atoms, O1 has -624.13 ppm. Like atoms differ by at most 0.00 ppm before they are averaged.

| Site | σ₁₁ | σ₂₂ | σ₃₃ | Isotropic |
| --- | --- | --- | --- | --- |
| O1 | -1176.1 | -669.2 | -27.1 | -624.1 |
| O2 | -1086.8 | -563.6 | 8.1 | -547.4 |
| O3 | -445.6 | -268.1 | -26.5 | -246.7 |
| K1 | 1227.2 | 1243.8 | 1251.7 | 1240.9 |
| V1 | -1465.1 | -1404.0 | -1108.2 | -1325.8 |

The coarser mesh makes the crystal repeat after at least 22.5 Å, with 60 k-points. On it r²SCAN-L's least direct gap is 3.24 eV. VASP's susceptibility, in 10⁻⁶ cm³ per mole of cells, and its tensors, in ppm, are:

```
Approximate magnetic susceptibility, vGv (10^-6 cm^3/mole)
     1        -84.615700          0.000000         -0.000000
     2          0.000000        -78.775455          0.000000
     3          0.000000          0.000000        -98.444610

CSA tensor (J. Mason, Solid State Nucl. Magn. Reson. 2, 285 (1993))
  for chemical shielding  (including the isotropic core contribution)
  BDIR labels direction of applied magnetic field (i.e. B0)
  For BDIR==1, B0 along x-axis, etc.
  Induced field listed along cartesian directions for each BDIR
 ------------------------------------------------------------------------------------------
                 EXCLUDING G=0 CONTRIBUTION              INCLUDING G=0 CONTRIBUTION
 ------------------------------------------------------------------------------------------
  ion  BDIR            X           Y           Z                X           Y           Z
          (   iso_shield        span        skew ) (   iso_shield        span        skew )
 ------------------------------------------------------------------------------------------
    1     1    -977.9808    445.9114      0.0000        -973.7413    445.9114     -0.0000
          2     429.7971   -233.0216     -0.0000         429.7971   -229.1521     -0.0000
          3      -0.0000      0.0000   -673.6933          -0.0000      0.0000   -669.0198
          (    -628.2319   1149.7086      0.1186 ) (    -623.9711   1149.4688      0.1176 )
    2     1    -977.9808   -445.9114      0.0000        -973.7413   -445.9114     -0.0000
          2    -429.7971   -233.0216      0.0000        -429.7971   -229.1521      0.0000
          3       0.0000      0.0000   -673.6933           0.0000      0.0000   -669.0198
          (    -628.2319   1149.7086      0.1186 ) (    -623.9711   1149.4688      0.1176 )
    3     1    -977.9808    445.9114      0.0000        -973.7413    445.9114     -0.0000
          2     429.7971   -233.0216     -0.0000         429.7971   -229.1521     -0.0000
          3      -0.0000      0.0000   -673.6933          -0.0000      0.0000   -669.0198
          (    -628.2319   1149.7086      0.1186 ) (    -623.9711   1149.4688      0.1176 )
    4     1    -977.9808   -445.9114      0.0000        -973.7413   -445.9114     -0.0000
          2    -429.7971   -233.0216      0.0000        -429.7971   -229.1521      0.0000
          3      -0.0000      0.0000   -673.6933          -0.0000      0.0000   -669.0198
          (    -628.2319   1149.7086      0.1186 ) (    -623.9711   1149.4688      0.1176 )
    5     1       2.8206    -70.7424     -0.0000           7.0601    -70.7424     -0.0000
          2      -9.2269  -1089.0631      0.0000          -9.2269  -1085.1936      0.0000
          3       0.0000     -0.0000   -568.5537           0.0000     -0.0000   -563.8802
          (    -551.5988   1094.8083      0.0465 ) (    -547.3379   1095.1773      0.0453 )
    6     1       2.8206     70.7424      0.0000           7.0601     70.7424      0.0000
          2       9.2269  -1089.0631      0.0000           9.2269  -1085.1936      0.0000
          3      -0.0000     -0.0000   -568.5537          -0.0000     -0.0000   -563.8802
          (    -551.5988   1094.8083      0.0465 ) (    -547.3379   1095.1773      0.0453 )
    7     1       2.8206    -70.7424     -0.0000           7.0601    -70.7424     -0.0000
          2      -9.2269  -1089.0631      0.0000          -9.2269  -1085.1936      0.0000
          3       0.0000     -0.0000   -568.5537           0.0000     -0.0000   -563.8802
          (    -551.5988   1094.8083      0.0465 ) (    -547.3379   1095.1773      0.0453 )
    8     1       2.8206     70.7424      0.0000           7.0601     70.7424      0.0000
          2       9.2269  -1089.0631      0.0000           9.2269  -1085.1936      0.0000
          3       0.0000     -0.0000   -568.5537           0.0000     -0.0000   -563.8802
          (    -551.5988   1094.8083      0.0465 ) (    -547.3379   1095.1773      0.0453 )
    9     1    -449.7174     -0.0000      0.0000        -445.4779     -0.0000     -0.0000
          2      -0.0000   -250.1666     38.6013          -0.0000   -246.2971     38.6013
          3       0.0000     99.2236    -52.7898           0.0000     99.2236    -48.1162
          (    -250.8913    418.6067      0.1502 ) (    -246.6304    418.9686      0.1523 )
   10     1    -449.7174      0.0000     -0.0000        -445.4779      0.0000     -0.0000
          2       0.0000   -250.1666    -38.6013           0.0000   -246.2971    -38.6013
          3       0.0000    -99.2236    -52.7898           0.0000    -99.2236    -48.1162
          (    -250.8913    418.6067      0.1502 ) (    -246.6304    418.9686      0.1523 )
   11     1    -449.7174     -0.0000      0.0000        -445.4779     -0.0000     -0.0000
          2      -0.0000   -250.1666     38.6013          -0.0000   -246.2971     38.6013
          3       0.0000     99.2236    -52.7898           0.0000     99.2236    -48.1162
          (    -250.8913    418.6067      0.1502 ) (    -246.6304    418.9686      0.1523 )
   12     1    -449.7174      0.0000     -0.0000        -445.4779      0.0000     -0.0000
          2       0.0000   -250.1666    -38.6013           0.0000   -246.2971    -38.6013
          3       0.0000    -99.2236    -52.7898           0.0000    -99.2236    -48.1162
          (    -250.8913    418.6067      0.1502 ) (    -246.6304    418.9686      0.1523 )
   13     1    1229.4549     20.3831      0.0000        1233.6944     20.3831      0.0000
          2       0.8288   1241.7575      0.0000           0.8288   1245.6270      0.0000
          3       0.0000      0.0000   1239.1281           0.0000      0.0000   1243.8016
          (    1236.7802     24.5214     -0.2872 ) (    1241.0410     24.3379     -0.3403 )
   14     1    1229.4549    -20.3831      0.0000        1233.6944    -20.3831     -0.0000
          2      -0.8288   1241.7575     -0.0000          -0.8288   1245.6270     -0.0000
          3      -0.0000      0.0000   1239.1281          -0.0000      0.0000   1243.8016
          (    1236.7802     24.5214     -0.2872 ) (    1241.0410     24.3379     -0.3403 )
   15     1    1229.4549     20.3831     -0.0000        1233.6944     20.3831     -0.0000
          2       0.8288   1241.7575     -0.0000           0.8288   1245.6270     -0.0000
          3      -0.0000      0.0000   1239.1281          -0.0000      0.0000   1243.8016
          (    1236.7802     24.5214     -0.2872 ) (    1241.0410     24.3379     -0.3403 )
   16     1    1229.4549    -20.3831     -0.0000        1233.6944    -20.3831     -0.0000
          2      -0.8288   1241.7575     -0.0000          -0.8288   1245.6270     -0.0000
          3      -0.0000      0.0000   1239.1281          -0.0000      0.0000   1243.8016
          (    1236.7802     24.5214     -0.2872 ) (    1241.0410     24.3379     -0.3403 )
   17     1   -1183.9771   -166.6880      0.0000       -1179.7376   -166.6880     -0.0000
          2    -119.2732  -1396.8556      0.0000        -119.2732  -1392.9861      0.0000
          3      -0.0000      0.0000  -1409.2377          -0.0000      0.0000  -1404.5641
          (   -1330.0235    356.4983      0.6666 ) (   -1325.7626    356.7194      0.6627 )
   18     1   -1183.9771    166.6880      0.0000       -1179.7376    166.6880      0.0000
          2     119.2732  -1396.8556     -0.0000         119.2732  -1392.9861     -0.0000
          3      -0.0000     -0.0000  -1409.2377          -0.0000     -0.0000  -1404.5641
          (   -1330.0235    356.4983      0.6666 ) (   -1325.7626    356.7194      0.6627 )
   19     1   -1183.9771   -166.6880      0.0000       -1179.7376   -166.6880      0.0000
          2    -119.2732  -1396.8556     -0.0000        -119.2732  -1392.9861     -0.0000
          3       0.0000      0.0000  -1409.2377           0.0000      0.0000  -1404.5641
          (   -1330.0235    356.4983      0.6666 ) (   -1325.7626    356.7194      0.6627 )
   20     1   -1183.9771    166.6880     -0.0000       -1179.7376    166.6880     -0.0000
          2     119.2732  -1396.8556     -0.0000         119.2732  -1392.9861     -0.0000
          3      -0.0000      0.0000  -1409.2377          -0.0000      0.0000  -1404.5641
          (   -1330.0235    356.4983      0.6666 ) (   -1325.7626    356.7194      0.6627 )
```

The susceptibility's mean is -87.3. For a cell of 303.5 Å³ that is -0.478×10⁻⁶ by volume, so the sample's own field adds −(8π/3) × (-0.478) = 4.00 ppm. Atom 1's tensor without that term has the diagonal -977.98, -233.02, -673.69, whose mean is -628.23. With the term, and averaged over like atoms, O1 has -624.23 ppm. Like atoms differ by at most 0.00 ppm before they are averaged.

| Site | σ₁₁ | σ₂₂ | σ₃₃ | Isotropic |
| --- | --- | --- | --- | --- |
| O1 | -1176.5 | -669.2 | -27.0 | -624.2 |
| O2 | -1086.9 | -564.0 | 8.2 | -547.6 |
| O3 | -445.8 | -268.2 | -26.7 | -246.9 |
| K1 | 1227.2 | 1243.6 | 1251.5 | 1240.8 |
| V1 | -1465.0 | -1404.7 | -1108.3 | -1326.0 |

| Site | Atoms | Isotropic shielding (ppm) | Span (ppm) | Skew |
| --- | --- | --- | --- | --- |
| O1 | 4 | -624.1 ± 0.1 | 1149.0 ± 0.5 | +0.12 |
| O2 | 4 | -547.4 ± 0.2 | 1094.9 ± 0.2 | +0.04 |
| O3 | 4 | -246.7 ± 0.2 | 419.1 ± 0.1 | +0.15 |
| K1 | 4 | 1240.9 ± 0.1 | 24.4 ± <0.1 | -0.35 |
| V1 | 4 | -1325.8 ± 0.3 | 357.0 ± 0.3 | +0.66 |

### KSbO3, a competing phase

Within 0.02 Å its space group is Pn-3, and its cell of 60 atoms has these vectors in Å, which fix x, y and z: a₁ = (9.5922, 0.0000, 0.0000); a₂ = (0.0000, 9.5922, 0.0000); a₃ = (0.0000, 0.0000, 9.5922). Each atom's number in VASP's tables for this cell (a supercell has its own), its site and its fractional coordinates are:

```
  1 O1    0.79036 0.50336 0.15673
  2 O1    0.79036 0.49664 0.84327
  3 O1    0.20964 0.50336 0.84327
  4 O1    0.49664 0.84327 0.79036
  5 O1    0.84327 0.20964 0.50336
  6 O1    0.84327 0.79036 0.49664
  7 O1    0.50336 0.15673 0.79036
  8 O1    0.15673 0.79036 0.50336
  9 O1    0.50336 0.84327 0.20964
 10 O1    0.49664 0.15673 0.20964
 11 O1    0.15673 0.20964 0.49664
 12 O1    0.20964 0.49664 0.15673
 13 O1    0.70964 0.99664 0.34327
 14 O1    0.70964 0.00336 0.65673
 15 O2    0.86137 0.50000 0.50000
 16 O1    0.29036 0.99664 0.65673
 17 O1    0.65673 0.29036 0.99664
 18 O1    0.65673 0.70964 0.00336
 19 O1    0.99664 0.34327 0.70964
 20 O1    0.34327 0.70964 0.99664
 21 O1    0.99664 0.65673 0.29036
 22 O1    0.00336 0.34327 0.29036
 23 O1    0.34327 0.29036 0.00336
 24 O1    0.29036 0.00336 0.34327
 25 O2    0.36137 0.00000 0.00000
 26 O2    0.00000 0.36137 0.00000
 27 O2    0.00000 0.00000 0.36137
 28 O2    0.00000 0.63863 0.00000
 29 O2    0.00000 0.00000 0.63863
 30 O2    0.63863 0.00000 0.00000
 31 O2    0.13863 0.50000 0.50000
 32 O2    0.50000 0.13863 0.50000
 33 O2    0.50000 0.50000 0.13863
 34 O2    0.50000 0.86137 0.50000
 35 O2    0.50000 0.50000 0.86137
 36 O1    0.00336 0.65673 0.70964
 37 K1    0.75000 0.75000 0.75000
 38 K1    0.25000 0.25000 0.75000
 39 K1    0.75000 0.25000 0.25000
 40 K1    0.25000 0.75000 0.25000
 41 K2    0.15327 0.15327 0.15327
 42 K2    0.84673 0.84673 0.15327
 43 K2    0.15327 0.84673 0.84673
 44 K2    0.84673 0.15327 0.84673
 45 K2    0.34673 0.34673 0.34673
 46 K2    0.65327 0.65327 0.34673
 47 K2    0.34673 0.65327 0.65327
 48 K2    0.65327 0.34673 0.65327
 49 Sb1   0.34202 0.50000 0.00000
 50 Sb1   0.00000 0.34202 0.50000
 51 Sb1   0.50000 0.00000 0.34202
 52 Sb1   0.00000 0.65798 0.50000
 53 Sb1   0.50000 0.00000 0.65798
 54 Sb1   0.65798 0.50000 0.00000
 55 Sb1   0.15798 0.00000 0.50000
 56 Sb1   0.50000 0.15798 0.00000
 57 Sb1   0.00000 0.50000 0.15798
 58 Sb1   0.50000 0.84202 0.00000
 59 Sb1   0.00000 0.50000 0.84202
 60 Sb1   0.84202 0.00000 0.50000
```

| Site | Atoms in the cell | Neighbours (within 1.2 times either atom's nearest, as they are or scaled by covalent radii, with no atom but hydrogen between; a cation among anions lists only those) |
| --- | --- | --- |
| O1 | 24 | 2 Sb at 1.97–2.01 Å; 2 K at 2.62–2.67 Å |
| O2 | 12 | 2 Sb at 2.02 Å; 2 K at 2.88 Å |
| K1 | 4 | 6 O at 2.62 Å |
| K2 | 8 | 6 O at 2.67–2.88 Å |
| Sb1 | 12 | 6 O at 1.97–2.02 Å |

The main mesh makes the crystal repeat after at least 19.2 Å, with 8 k-points. On it r²SCAN-L's least direct gap is 3.20 eV. VASP's susceptibility, in 10⁻⁶ cm³ per mole of cells, and its tensors, in ppm, are:

```
Approximate magnetic susceptibility, vGv (10^-6 cm^3/mole)
     1       -524.971646         -0.000000          0.000000
     2          0.000000       -524.971646          0.000000
     3          0.000000         -0.000000       -524.971646

CSA tensor (J. Mason, Solid State Nucl. Magn. Reson. 2, 285 (1993))
  for chemical shielding  (including the isotropic core contribution)
  BDIR labels direction of applied magnetic field (i.e. B0)
  For BDIR==1, B0 along x-axis, etc.
  Induced field listed along cartesian directions for each BDIR
 ------------------------------------------------------------------------------------------
                 EXCLUDING G=0 CONTRIBUTION              INCLUDING G=0 CONTRIBUTION
 ------------------------------------------------------------------------------------------
  ion  BDIR            X           Y           Z                X           Y           Z
          (   iso_shield        span        skew ) (   iso_shield        span        skew )
 ------------------------------------------------------------------------------------------
    1     1     113.2052     -2.4863     30.7188         122.5517     -2.4863     30.7188
          2      -2.6948     26.3944      2.9189          -2.6948     35.7409      2.9189
          3      22.4325      2.1789     64.6766          22.4325      2.1789     74.0231
          (      68.0920     98.9919      0.4460 ) (      77.4385     98.9919      0.4460 )
    2     1     113.2052      2.4863    -30.7188         122.5517      2.4863    -30.7188
          2       2.6948     26.3944      2.9189           2.6948     35.7409      2.9189
          3     -22.4325      2.1789     64.6766         -22.4325      2.1789     74.0231
          (      68.0920     98.9919      0.4460 ) (      77.4385     98.9919      0.4460 )
    3     1     113.2052      2.4863     30.7188         122.5517      2.4863     30.7188
          2       2.6948     26.3944     -2.9189           2.6948     35.7409     -2.9189
          3      22.4325     -2.1789     64.6766          22.4325     -2.1789     74.0231
          (      68.0920     98.9919      0.4460 ) (      77.4385     98.9919      0.4460 )
    4     1      26.3944      2.9189      2.6948          35.7409      2.9189      2.6948
          2       2.1789     64.6766    -22.4325           2.1789     74.0231    -22.4325
          3       2.4863    -30.7188    113.2052           2.4863    -30.7188    122.5517
          (      68.0920     98.9919      0.4460 ) (      77.4385     98.9919      0.4460 )
    5     1      64.6766     22.4325     -2.1789          74.0231     22.4325     -2.1789
          2      30.7188    113.2052      2.4863          30.7188    122.5517      2.4863
          3      -2.9189      2.6948     26.3944          -2.9189      2.6948     35.7409
          (      68.0920     98.9919      0.4460 ) (      77.4385     98.9919      0.4460 )
    6     1      64.6766    -22.4325      2.1789          74.0231    -22.4325      2.1789
          2     -30.7188    113.2052      2.4863         -30.7188    122.5517      2.4863
          3       2.9189      2.6948     26.3944           2.9189      2.6948     35.7409
          (      68.0920     98.9919      0.4460 ) (      77.4385     98.9919      0.4460 )
    7     1      26.3944      2.9189     -2.6948          35.7409      2.9189     -2.6948
          2       2.1789     64.6766     22.4325           2.1789     74.0231     22.4325
          3      -2.4863     30.7188    113.2052          -2.4863     30.7188    122.5517
          (      68.0920     98.9919      0.4460 ) (      77.4385     98.9919      0.4460 )
    8     1      64.6766     22.4325      2.1789          74.0231     22.4325      2.1789
          2      30.7188    113.2052     -2.4863          30.7188    122.5517     -2.4863
          3       2.9189     -2.6948     26.3944           2.9189     -2.6948     35.7409
          (      68.0920     98.9919      0.4460 ) (      77.4385     98.9919      0.4460 )
    9     1      26.3944     -2.9189      2.6948          35.7409     -2.9189      2.6948
          2      -2.1789     64.6766     22.4325          -2.1789     74.0231     22.4325
          3       2.4863     30.7188    113.2052           2.4863     30.7188    122.5517
          (      68.0920     98.9919      0.4460 ) (      77.4385     98.9919      0.4460 )
   10     1      26.3944     -2.9189     -2.6948          35.7409     -2.9189     -2.6948
          2      -2.1789     64.6766    -22.4325          -2.1789     74.0231    -22.4325
          3      -2.4863    -30.7188    113.2052          -2.4863    -30.7188    122.5517
          (      68.0920     98.9919      0.4460 ) (      77.4385     98.9919      0.4460 )
   11     1      64.6766    -22.4325     -2.1789          74.0231    -22.4325     -2.1789
          2     -30.7188    113.2052     -2.4863         -30.7188    122.5517     -2.4863
          3      -2.9189     -2.6948     26.3944          -2.9189     -2.6948     35.7409
          (      68.0920     98.9919      0.4460 ) (      77.4385     98.9919      0.4460 )
   12     1     113.2052     -2.4863    -30.7188         122.5517     -2.4863    -30.7188
          2      -2.6948     26.3944     -2.9189          -2.6948     35.7409     -2.9189
          3     -22.4325     -2.1789     64.6766         -22.4325     -2.1789     74.0231
          (      68.0920     98.9919      0.4460 ) (      77.4385     98.9919      0.4460 )
   13     1     113.2052     -2.4863     30.7188         122.5517     -2.4863     30.7188
          2      -2.6948     26.3944      2.9189          -2.6948     35.7409      2.9189
          3      22.4325      2.1789     64.6766          22.4325      2.1789     74.0231
          (      68.0920     98.9919      0.4460 ) (      77.4385     98.9919      0.4460 )
   14     1     113.2052      2.4863    -30.7188         122.5517      2.4863    -30.7188
          2       2.6948     26.3944      2.9189           2.6948     35.7409      2.9189
          3     -22.4325      2.1789     64.6766         -22.4325      2.1789     74.0231
          (      68.0920     98.9919      0.4460 ) (      77.4385     98.9919      0.4460 )
   15     1      21.1635     -0.0000     -0.0000          30.5100     -0.0000     -0.0000
          2      -0.0000     67.3335     -7.6744          -0.0000     76.6800     -7.6744
          3      -0.0000    -13.3507    -86.0978          -0.0000    -13.3507    -76.7513
          (       0.7997    154.8652     -0.3945 ) (      10.1462    154.8652     -0.3945 )
   16     1     113.2052      2.4863     30.7188         122.5517      2.4863     30.7188
          2       2.6948     26.3944     -2.9189           2.6948     35.7409     -2.9189
          3      22.4325     -2.1789     64.6766          22.4325     -2.1789     74.0231
          (      68.0920     98.9919      0.4460 ) (      77.4385     98.9919      0.4460 )
   17     1      64.6766     22.4325     -2.1789          74.0231     22.4325     -2.1789
          2      30.7188    113.2052      2.4863          30.7188    122.5517      2.4863
          3      -2.9189      2.6948     26.3944          -2.9189      2.6948     35.7409
          (      68.0920     98.9919      0.4460 ) (      77.4385     98.9919      0.4460 )
   18     1      64.6766    -22.4325      2.1789          74.0231    -22.4325      2.1789
          2     -30.7188    113.2052      2.4863         -30.7188    122.5517      2.4863
          3       2.9189      2.6948     26.3944           2.9189      2.6948     35.7409
          (      68.0920     98.9919      0.4460 ) (      77.4385     98.9919      0.4460 )
   19     1      26.3944      2.9189     -2.6948          35.7409      2.9189     -2.6948
          2       2.1789     64.6766     22.4325           2.1789     74.0231     22.4325
          3      -2.4863     30.7188    113.2052          -2.4863     30.7188    122.5517
          (      68.0920     98.9919      0.4460 ) (      77.4385     98.9919      0.4460 )
   20     1      64.6766     22.4325      2.1789          74.0231     22.4325      2.1789
          2      30.7188    113.2052     -2.4863          30.7188    122.5517     -2.4863
          3       2.9189     -2.6948     26.3944           2.9189     -2.6948     35.7409
          (      68.0920     98.9919      0.4460 ) (      77.4385     98.9919      0.4460 )
   21     1      26.3944     -2.9189      2.6948          35.7409     -2.9189      2.6948
          2      -2.1789     64.6766     22.4325          -2.1789     74.0231     22.4325
          3       2.4863     30.7188    113.2052           2.4863     30.7188    122.5517
          (      68.0920     98.9919      0.4460 ) (      77.4385     98.9919      0.4460 )
   22     1      26.3944     -2.9189     -2.6948          35.7409     -2.9189     -2.6948
          2      -2.1789     64.6766    -22.4325          -2.1789     74.0231    -22.4325
          3      -2.4863    -30.7188    113.2052          -2.4863    -30.7188    122.5517
          (      68.0920     98.9919      0.4460 ) (      77.4385     98.9919      0.4460 )
   23     1      64.6766    -22.4325     -2.1789          74.0231    -22.4325     -2.1789
          2     -30.7188    113.2052     -2.4863         -30.7188    122.5517     -2.4863
          3      -2.9189     -2.6948     26.3944          -2.9189     -2.6948     35.7409
          (      68.0920     98.9919      0.4460 ) (      77.4385     98.9919      0.4460 )
   24     1     113.2052     -2.4863    -30.7188         122.5517     -2.4863    -30.7188
          2      -2.6948     26.3944     -2.9189          -2.6948     35.7409     -2.9189
          3     -22.4325     -2.1789     64.6766         -22.4325     -2.1789     74.0231
          (      68.0920     98.9919      0.4460 ) (      77.4385     98.9919      0.4460 )
   25     1      21.1635      0.0000     -0.0000          30.5100      0.0000     -0.0000
          2      -0.0000     67.3335      7.6744          -0.0000     76.6800      7.6744
          3       0.0000     13.3507    -86.0978           0.0000     13.3507    -76.7513
          (       0.7997    154.8652     -0.3945 ) (      10.1462    154.8652     -0.3945 )
   26     1     -86.0978     -0.0000     13.3507         -76.7513     -0.0000     13.3507
          2       0.0000     21.1635     -0.0000           0.0000     30.5100     -0.0000
          3       7.6744      0.0000     67.3335           7.6744      0.0000     76.6800
          (       0.7997    154.8652     -0.3945 ) (      10.1462    154.8652     -0.3945 )
   27     1      67.3335      7.6744      0.0000          76.6800      7.6744      0.0000
          2      13.3507    -86.0978     -0.0000          13.3507    -76.7513     -0.0000
          3       0.0000      0.0000     21.1635           0.0000      0.0000     30.5100
          (       0.7997    154.8652     -0.3945 ) (      10.1462    154.8652     -0.3945 )
   28     1     -86.0978      0.0000    -13.3507         -76.7513      0.0000    -13.3507
          2       0.0000     21.1635      0.0000           0.0000     30.5100      0.0000
          3      -7.6744      0.0000     67.3335          -7.6744      0.0000     76.6800
          (       0.7997    154.8652     -0.3945 ) (      10.1462    154.8652     -0.3945 )
   29     1      67.3335     -7.6744     -0.0000          76.6800     -7.6744     -0.0000
          2     -13.3507    -86.0978     -0.0000         -13.3507    -76.7513     -0.0000
          3       0.0000     -0.0000     21.1635           0.0000     -0.0000     30.5100
          (       0.7997    154.8652     -0.3945 ) (      10.1462    154.8652     -0.3945 )
   30     1      21.1635     -0.0000      0.0000          30.5100     -0.0000      0.0000
          2      -0.0000     67.3335     -7.6744          -0.0000     76.6800     -7.6744
          3       0.0000    -13.3507    -86.0978          -0.0000    -13.3507    -76.7513
          (       0.7997    154.8652     -0.3945 ) (      10.1462    154.8652     -0.3945 )
   31     1      21.1635      0.0000      0.0000          30.5100      0.0000      0.0000
          2       0.0000     67.3335      7.6744           0.0000     76.6800      7.6744
          3       0.0000     13.3507    -86.0978           0.0000     13.3507    -76.7513
          (       0.7997    154.8652     -0.3945 ) (      10.1462    154.8652     -0.3945 )
   32     1     -86.0978     -0.0000     13.3507         -76.7513     -0.0000     13.3507
          2      -0.0000     21.1635      0.0000          -0.0000     30.5100      0.0000
          3       7.6744      0.0000     67.3335           7.6744      0.0000     76.6800
          (       0.7997    154.8652     -0.3945 ) (      10.1462    154.8652     -0.3945 )
   33     1      67.3335      7.6744      0.0000          76.6800      7.6744      0.0000
          2      13.3507    -86.0978     -0.0000          13.3507    -76.7513     -0.0000
          3       0.0000      0.0000     21.1635           0.0000      0.0000     30.5100
          (       0.7997    154.8652     -0.3945 ) (      10.1462    154.8652     -0.3945 )
   34     1     -86.0978      0.0000    -13.3507         -76.7513      0.0000    -13.3507
          2       0.0000     21.1635      0.0000           0.0000     30.5100      0.0000
          3      -7.6744      0.0000     67.3335          -7.6744      0.0000     76.6800
          (       0.7997    154.8652     -0.3945 ) (      10.1462    154.8652     -0.3945 )
   35     1      67.3335     -7.6744      0.0000          76.6800     -7.6744      0.0000
          2     -13.3507    -86.0978      0.0000         -13.3507    -76.7513      0.0000
          3       0.0000     -0.0000     21.1635           0.0000     -0.0000     30.5100
          (       0.7997    154.8652     -0.3945 ) (      10.1462    154.8652     -0.3945 )
   36     1      26.3944      2.9189      2.6948          35.7409      2.9189      2.6948
          2       2.1789     64.6766    -22.4325           2.1789     74.0231    -22.4325
          3       2.4863    -30.7188    113.2052           2.4863    -30.7188    122.5517
          (      68.0920     98.9919      0.4460 ) (      77.4385     98.9919      0.4460 )
   37     1    1124.1469    -22.9156    -22.2596        1133.4934    -22.9156    -22.2596
          2     -22.2596   1124.1469    -22.9156         -22.2596   1133.4934    -22.9156
          3     -22.9156    -22.2596   1124.1469         -22.9156    -22.2596   1133.4934
          (    1124.1469     67.7628     -1.0000 ) (    1133.4934     67.7628     -1.0000 )
   38     1    1124.1469    -22.9156     22.2596        1133.4934    -22.9156     22.2596
          2     -22.2596   1124.1469     22.9156         -22.2596   1133.4934     22.9156
          3      22.9156     22.2596   1124.1469          22.9156     22.2596   1133.4934
          (    1124.1469     67.7628     -1.0000 ) (    1133.4934     67.7628     -1.0000 )
   39     1    1124.1469     22.9156     22.2596        1133.4934     22.9156     22.2596
          2      22.2596   1124.1469    -22.9156          22.2596   1133.4934    -22.9156
          3      22.9156    -22.2596   1124.1469          22.9156    -22.2596   1133.4934
          (    1124.1469     67.7628     -1.0000 ) (    1133.4934     67.7628     -1.0000 )
   40     1    1124.1469     22.9156    -22.2596        1133.4934     22.9156    -22.2596
          2      22.2596   1124.1469     22.9156          22.2596   1133.4934     22.9156
          3     -22.9156     22.2596   1124.1469         -22.9156     22.2596   1133.4934
          (    1124.1469     67.7628     -1.0000 ) (    1133.4934     67.7628     -1.0000 )
   41     1    1186.0478    -10.8500    -13.3710        1195.3943    -10.8500    -13.3710
          2     -13.3710   1186.0478    -10.8500         -13.3710   1195.3943    -10.8500
          3     -10.8500    -13.3710   1186.0478         -10.8500    -13.3710   1195.3943
          (    1186.0478     36.3315     -1.0000 ) (    1195.3943     36.3315     -1.0000 )
   42     1    1186.0478    -10.8500     13.3710        1195.3943    -10.8500     13.3710
          2     -13.3710   1186.0478     10.8500         -13.3710   1195.3943     10.8500
          3      10.8500     13.3710   1186.0478          10.8500     13.3710   1195.3943
          (    1186.0478     36.3315     -1.0000 ) (    1195.3943     36.3315     -1.0000 )
   43     1    1186.0478     10.8500     13.3710        1195.3943     10.8500     13.3710
          2      13.3710   1186.0478    -10.8500          13.3710   1195.3943    -10.8500
          3      10.8500    -13.3710   1186.0478          10.8500    -13.3710   1195.3943
          (    1186.0478     36.3315     -1.0000 ) (    1195.3943     36.3315     -1.0000 )
   44     1    1186.0478     10.8500    -13.3710        1195.3943     10.8500    -13.3710
          2      13.3710   1186.0478     10.8500          13.3710   1195.3943     10.8500
          3     -10.8500     13.3710   1186.0478         -10.8500     13.3710   1195.3943
          (    1186.0478     36.3315     -1.0000 ) (    1195.3943     36.3315     -1.0000 )
   45     1    1186.0478    -10.8500    -13.3710        1195.3943    -10.8500    -13.3710
          2     -13.3710   1186.0478    -10.8500         -13.3710   1195.3943    -10.8500
          3     -10.8500    -13.3710   1186.0478         -10.8500    -13.3710   1195.3943
          (    1186.0478     36.3315     -1.0000 ) (    1195.3943     36.3315     -1.0000 )
   46     1    1186.0478    -10.8500     13.3710        1195.3943    -10.8500     13.3710
          2     -13.3710   1186.0478     10.8500         -13.3710   1195.3943     10.8500
          3      10.8500     13.3710   1186.0478          10.8500     13.3710   1195.3943
          (    1186.0478     36.3315     -1.0000 ) (    1195.3943     36.3315     -1.0000 )
   47     1    1186.0478     10.8500     13.3710        1195.3943     10.8500     13.3710
          2      13.3710   1186.0478    -10.8500          13.3710   1195.3943    -10.8500
          3      10.8500    -13.3710   1186.0478          10.8500    -13.3710   1195.3943
          (    1186.0478     36.3315     -1.0000 ) (    1195.3943     36.3315     -1.0000 )
   48     1    1186.0478     10.8500    -13.3710        1195.3943     10.8500    -13.3710
          2      13.3710   1186.0478     10.8500          13.3710   1195.3943     10.8500
          3     -10.8500     13.3710   1186.0478         -10.8500     13.3710   1195.3943
          (    1186.0478     36.3315     -1.0000 ) (    1195.3943     36.3315     -1.0000 )
   49     1    2799.4533     -0.0000      0.0000        2808.7998     -0.0000      0.0000
          2      -0.0000   2801.7142      4.2419          -0.0000   2811.0607      4.2419
          3      -0.0000      3.5604   2870.8258          -0.0000      3.5604   2880.1723
          (    2823.9978     71.5921      0.9430 ) (    2833.3443     71.5921      0.9430 )
   50     1    2870.8258      0.0000      3.5604        2880.1723     -0.0000      3.5604
          2       0.0000   2799.4533     -0.0000           0.0000   2808.7998     -0.0000
          3       4.2419     -0.0000   2801.7142           4.2419     -0.0000   2811.0607
          (    2823.9978     71.5921      0.9430 ) (    2833.3443     71.5921      0.9430 )
   51     1    2801.7142      4.2419     -0.0000        2811.0607      4.2419     -0.0000
          2       3.5604   2870.8258      0.0000           3.5604   2880.1723      0.0000
          3       0.0000      0.0000   2799.4533           0.0000      0.0000   2808.7998
          (    2823.9978     71.5921      0.9430 ) (    2833.3443     71.5921      0.9430 )
   52     1    2870.8258      0.0000     -3.5604        2880.1723      0.0000     -3.5604
          2       0.0000   2799.4533      0.0000          -0.0000   2808.7998      0.0000
          3      -4.2419     -0.0000   2801.7142          -4.2419     -0.0000   2811.0607
          (    2823.9978     71.5921      0.9430 ) (    2833.3443     71.5921      0.9430 )
   53     1    2801.7142     -4.2419      0.0000        2811.0607     -4.2419      0.0000
          2      -3.5604   2870.8258     -0.0000          -3.5604   2880.1723     -0.0000
          3       0.0000     -0.0000   2799.4533           0.0000     -0.0000   2808.7998
          (    2823.9978     71.5921      0.9430 ) (    2833.3443     71.5921      0.9430 )
   54     1    2799.4533      0.0000      0.0000        2808.7998      0.0000      0.0000
          2       0.0000   2801.7142     -4.2419           0.0000   2811.0607     -4.2419
          3       0.0000     -3.5604   2870.8258           0.0000     -3.5604   2880.1723
          (    2823.9978     71.5921      0.9430 ) (    2833.3443     71.5921      0.9430 )
   55     1    2799.4533      0.0000     -0.0000        2808.7998      0.0000     -0.0000
          2      -0.0000   2801.7142      4.2419          -0.0000   2811.0607      4.2419
          3      -0.0000      3.5604   2870.8258          -0.0000      3.5604   2880.1723
          (    2823.9978     71.5921      0.9430 ) (    2833.3443     71.5921      0.9430 )
   56     1    2870.8258     -0.0000      3.5604        2880.1723     -0.0000      3.5604
          2       0.0000   2799.4533      0.0000           0.0000   2808.7998      0.0000
          3       4.2419      0.0000   2801.7142           4.2419      0.0000   2811.0607
          (    2823.9978     71.5921      0.9430 ) (    2833.3443     71.5921      0.9430 )
   57     1    2801.7142      4.2419     -0.0000        2811.0607      4.2419     -0.0000
          2       3.5604   2870.8258      0.0000           3.5604   2880.1723      0.0000
          3       0.0000      0.0000   2799.4533           0.0000      0.0000   2808.7998
          (    2823.9978     71.5921      0.9430 ) (    2833.3443     71.5921      0.9430 )
   58     1    2870.8258      0.0000     -3.5604        2880.1723      0.0000     -3.5604
          2      -0.0000   2799.4533      0.0000          -0.0000   2808.7998      0.0000
          3      -4.2419      0.0000   2801.7142          -4.2419      0.0000   2811.0607
          (    2823.9978     71.5921      0.9430 ) (    2833.3443     71.5921      0.9430 )
   59     1    2801.7142     -4.2419      0.0000        2811.0607     -4.2419      0.0000
          2      -3.5604   2870.8258      0.0000          -3.5604   2880.1723      0.0000
          3       0.0000     -0.0000   2799.4533           0.0000     -0.0000   2808.7998
          (    2823.9978     71.5921      0.9430 ) (    2833.3443     71.5921      0.9430 )
   60     1    2799.4533     -0.0000      0.0000        2808.7998     -0.0000      0.0000
          2       0.0000   2801.7142     -4.2419           0.0000   2811.0607     -4.2419
          3      -0.0000     -3.5604   2870.8258          -0.0000     -3.5604   2880.1723
          (    2823.9978     71.5921      0.9430 ) (    2833.3443     71.5921      0.9430 )
```

The susceptibility's mean is -525.0. For a cell of 882.6 Å³ that is -0.988×10⁻⁶ by volume, so the sample's own field adds −(8π/3) × (-0.988) = 8.27 ppm. Atom 1's tensor without that term has the diagonal 113.21, 26.39, 64.68, whose mean is 68.09. With the term, and averaged over like atoms, O1 has 76.37 ppm. Like atoms differ by at most 0.00 ppm before they are averaged.

| Site | σ₁₁ | σ₂₂ | σ₃₃ | Isotropic |
| --- | --- | --- | --- | --- |
| O1 | 34.2 | 61.7 | 133.2 | 76.4 |
| O2 | -78.5 | 29.4 | 76.3 | 9.1 |
| K1 | 1087.2 | 1155.0 | 1155.0 | 1132.4 |
| K2 | 1170.1 | 1206.4 | 1206.4 | 1194.3 |
| Sb1 | 2807.7 | 2809.8 | 2879.3 | 2832.3 |

The coarser mesh makes the crystal repeat after at least 9.6 Å, with 1 k-points. On it r²SCAN-L's least direct gap is 4.39 eV. VASP's susceptibility, in 10⁻⁶ cm³ per mole of cells, and its tensors, in ppm, are:

```
Approximate magnetic susceptibility, vGv (10^-6 cm^3/mole)
     1       -457.797925          0.000000          0.000000
     2         -0.000000       -457.797925          0.000000
     3         -0.000000          0.000000       -457.797925

CSA tensor (J. Mason, Solid State Nucl. Magn. Reson. 2, 285 (1993))
  for chemical shielding  (including the isotropic core contribution)
  BDIR labels direction of applied magnetic field (i.e. B0)
  For BDIR==1, B0 along x-axis, etc.
  Induced field listed along cartesian directions for each BDIR
 ------------------------------------------------------------------------------------------
                 EXCLUDING G=0 CONTRIBUTION              INCLUDING G=0 CONTRIBUTION
 ------------------------------------------------------------------------------------------
  ion  BDIR            X           Y           Z                X           Y           Z
          (   iso_shield        span        skew ) (   iso_shield        span        skew )
 ------------------------------------------------------------------------------------------
    1     1     221.1901      0.7190    -19.7888         228.9686      0.7190    -19.7888
          2       1.5644     59.3082      3.7686           1.5644     67.0867      3.7686
          3     -64.7680      4.6444    131.7404         -64.7680      4.6444    139.5189
          (     137.4129    179.0399      0.3713 ) (     145.1914    179.0399      0.3713 )
    2     1     221.1901     -0.7190     19.7888         228.9686     -0.7190     19.7888
          2      -1.5644     59.3082      3.7686          -1.5644     67.0867      3.7686
          3      64.7680      4.6444    131.7404          64.7680      4.6444    139.5189
          (     137.4129    179.0399      0.3713 ) (     145.1914    179.0399      0.3713 )
    3     1     221.1901     -0.7190    -19.7888         228.9686     -0.7190    -19.7888
          2      -1.5644     59.3082     -3.7686          -1.5644     67.0867     -3.7686
          3     -64.7680     -4.6444    131.7404         -64.7680     -4.6444    139.5189
          (     137.4129    179.0399      0.3713 ) (     145.1914    179.0399      0.3713 )
    4     1      59.3082      3.7686     -1.5644          67.0867      3.7686     -1.5644
          2       4.6444    131.7404     64.7680           4.6444    139.5189     64.7680
          3      -0.7190     19.7888    221.1901          -0.7190     19.7888    228.9686
          (     137.4129    179.0399      0.3713 ) (     145.1914    179.0399      0.3713 )
    5     1     131.7404    -64.7680     -4.6444         139.5189    -64.7680     -4.6444
          2     -19.7888    221.1901     -0.7190         -19.7888    228.9686     -0.7190
          3      -3.7686     -1.5644     59.3082          -3.7686     -1.5644     67.0867
          (     137.4129    179.0399      0.3713 ) (     145.1914    179.0399      0.3713 )
    6     1     131.7404     64.7680      4.6444         139.5189     64.7680      4.6444
          2      19.7888    221.1901     -0.7190          19.7888    228.9686     -0.7190
          3       3.7686     -1.5644     59.3082           3.7686     -1.5644     67.0867
          (     137.4129    179.0399      0.3713 ) (     145.1914    179.0399      0.3713 )
    7     1      59.3082      3.7686      1.5644          67.0867      3.7686      1.5644
          2       4.6444    131.7404    -64.7680           4.6444    139.5189    -64.7680
          3       0.7190    -19.7888    221.1901           0.7190    -19.7888    228.9686
          (     137.4129    179.0399      0.3713 ) (     145.1914    179.0399      0.3713 )
    8     1     131.7404    -64.7680      4.6444         139.5189    -64.7680      4.6444
          2     -19.7888    221.1901      0.7190         -19.7888    228.9686      0.7190
          3       3.7686      1.5644     59.3082           3.7686      1.5644     67.0867
          (     137.4129    179.0399      0.3713 ) (     145.1914    179.0399      0.3713 )
    9     1      59.3082     -3.7686     -1.5644          67.0867     -3.7686     -1.5644
          2      -4.6444    131.7404    -64.7680          -4.6444    139.5189    -64.7680
          3      -0.7190    -19.7888    221.1901          -0.7190    -19.7888    228.9686
          (     137.4129    179.0399      0.3713 ) (     145.1914    179.0399      0.3713 )
   10     1      59.3082     -3.7686      1.5644          67.0867     -3.7686      1.5644
          2      -4.6444    131.7404     64.7680          -4.6444    139.5189     64.7680
          3       0.7190     19.7888    221.1901           0.7190     19.7888    228.9686
          (     137.4129    179.0399      0.3713 ) (     145.1914    179.0399      0.3713 )
   11     1     131.7404     64.7680     -4.6444         139.5189     64.7680     -4.6444
          2      19.7888    221.1901      0.7190          19.7888    228.9686      0.7190
          3      -3.7686      1.5644     59.3082          -3.7686      1.5644     67.0867
          (     137.4129    179.0399      0.3713 ) (     145.1914    179.0399      0.3713 )
   12     1     221.1901      0.7190     19.7888         228.9686      0.7190     19.7888
          2       1.5644     59.3082     -3.7686           1.5644     67.0867     -3.7686
          3      64.7680     -4.6444    131.7404          64.7680     -4.6444    139.5189
          (     137.4129    179.0399      0.3713 ) (     145.1914    179.0399      0.3713 )
   13     1     221.1901      0.7190    -19.7888         228.9686      0.7190    -19.7888
          2       1.5644     59.3082      3.7686           1.5644     67.0867      3.7686
          3     -64.7680      4.6444    131.7404         -64.7680      4.6444    139.5189
          (     137.4129    179.0399      0.3713 ) (     145.1914    179.0399      0.3713 )
   14     1     221.1901     -0.7190     19.7888         228.9686     -0.7190     19.7888
          2      -1.5644     59.3082      3.7686          -1.5644     67.0867      3.7686
          3      64.7680      4.6444    131.7404          64.7680      4.6444    139.5189
          (     137.4129    179.0399      0.3713 ) (     145.1914    179.0399      0.3713 )
   15     1      91.5024      0.0000      0.0000          99.2810      0.0000     -0.0000
          2      -0.0000    136.4591     -9.4859          -0.0000    144.2377     -9.4859
          3       0.0000    -14.6777    -82.9536           0.0000    -14.6777    -75.1750
          (      48.3360    220.7393     -0.5867 ) (      56.1146    220.7393     -0.5867 )
   16     1     221.1901     -0.7190    -19.7888         228.9686     -0.7190    -19.7888
          2      -1.5644     59.3082     -3.7686          -1.5644     67.0867     -3.7686
          3     -64.7680     -4.6444    131.7404         -64.7680     -4.6444    139.5189
          (     137.4129    179.0399      0.3713 ) (     145.1914    179.0399      0.3713 )
   17     1     131.7404    -64.7680     -4.6444         139.5189    -64.7680     -4.6444
          2     -19.7888    221.1901     -0.7190         -19.7888    228.9686     -0.7190
          3      -3.7686     -1.5644     59.3082          -3.7686     -1.5644     67.0867
          (     137.4129    179.0399      0.3713 ) (     145.1914    179.0399      0.3713 )
   18     1     131.7404     64.7680      4.6444         139.5189     64.7680      4.6444
          2      19.7888    221.1901     -0.7190          19.7888    228.9686     -0.7190
          3       3.7686     -1.5644     59.3082           3.7686     -1.5644     67.0867
          (     137.4129    179.0399      0.3713 ) (     145.1914    179.0399      0.3713 )
   19     1      59.3082      3.7686      1.5644          67.0867      3.7686      1.5644
          2       4.6444    131.7404    -64.7680           4.6444    139.5189    -64.7680
          3       0.7190    -19.7888    221.1901           0.7190    -19.7888    228.9686
          (     137.4129    179.0399      0.3713 ) (     145.1914    179.0399      0.3713 )
   20     1     131.7404    -64.7680      4.6444         139.5189    -64.7680      4.6444
          2     -19.7888    221.1901      0.7190         -19.7888    228.9686      0.7190
          3       3.7686      1.5644     59.3082           3.7686      1.5644     67.0867
          (     137.4129    179.0399      0.3713 ) (     145.1914    179.0399      0.3713 )
   21     1      59.3082     -3.7686     -1.5644          67.0867     -3.7686     -1.5644
          2      -4.6444    131.7404    -64.7680          -4.6444    139.5189    -64.7680
          3      -0.7190    -19.7888    221.1901          -0.7190    -19.7888    228.9686
          (     137.4129    179.0399      0.3713 ) (     145.1914    179.0399      0.3713 )
   22     1      59.3082     -3.7686      1.5644          67.0867     -3.7686      1.5644
          2      -4.6444    131.7404     64.7680          -4.6444    139.5189     64.7680
          3       0.7190     19.7888    221.1901           0.7190     19.7888    228.9686
          (     137.4129    179.0399      0.3713 ) (     145.1914    179.0399      0.3713 )
   23     1     131.7404     64.7680     -4.6444         139.5189     64.7680     -4.6444
          2      19.7888    221.1901      0.7190          19.7888    228.9686      0.7190
          3      -3.7686      1.5644     59.3082          -3.7686      1.5644     67.0867
          (     137.4129    179.0399      0.3713 ) (     145.1914    179.0399      0.3713 )
   24     1     221.1901      0.7190     19.7888         228.9686      0.7190     19.7888
          2       1.5644     59.3082     -3.7686           1.5644     67.0867     -3.7686
          3      64.7680     -4.6444    131.7404          64.7680     -4.6444    139.5189
          (     137.4129    179.0399      0.3713 ) (     145.1914    179.0399      0.3713 )
   25     1      91.5024      0.0000      0.0000          99.2810      0.0000      0.0000
          2       0.0000    136.4591      9.4859          -0.0000    144.2377      9.4859
          3       0.0000     14.6777    -82.9536           0.0000     14.6777    -75.1750
          (      48.3360    220.7393     -0.5867 ) (      56.1146    220.7393     -0.5867 )
   26     1     -82.9536     -0.0000     14.6777         -75.1750     -0.0000     14.6777
          2       0.0000     91.5024      0.0000          -0.0000     99.2810      0.0000
          3       9.4859      0.0000    136.4591           9.4859      0.0000    144.2377
          (      48.3360    220.7393     -0.5867 ) (      56.1146    220.7393     -0.5867 )
   27     1     136.4591      9.4859     -0.0000         144.2377      9.4859     -0.0000
          2      14.6777    -82.9536      0.0000          14.6777    -75.1750      0.0000
          3       0.0000      0.0000     91.5024           0.0000      0.0000     99.2810
          (      48.3360    220.7393     -0.5867 ) (      56.1146    220.7393     -0.5867 )
   28     1     -82.9536      0.0000    -14.6777         -75.1750      0.0000    -14.6777
          2      -0.0000     91.5024     -0.0000          -0.0000     99.2810     -0.0000
          3      -9.4859     -0.0000    136.4591          -9.4859     -0.0000    144.2377
          (      48.3360    220.7393     -0.5867 ) (      56.1146    220.7393     -0.5867 )
   29     1     136.4591     -9.4859     -0.0000         144.2377     -9.4859     -0.0000
          2     -14.6777    -82.9536      0.0000         -14.6777    -75.1750      0.0000
          3      -0.0000      0.0000     91.5024          -0.0000      0.0000     99.2810
          (      48.3360    220.7393     -0.5867 ) (      56.1146    220.7393     -0.5867 )
   30     1      91.5024      0.0000      0.0000          99.2810      0.0000     -0.0000
          2      -0.0000    136.4591     -9.4859          -0.0000    144.2377     -9.4859
          3      -0.0000    -14.6777    -82.9536          -0.0000    -14.6777    -75.1750
          (      48.3360    220.7393     -0.5867 ) (      56.1146    220.7393     -0.5867 )
   31     1      91.5024      0.0000      0.0000          99.2810      0.0000     -0.0000
          2       0.0000    136.4591      9.4859          -0.0000    144.2377      9.4859
          3       0.0000     14.6777    -82.9536           0.0000     14.6777    -75.1750
          (      48.3360    220.7393     -0.5867 ) (      56.1146    220.7393     -0.5867 )
   32     1     -82.9536     -0.0000     14.6777         -75.1750     -0.0000     14.6777
          2       0.0000     91.5024      0.0000          -0.0000     99.2810      0.0000
          3       9.4859     -0.0000    136.4591           9.4859     -0.0000    144.2377
          (      48.3360    220.7393     -0.5867 ) (      56.1146    220.7393     -0.5867 )
   33     1     136.4591      9.4859      0.0000         144.2377      9.4859      0.0000
          2      14.6777    -82.9536      0.0000          14.6777    -75.1750      0.0000
          3       0.0000      0.0000     91.5024           0.0000      0.0000     99.2810
          (      48.3360    220.7393     -0.5867 ) (      56.1146    220.7393     -0.5867 )
   34     1     -82.9536      0.0000    -14.6777         -75.1750      0.0000    -14.6777
          2       0.0000     91.5024     -0.0000          -0.0000     99.2810     -0.0000
          3      -9.4859     -0.0000    136.4591          -9.4859     -0.0000    144.2377
          (      48.3360    220.7393     -0.5867 ) (      56.1146    220.7393     -0.5867 )
   35     1     136.4591     -9.4859     -0.0000         144.2377     -9.4859     -0.0000
          2     -14.6777    -82.9536      0.0000         -14.6777    -75.1750      0.0000
          3      -0.0000     -0.0000     91.5024          -0.0000     -0.0000     99.2810
          (      48.3360    220.7393     -0.5867 ) (      56.1146    220.7393     -0.5867 )
   36     1      59.3082      3.7686     -1.5644          67.0867      3.7686     -1.5644
          2       4.6444    131.7404     64.7680           4.6444    139.5189     64.7680
          3      -0.7190     19.7888    221.1901          -0.7190     19.7888    228.9686
          (     137.4129    179.0399      0.3713 ) (     145.1914    179.0399      0.3713 )
   37     1    1147.4169    -17.6713    -19.1699        1155.1955    -17.6713    -19.1699
          2     -19.1699   1147.4169    -17.6713         -19.1699   1155.1955    -17.6713
          3     -17.6713    -19.1699   1147.4169         -17.6713    -19.1699   1155.1955
          (    1147.4169     55.2619     -1.0000 ) (    1155.1955     55.2619     -1.0000 )
   38     1    1147.4169    -17.6713     19.1699        1155.1955    -17.6713     19.1699
          2     -19.1699   1147.4169     17.6713         -19.1699   1155.1955     17.6713
          3      17.6713     19.1699   1147.4169          17.6713     19.1699   1155.1955
          (    1147.4169     55.2619     -1.0000 ) (    1155.1955     55.2619     -1.0000 )
   39     1    1147.4169     17.6713     19.1699        1155.1955     17.6713     19.1699
          2      19.1699   1147.4169    -17.6713          19.1699   1155.1955    -17.6713
          3      17.6713    -19.1699   1147.4169          17.6713    -19.1699   1155.1955
          (    1147.4169     55.2619     -1.0000 ) (    1155.1955     55.2619     -1.0000 )
   40     1    1147.4169     17.6713    -19.1699        1155.1955     17.6713    -19.1699
          2      19.1699   1147.4169     17.6713          19.1699   1155.1955     17.6713
          3     -17.6713     19.1699   1147.4169         -17.6713     19.1699   1155.1955
          (    1147.4169     55.2619     -1.0000 ) (    1155.1955     55.2619     -1.0000 )
   41     1    1209.6388     -6.1860     -6.4121        1217.4174     -6.1860     -6.4121
          2      -6.4121   1209.6388     -6.1860          -6.4121   1217.4174     -6.1860
          3      -6.1860     -6.4121   1209.6388          -6.1860     -6.4121   1217.4174
          (    1209.6388     18.8972     -1.0000 ) (    1217.4174     18.8972     -1.0000 )
   42     1    1209.6388     -6.1860      6.4121        1217.4174     -6.1860      6.4121
          2      -6.4121   1209.6388      6.1860          -6.4121   1217.4174      6.1860
          3       6.1860      6.4121   1209.6388           6.1860      6.4121   1217.4174
          (    1209.6388     18.8972     -1.0000 ) (    1217.4174     18.8972     -1.0000 )
   43     1    1209.6388      6.1860      6.4121        1217.4174      6.1860      6.4121
          2       6.4121   1209.6388     -6.1860           6.4121   1217.4174     -6.1860
          3       6.1860     -6.4121   1209.6388           6.1860     -6.4121   1217.4174
          (    1209.6388     18.8972     -1.0000 ) (    1217.4174     18.8972     -1.0000 )
   44     1    1209.6388      6.1860     -6.4121        1217.4174      6.1860     -6.4121
          2       6.4121   1209.6388      6.1860           6.4121   1217.4174      6.1860
          3      -6.1860      6.4121   1209.6388          -6.1860      6.4121   1217.4174
          (    1209.6388     18.8972     -1.0000 ) (    1217.4174     18.8972     -1.0000 )
   45     1    1209.6388     -6.1860     -6.4121        1217.4174     -6.1860     -6.4121
          2      -6.4121   1209.6388     -6.1860          -6.4121   1217.4174     -6.1860
          3      -6.1860     -6.4121   1209.6388          -6.1860     -6.4121   1217.4174
          (    1209.6388     18.8972     -1.0000 ) (    1217.4174     18.8972     -1.0000 )
   46     1    1209.6388     -6.1860      6.4121        1217.4174     -6.1860      6.4121
          2      -6.4121   1209.6388      6.1860          -6.4121   1217.4174      6.1860
          3       6.1860      6.4121   1209.6388           6.1860      6.4121   1217.4174
          (    1209.6388     18.8972     -1.0000 ) (    1217.4174     18.8972     -1.0000 )
   47     1    1209.6388      6.1860      6.4121        1217.4174      6.1860      6.4121
          2       6.4121   1209.6388     -6.1860           6.4121   1217.4174     -6.1860
          3       6.1860     -6.4121   1209.6388           6.1860     -6.4121   1217.4174
          (    1209.6388     18.8972     -1.0000 ) (    1217.4174     18.8972     -1.0000 )
   48     1    1209.6388      6.1860     -6.4121        1217.4174      6.1860     -6.4121
          2       6.4121   1209.6388      6.1860           6.4121   1217.4174      6.1860
          3      -6.1860      6.4121   1209.6388          -6.1860      6.4121   1217.4174
          (    1209.6388     18.8972     -1.0000 ) (    1217.4174     18.8972     -1.0000 )
   49     1    2939.2221     -0.0000      0.0000        2947.0007     -0.0000      0.0000
          2      -0.0000   2818.1661      7.9309          -0.0000   2825.9447      7.9309
          3      -0.0000      7.2381   3043.9739          -0.0000      7.2381   3051.7524
          (    2933.7874    226.3166     -0.0720 ) (    2941.5660    226.3166     -0.0720 )
   50     1    3043.9739      0.0000      7.2381        3051.7524      0.0000      7.2381
          2      -0.0000   2939.2221     -0.0000          -0.0000   2947.0007     -0.0000
          3       7.9309      0.0000   2818.1661           7.9309      0.0000   2825.9447
          (    2933.7874    226.3166     -0.0720 ) (    2941.5660    226.3166     -0.0720 )
   51     1    2818.1661      7.9309      0.0000        2825.9447      7.9309      0.0000
          2       7.2381   3043.9739     -0.0000           7.2381   3051.7524     -0.0000
          3       0.0000     -0.0000   2939.2221           0.0000     -0.0000   2947.0007
          (    2933.7874    226.3166     -0.0720 ) (    2941.5660    226.3166     -0.0720 )
   52     1    3043.9739     -0.0000     -7.2381        3051.7524     -0.0000     -7.2381
          2       0.0000   2939.2221      0.0000           0.0000   2947.0007      0.0000
          3      -7.9309     -0.0000   2818.1661          -7.9309     -0.0000   2825.9447
          (    2933.7874    226.3166     -0.0720 ) (    2941.5660    226.3166     -0.0720 )
   53     1    2818.1661     -7.9309      0.0000        2825.9447     -7.9309      0.0000
          2      -7.2381   3043.9739     -0.0000          -7.2381   3051.7524     -0.0000
          3      -0.0000      0.0000   2939.2221          -0.0000      0.0000   2947.0007
          (    2933.7874    226.3166     -0.0720 ) (    2941.5660    226.3166     -0.0720 )
   54     1    2939.2221      0.0000      0.0000        2947.0007      0.0000      0.0000
          2       0.0000   2818.1661     -7.9309           0.0000   2825.9447     -7.9309
          3      -0.0000     -7.2381   3043.9739          -0.0000     -7.2381   3051.7524
          (    2933.7874    226.3166     -0.0720 ) (    2941.5660    226.3166     -0.0720 )
   55     1    2939.2221     -0.0000      0.0000        2947.0007     -0.0000      0.0000
          2      -0.0000   2818.1661      7.9309          -0.0000   2825.9447      7.9309
          3       0.0000      7.2381   3043.9739           0.0000      7.2381   3051.7524
          (    2933.7874    226.3166     -0.0720 ) (    2941.5660    226.3166     -0.0720 )
   56     1    3043.9739      0.0000      7.2381        3051.7524      0.0000      7.2381
          2      -0.0000   2939.2221      0.0000          -0.0000   2947.0007      0.0000
          3       7.9309      0.0000   2818.1661           7.9309      0.0000   2825.9447
          (    2933.7874    226.3166     -0.0720 ) (    2941.5660    226.3166     -0.0720 )
   57     1    2818.1661      7.9309      0.0000        2825.9447      7.9309      0.0000
          2       7.2381   3043.9739     -0.0000           7.2381   3051.7524     -0.0000
          3      -0.0000     -0.0000   2939.2221          -0.0000     -0.0000   2947.0007
          (    2933.7874    226.3166     -0.0720 ) (    2941.5660    226.3166     -0.0720 )
   58     1    3043.9739     -0.0000     -7.2381        3051.7524     -0.0000     -7.2381
          2       0.0000   2939.2221     -0.0000           0.0000   2947.0007     -0.0000
          3      -7.9309     -0.0000   2818.1661          -7.9309     -0.0000   2825.9447
          (    2933.7874    226.3166     -0.0720 ) (    2941.5660    226.3166     -0.0720 )
   59     1    2818.1661     -7.9309      0.0000        2825.9447     -7.9309     -0.0000
          2      -7.2381   3043.9739     -0.0000          -7.2381   3051.7524     -0.0000
          3      -0.0000     -0.0000   2939.2221          -0.0000     -0.0000   2947.0007
          (    2933.7874    226.3166     -0.0720 ) (    2941.5660    226.3166     -0.0720 )
   60     1    2939.2221      0.0000      0.0000        2947.0007      0.0000     -0.0000
          2       0.0000   2818.1661     -7.9309           0.0000   2825.9447     -7.9309
          3      -0.0000     -7.2381   3043.9739          -0.0000     -7.2381   3051.7524
          (    2933.7874    226.3166     -0.0720 ) (    2941.5660    226.3166     -0.0720 )
```

The susceptibility's mean is -457.8. For a cell of 882.6 Å³ that is -0.861×10⁻⁶ by volume, so the sample's own field adds −(8π/3) × (-0.861) = 7.22 ppm. Atom 1's tensor without that term has the diagonal 221.19, 59.31, 131.74, whose mean is 137.41. With the term, and averaged over like atoms, O1 has 144.63 ppm. Like atoms differ by at most 0.00 ppm before they are averaged.

| Site | σ₁₁ | σ₂₂ | σ₃₃ | Isotropic |
| --- | --- | --- | --- | --- |
| O1 | 66.2 | 122.5 | 245.2 | 144.6 |
| O2 | -76.4 | 98.7 | 144.3 | 55.6 |
| K1 | 1117.8 | 1173.1 | 1173.1 | 1154.6 |
| K2 | 1204.3 | 1223.2 | 1223.2 | 1216.9 |
| Sb1 | 2825.1 | 2946.4 | 3051.4 | 2941.0 |

| Site | Atoms | Isotropic shielding (ppm) | Span (ppm) | Skew |
| --- | --- | --- | --- | --- |
| O1 | 24 | 76.4 ± 68.3 | 99.0 ± 80.0 | +0.45 |
| O2 | 12 | 9.1 ± 46.5 | 154.9 ± 65.9 | -0.39 |
| K1 | 4 | 1132.4 ± 22.2 | 67.8 ± 12.5 | -1.00 |
| K2 | 8 | 1194.3 ± 22.5 | 36.3 ± 17.4 | -1.00 |
| Sb1 | 12 | 2832.3 ± 108.7 | 71.6 ± 154.7 | +0.94 |

### Shifts

O's mean shielding in KNbO3 is -243.9 ppm, so O1 has a shift of -243.9 − (-63.1) = -180.8 ppm. The others follow in the same way.

| Element | Reference | Its mean shielding (ppm) |
| --- | --- | --- |
| O | KNbO3 | -243.9 |
| K | KNbO3 | 1172.1 |
| V | KVO3 | -1325.8 |
| Nb | KNbO3 | 460.8 |
| Sb | KSbO3 | 2832.3 |
| Ta | KTaO3 | 3596.3 |

| Phase | Site | Reference | Shift (ppm) |
| --- | --- | --- | --- |
| S39 | O1 | KNbO3 | -180.8 ± 0.4 |
| S39 | O2 | KNbO3 | -177.7 ± 1.5 |
| S39 | O3 | KNbO3 | -119.6 ± 0.6 |
| S39 | O4 | KNbO3 | +284.6 ± 3.3 |
| S39 | O5 | KNbO3 | +67.4 ± 0.8 |
| S39 | O6 | KNbO3 | -236.0 ± 1.2 |
| S39 | O7 | KNbO3 | -232.9 ± 0.6 |
| S39 | O8 | KNbO3 | -176.1 ± 1.6 |
| S39 | O9 | KNbO3 | -64.2 ± 0.7 |
| S39 | O10 | KNbO3 | -60.8 ± 0.1 |
| S39 | O11 | KNbO3 | +50.3 ± 0.5 |
| S39 | O12 | KNbO3 | +301.8 ± 3.0 |
| S39 | O13 | KNbO3 | +4.6 ± 0.7 |
| S39 | O14 | KNbO3 | -170.4 ± 1.4 |
| S39 | O15 | KNbO3 | -183.3 ± 0.3 |
| S39 | O16 | KNbO3 | -66.6 ± <0.1 |
| S39 | O17 | KNbO3 | -233.1 ± 0.6 |
| S39 | O18 | KNbO3 | -231.5 ± 1.2 |
| S39 | O19 | KNbO3 | +8.2 ± 1.0 |
| S39 | O20 | KNbO3 | +283.6 ± 3.2 |
| S39 | O21 | KNbO3 | -128.2 ± 0.6 |
| S39 | O22 | KNbO3 | -57.3 ± 0.1 |
| S39 | O23 | KNbO3 | -60.6 ± 1.0 |
| S39 | O24 | KNbO3 | -240.4 ± 1.2 |
| KTaO3 | O1 | KNbO3 | -103.0 ± 1.1 |
| KVO3 | O1 | KNbO3 | +380.2 ± 0.9 |
| KVO3 | O2 | KNbO3 | +303.5 ± 1.0 |
| KVO3 | O3 | KNbO3 | +2.8 ± 1.0 |
| KSbO3 | O1 | KNbO3 | -320.3 ± 67.4 |
| KSbO3 | O2 | KNbO3 | -253.0 ± 45.7 |
| S39 | K1 | KNbO3 | +12.3 ± 0.3 |
| S39 | K2 | KNbO3 | +10.8 ± 0.3 |
| S39 | K3 | KNbO3 | +13.9 ± 0.5 |
| S39 | K4 | KNbO3 | +12.6 ± 0.2 |
| S39 | K5 | KNbO3 | +12.4 ± 0.2 |
| S39 | K6 | KNbO3 | +14.2 ± 0.5 |
| S39 | K7 | KNbO3 | +11.7 ± 0.2 |
| S39 | K8 | KNbO3 | +9.5 ± <0.1 |
| S39 | K9 | KNbO3 | +9.7 ± <0.1 |
| S39 | K10 | KNbO3 | +11.8 ± 0.2 |
| S39 | K11 | KNbO3 | +11.5 ± 0.3 |
| S39 | K12 | KNbO3 | +12.3 ± 0.3 |
| KTaO3 | K1 | KNbO3 | +8.9 ± 0.2 |
| KVO3 | K1 | KNbO3 | -68.7 ± 0.2 |
| KSbO3 | K1 | KNbO3 | +39.7 ± 22.1 |
| KSbO3 | K2 | KNbO3 | -22.2 ± 22.4 |
| S39 | V1 | KVO3 | +7.3 ± 2.3 |
| S39 | V2 | KVO3 | +24.7 ± 1.5 |
| S39 | V3 | KVO3 | -6.0 ± 1.8 |
| S39 | Nb1 | KNbO3 | -181.4 ± 0.6 |
| S39 | Nb2 | KNbO3 | -180.8 ± 0.5 |
| S39 | Nb3 | KNbO3 | -145.6 ± 0.5 |
| S39 | Sb1 | KSbO3 | -153.5 ± 76.9 |
| S39 | Sb2 | KSbO3 | -164.2 ± 76.5 |
| S39 | Sb3 | KSbO3 | -149.4 ± 76.2 |
| S39 | Ta1 | KTaO3 | -232.0 ± 4.6 |
| S39 | Ta2 | KTaO3 | -192.7 ± 5.9 |
| S39 | Ta3 | KTaO3 | -243.6 ± 5.4 |

### Pictures

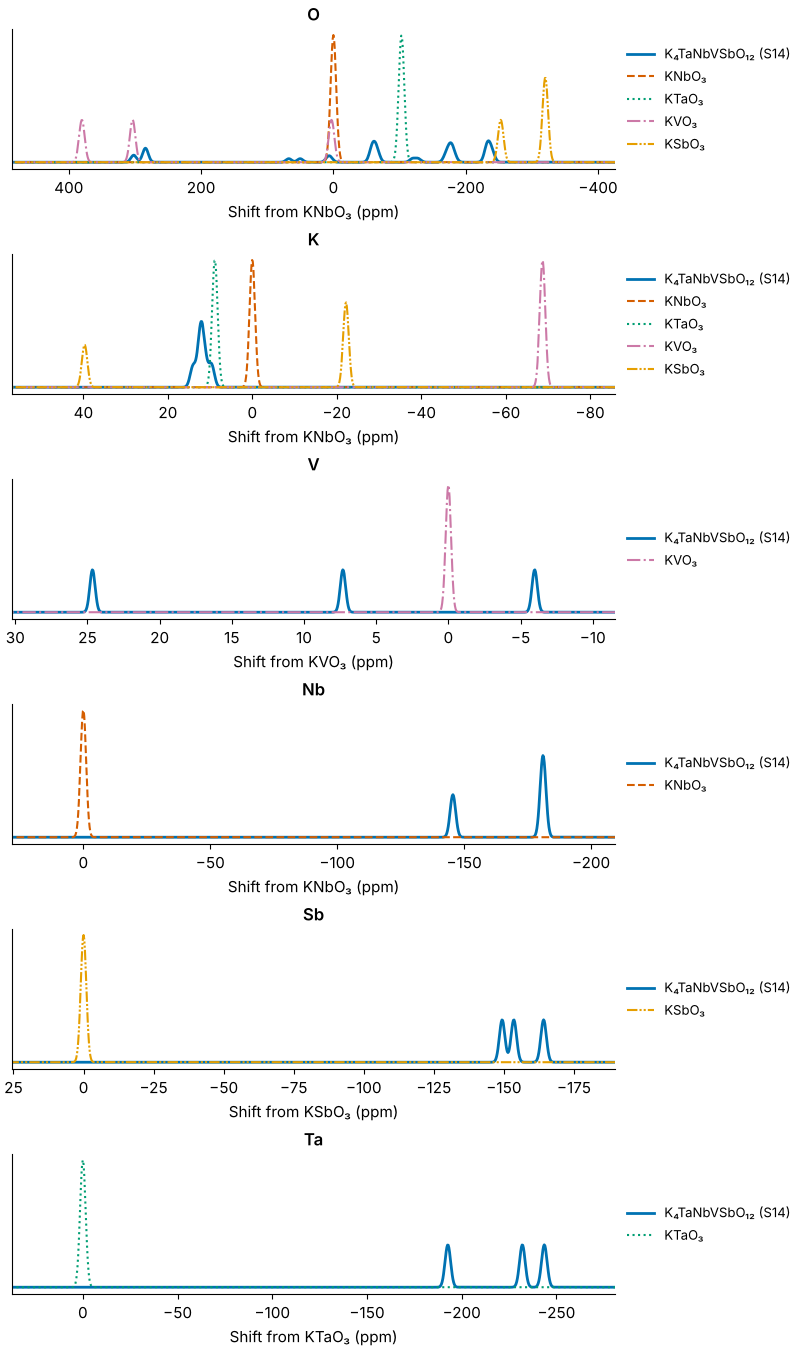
The isotropic NMR lines of K4TaNbVSbO12 (S14) and of its competing phases, as fast spinning would leave them, in r²SCAN-L. Areas follow the numbers of atoms. The widths are only for drawing, and quadrupolar shifts and broadening are left out.

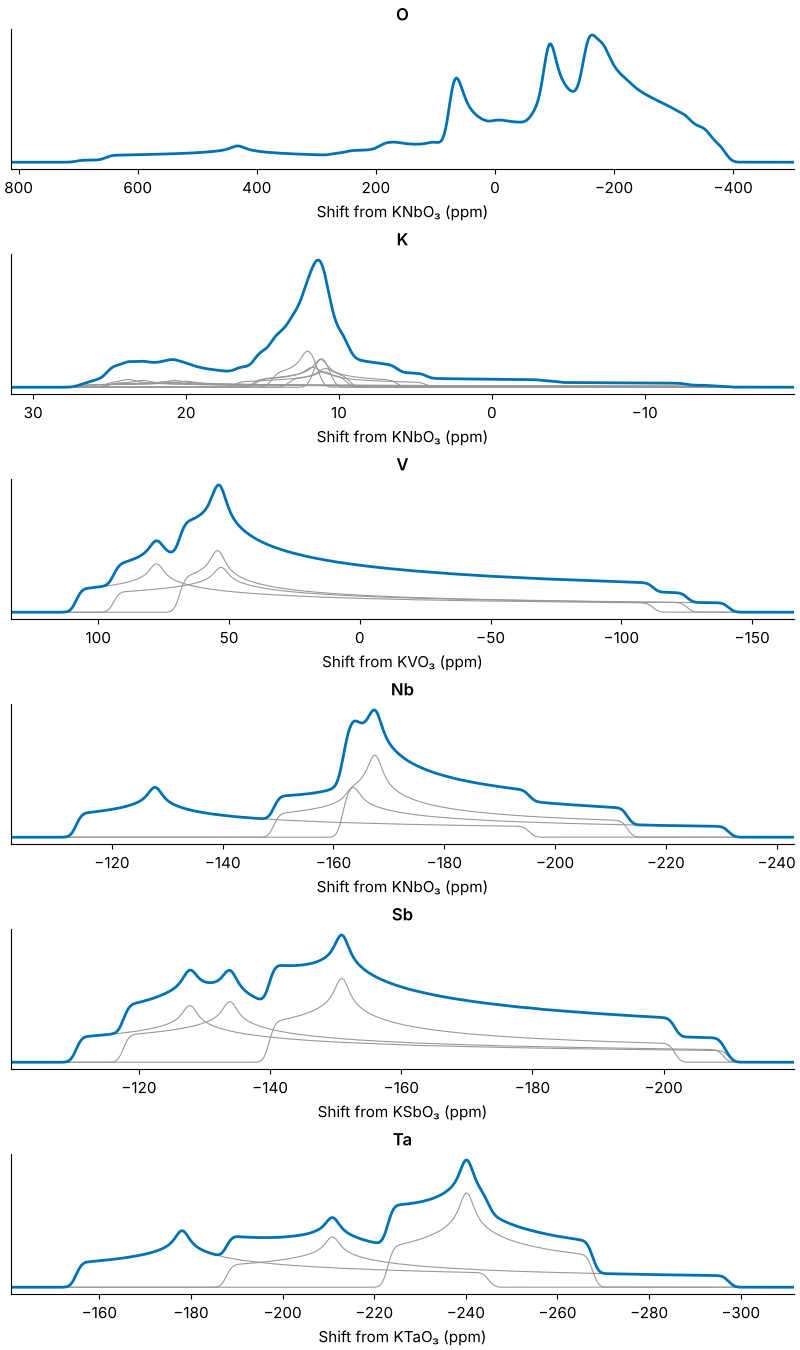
The lines of a powder of K4TaNbVSbO12 (S39) at rest, from the shieldings' anisotropy alone. Thick lines are the sums, and thin ones single sites. Quadrupolar and dipolar broadening are left out.

### Wall times

Each is the whole time from the start to the converged result. Like runs can differ several times over from one machine to another.

```
VASP, r²SCAN-L, NMR shieldings, K4TaNbVSbO12 (S39), 60 atoms, 600 eV, 8 k-points: 212.2 min on 60 virtual CPU cores (AMD EPYC)
VASP, r²SCAN-L, NMR shieldings, K4TaNbVSbO12 (S39), 60 atoms, 600 eV, 6 k-points: 189.5 min on 60 virtual CPU cores (AMD EPYC)
VASP, r²SCAN-L, NMR shieldings, KNbO3, 5 atoms, 600 eV, 540 k-points: 15.8 min on 16 virtual CPU cores (AMD EPYC)
VASP, r²SCAN-L, NMR shieldings, KNbO3, 5 atoms, 600 eV, 192 k-points: 4.7 min on 16 virtual CPU cores (AMD EPYC)
VASP, r²SCAN-L, NMR shieldings, KTaO3, 5 atoms, 600 eV, 540 k-points: 13.3 min on 16 virtual CPU cores (AMD EPYC)
VASP, r²SCAN-L, NMR shieldings, KTaO3, 5 atoms, 600 eV, 300 k-points: 6.7 min on 16 virtual CPU cores (AMD EPYC)
VASP, r²SCAN-L, NMR shieldings, KVO3, 20 atoms, 600 eV, 126 k-points: 107.9 min on 16 virtual CPU cores (AMD EPYC)
VASP, r²SCAN-L, NMR shieldings, KVO3, 20 atoms, 600 eV, 60 k-points: 41.2 min on 16 virtual CPU cores (AMD EPYC)
VASP, r²SCAN-L, NMR shieldings, KSbO3, 60 atoms, 600 eV, 8 k-points: 367.2 min on 60 virtual CPU cores (AMD EPYC)
VASP, r²SCAN-L, NMR shieldings, KSbO3, 60 atoms, 600 eV, 1 k-points: 96.4 min on 60 virtual CPU cores (AMD EPYC)
```

## Core-level photoemission of K4TaNbVSbO12, polymorph S14

A core electron's binding energy is the cost of taking it out, and has two parts. The first is the depth of its level in the ground state, which follows the electrostatic potential at the atom. The second is the energy that the other electrons gain as they screen the hole. The second's change between crystals can outweigh the first's, so both are calculated. What the hole adds to the depth is E(hole) − E(ground) + the level in that supercell + the images' correction, or in a metal less the Fermi level in place of that correction. Softer PAW files move the zero of all levels, so a supercell's level differs from that in the crystal's own cell.

The depths come from the crystal's own cell, in r²SCAN at a cutoff of 500 eV, on the structure that r²SCAN+rVV10 relaxed. They are repeated in LAK, a meta-GGA of another design, for an error bar. A level includes exchange and correlation, and feels the potential over its own shell, so its shifts differ from shell to shell, and from those of the electrostatic potential at the core. The holes are made one at a time in supercells, in the same functional at 450 eV with the atoms held, and with softer PAW files for the atoms that only screen. They are made on sites that are picked to differ in depth and in neighbours, and each other site takes the screening of the one that is most like it in both.

Every energy with a hole holds a constant of that atom's PAW file, so the sums below aren't binding energies, and only their differences between crystals or sites have meaning. Each crystal's energies are counted from its own valence top, or from its Fermi level if it has no gap. A spectrometer counts from the Fermi level, whose place in a gap depends on the sample, so a measurement would shift all of one insulator's lines together, and their spacings are the safer test. Spin–orbit partners, multiplets and satellites aren't calculated.

Ordering of polymorph S14: S39, Cm, 60 atoms, standing for orderings with 100% of the polymorph's weight at 300 K.

For reference, KNbO3, KTaO3, KVO3 and KSbO3 are relaxed in the same way and put through the same calculation. They made up the lowest mixture of competing phases at 0 K in the learned potential of the structure search. DFT may favour another mixture, so a sample that split could hold other phases, with other spectra.

### K4TaNbVSbO12, polymorph S14, ordering S39

Within 0.02 Å its space group is Cm, and its cell of 60 atoms has these vectors in Å, which fix x, y and z: a₁ = (0.0000, -5.6171, 0.0000); a₂ = (-8.4731, 2.8085, 0.0001); a₃ = (0.0005, 0.0000, -15.5732). Each atom's number in VASP's tables for this cell (a supercell has its own), its site and its fractional coordinates are:

(This output is printed above, under “Field gradients at the nuclei of K4TaNbVSbO12, polymorph S14”.)

(This table is printed above, under “NMR shieldings of K4TaNbVSbO12, polymorph S14”.)

The ground state in r²SCAN, on a 5×3×2 mesh, where the highest filled level is at 4.5922 and the lowest empty one at 7.1828 eV. Its core levels, by atom, are:

```
       N       E                     dE             d eps       ncg     rms          rms(c)
DAV:  13    -0.824218791214E+03    0.10252E-04   -0.72063E-05 11648   0.980E-02
   1 F= -.82421879E+03 E0= -.82421879E+03  d E =-.694853E-36

the core state eigenenergies are
   1-  1s   -512.4283
   2-  1s   -512.4060
   3-  1s   -512.4060
   4-  1s   -512.4275
   5-  1s   -512.9720
   6-  1s   -512.9721
   7-  1s   -512.3901
   8-  1s   -512.4553
   9-  1s   -512.4553
  10-  1s   -512.4340
  11-  1s   -512.4053
  12-  1s   -512.4053
  13-  1s   -512.3244
  14-  1s   -512.3362
  15-  1s   -512.3362
  16-  1s   -512.4129
  17-  1s   -512.9994
  18-  1s   -512.9994
  19-  1s   -512.3951
  20-  1s   -512.4087
  21-  1s   -512.4087
  22-  1s   -512.4107
  23-  1s   -512.3117
  24-  1s   -512.3117
  25-  1s   -512.4012
  26-  1s   -512.4468
  27-  1s   -512.4468
  28-  1s   -512.3680
  29-  1s   -512.9702
  30-  1s   -512.9702
  31-  1s   -512.4265
  32-  1s   -512.3508
  33-  1s   -512.3508
  34-  1s   -512.3147
  35-  1s   -512.3938
  36-  1s   -512.3938
  37-  1s  -3547.5146  2s   -352.0523  2p   -279.0028
  38-  1s  -3547.3902  2s   -351.9338  2p   -278.8836
  39-  1s  -3547.4036  2s   -351.9465  2p   -278.8964
  40-  1s  -3547.5151  2s   -352.0524  2p   -279.0029
  41-  1s  -3547.5127  2s   -352.0499  2p   -279.0004
  42-  1s  -3547.3958  2s   -351.9387  2p   -278.8886
  43-  1s  -3547.4010  2s   -351.9438  2p   -278.8938
  44-  1s  -3547.5044  2s   -352.0418  2p   -278.9922
  45-  1s  -3547.5059  2s   -352.0434  2p   -278.9939
  46-  1s  -3547.3994  2s   -351.9427  2p   -278.8926
  47-  1s  -3547.3800  2s   -351.9243  2p   -278.8741
  48-  1s  -3547.5225  2s   -352.0603  2p   -279.0107
  49-  1s  -5402.1263  2s   -608.3550  2p   -509.5117
  50-  1s  -5402.1033  2s   -608.3339  2p   -509.4903
  51-  1s  -5402.0992  2s   -608.3246  2p   -509.4815
  52-  1s -18891.6385  2s  -2656.5810  2p  -2376.6529  3s   -446.5700  3p   -353.7853
       3d   -201.8574
  53-  1s -18891.6328  2s  -2656.5774  2p  -2376.6492  3s   -446.5657  3p   -353.7809
       3d   -201.8533
  54-  1s -18891.6001  2s  -2656.5447  2p  -2376.6163  3s   -446.5365  3p   -353.7518
       3d   -201.8239
  55-  1s -30410.0486  2s  -4645.3253  2p  -4175.6477  3s   -914.3146  3p   -760.0031
       3d   -524.6386  4s   -147.4944  4p    -99.7445
  56-  1s -30410.0193  2s  -4645.2964  2p  -4175.6188  3s   -914.2867  3p   -759.9752
       3d   -524.6107  4s   -147.4684  4p    -99.7186
  57-  1s -30410.0459  2s  -4645.3231  2p  -4175.6455  3s   -914.3123  3p   -760.0008
       3d   -524.6364  4s   -147.4919  4p    -99.7420
  58-  1s -67523.9879  2s -11632.5029  2p -10201.0925  3s  -2675.1435  3p  -2248.0053
       3d  -1750.8811  4s   -548.5007  4p   -407.5189  4d   -226.5775  4f    -25.5082
  59-  1s -67523.9312  2s -11632.4474  2p -10201.0369  3s  -2675.0896  3p  -2247.9514
       3d  -1750.8271  4s   -548.4484  4p   -407.4667  4d   -226.5255  4f    -25.4569
  60-  1s -67523.9395  2s -11632.4555  2p -10201.0450  3s  -2675.0966  3p  -2247.9584
       3d  -1750.8342  4s   -548.4547  4p   -407.4730  4d   -226.5318  4f    -25.4627
```

The ground state in LAK, on a 5×3×2 mesh, where the highest filled level is at 4.7530 and the lowest empty one at 7.4509 eV. Its core levels, by atom, are:

```
       N       E                     dE             d eps       ncg     rms          rms(c)
DAV:  13    -0.707332206482E+02   -0.27081E-05   -0.55647E-05  9800   0.807E-02
   1 F= -.70733221E+02 E0= -.70733221E+02  d E =-.833599E-55

the core state eigenenergies are
   1-  1s   -512.8864
   2-  1s   -512.8675
   3-  1s   -512.8653
   4-  1s   -512.8906
   5-  1s   -513.4771
   6-  1s   -513.4746
   7-  1s   -512.8567
   8-  1s   -512.9192
   9-  1s   -512.9157
  10-  1s   -512.8903
  11-  1s   -512.8689
  12-  1s   -512.8655
  13-  1s   -512.7857
  14-  1s   -512.8003
  15-  1s   -512.7995
  16-  1s   -512.8807
  17-  1s   -513.5015
  18-  1s   -513.4989
  19-  1s   -512.8550
  20-  1s   -512.8694
  21-  1s   -512.8668
  22-  1s   -512.8672
  23-  1s   -512.7718
  24-  1s   -512.7709
  25-  1s   -512.8576
  26-  1s   -512.9088
  27-  1s   -512.9045
  28-  1s   -512.8294
  29-  1s   -513.4774
  30-  1s   -513.4738
  31-  1s   -512.8902
  32-  1s   -512.8145
  33-  1s   -512.8142
  34-  1s   -512.7723
  35-  1s   -512.8555
  36-  1s   -512.8519
  37-  1s  -3553.5054  2s   -354.9985  2p   -281.9916
  38-  1s  -3553.3726  2s   -354.8715  2p   -281.8640
  39-  1s  -3553.3858  2s   -354.8842  2p   -281.8768
  40-  1s  -3553.5022  2s   -354.9954  2p   -281.9884
  41-  1s  -3553.5013  2s   -354.9943  2p   -281.9874
  42-  1s  -3553.3787  2s   -354.8771  2p   -281.8696
  43-  1s  -3553.3832  2s   -354.8816  2p   -281.8741
  44-  1s  -3553.4927  2s   -354.9859  2p   -281.9789
  45-  1s  -3553.4938  2s   -354.9871  2p   -281.9801
  46-  1s  -3553.3821  2s   -354.8808  2p   -281.8733
  47-  1s  -3553.3628  2s   -354.8625  2p   -281.8549
  48-  1s  -3553.5111  2s   -355.0048  2p   -281.9977
  49-  1s  -5410.8765  2s   -612.3856  2p   -513.9776
  50-  1s  -5410.8565  2s   -612.3660  2p   -513.9579
  51-  1s  -5410.8528  2s   -612.3581  2p   -513.9503
  52-  1s -18910.1510  2s  -2666.5028  2p  -2387.5710  3s   -451.0160  3p   -358.0832
       3d   -205.8833
  53-  1s -18910.1432  2s  -2666.4972  2p  -2387.5653  3s   -451.0099  3p   -358.0771
       3d   -205.8774
  54-  1s -18910.1138  2s  -2666.4676  2p  -2387.5355  3s   -450.9836  3p   -358.0509
       3d   -205.8509
  55-  1s -30432.7762  2s  -4657.8313  2p  -4189.2817  3s   -919.1121  3p   -764.9230
       3d   -530.1023  4s   -149.6616  4p   -101.7914
  56-  1s -30432.7446  2s  -4657.8001  2p  -4189.2504  3s   -919.0818  3p   -764.8928
       3d   -530.0720  4s   -149.6331  4p   -101.7631
  57-  1s -30432.7712  2s  -4657.8269  2p  -4189.2774  3s   -919.1078  3p   -764.9188
       3d   -530.0981  4s   -149.6574  4p   -101.7873
  58-  1s -67556.3313  2s -11652.1939  2p -10222.5955  3s  -2683.6299  3p  -2256.9540
       3d  -1761.1070  4s   -552.5488  4p   -411.5398  4d   -230.5493  4f    -28.4811
  59-  1s -67556.2765  2s -11652.1402  2p -10222.5417  3s  -2683.5776  3p  -2256.9017
       3d  -1761.0545  4s   -552.4978  4p   -411.4889  4d   -230.4985  4f    -28.4312
  60-  1s -67556.2793  2s -11652.1429  2p -10222.5444  3s  -2683.5793  3p  -2256.9035
       3d  -1761.0564  4s   -552.4992  4p   -411.4902  4d   -230.4999  4f    -28.4320
```

A level's depth is the highest filled level less its own energy:

| Site | Shell | Depth in r²SCAN (eV) | Depth in LAK (eV) |
| --- | --- | --- | --- |
| O1 | 1s | 517.021 | 517.639 |
| O2 | 1s | 516.998 | 517.619 |
| O3 | 1s | 517.020 | 517.644 |
| O4 | 1s | 517.564 | 518.229 |
| O5 | 1s | 516.982 | 517.610 |
| O6 | 1s | 517.048 | 517.670 |
| O7 | 1s | 517.026 | 517.643 |
| O8 | 1s | 516.998 | 517.620 |
| O9 | 1s | 516.917 | 517.539 |
| O10 | 1s | 516.928 | 517.553 |
| O11 | 1s | 517.005 | 517.634 |
| O12 | 1s | 517.592 | 518.253 |
| O13 | 1s | 516.987 | 517.608 |
| O14 | 1s | 517.001 | 517.621 |
| O15 | 1s | 517.003 | 517.620 |
| O16 | 1s | 516.904 | 517.524 |
| O17 | 1s | 516.993 | 517.611 |
| O18 | 1s | 517.039 | 517.660 |
| O19 | 1s | 516.960 | 517.582 |
| O20 | 1s | 517.562 | 518.229 |
| O21 | 1s | 517.019 | 517.643 |
| O22 | 1s | 516.943 | 517.567 |
| O23 | 1s | 516.907 | 517.525 |
| O24 | 1s | 516.986 | 517.607 |
| K1 | 2p | 283.595 | 286.745 |
| K2 | 2p | 283.476 | 286.617 |
| K3 | 2p | 283.489 | 286.630 |
| K4 | 2p | 283.595 | 286.741 |
| K5 | 2p | 283.593 | 286.740 |
| K6 | 2p | 283.481 | 286.623 |
| K7 | 2p | 283.486 | 286.627 |
| K8 | 2p | 283.584 | 286.732 |
| K9 | 2p | 283.586 | 286.733 |
| K10 | 2p | 283.485 | 286.626 |
| K11 | 2p | 283.466 | 286.608 |
| K12 | 2p | 283.603 | 286.751 |
| V1 | 2p | 514.104 | 518.731 |
| V2 | 2p | 514.082 | 518.711 |
| V3 | 2p | 514.074 | 518.703 |
| Nb1 | 3d | 206.450 | 210.636 |
| Nb2 | 3d | 206.445 | 210.630 |
| Nb3 | 3d | 206.416 | 210.604 |
| Sb1 | 3d | 529.231 | 534.855 |
| Sb2 | 3d | 529.203 | 534.825 |
| Sb3 | 3d | 529.229 | 534.851 |
| Ta1 | 4f | 30.100 | 33.234 |
| Ta2 | 4f | 30.049 | 33.184 |
| Ta3 | 4f | 30.055 | 33.185 |

Its holes are made in a supercell of 120 atoms, in which a hole's images lie at least 8.9 Å away. The electron leaves the cell, whose charge a uniform background cancels.

The charge's images are screened by the electrons' permittivity, which r²SCAN gives, for independent particles and at zero frequency, as:

```
  frequency dependent      REAL DIELECTRIC FUNCTION (independent particle, no local field effects) density-density
     E(ev)        X           Y           Z
  ------------------------------------------------
    0.000000    4.816292    5.160389    5.225010
```

Only the diagonal is shown and used.

With it, Ewald's sum for a point charge in this supercell gives 0.327 eV, which the images have taken off the hole's energy and is added back.

A hole in O6's 1s shell, on a 2×2×1 mesh. The settings with the hole are below, and then the last cycles without it and with it.

```
ENCUT = 450
LREAL = Auto
NBANDS = 432
ISMEAR = 0
SIGMA = 0.03
METAGGA = R2SCAN
ICORELEVEL = 2
CLNT = 1
CLN = 1
CLL = 0
CLZ = 1
NELECT = 828.0

       N       E                     dE             d eps       ncg     rms          rms(c)
DAV:   9    -0.154389189464E+04   -0.12096E-03   -0.10036E-03  4050   0.682E-02    0.844E-02
DAV:  10    -0.154389187189E+04    0.22742E-04   -0.18246E-04  2415   0.466E-02
   1 F= -.15438919E+04 E0= -.15438919E+04  d E =-.703499E-27
the core state eigenenergies are
   1-  1s   -516.4647

       N       E                     dE             d eps       ncg     rms          rms(c)
DAV:  16    -0.167288516098E+04    0.47478E-04   -0.14504E-03  4290   0.759E-02    0.786E-02
DAV:  17    -0.167288511281E+04    0.48176E-04   -0.17229E-04  2520   0.440E-02
   1 F= -.16728851E+04 E0= -.16728851E+04  d E =-.117741E-30
```

VASP's list of core levels for the supercell without the hole has it at -516.4647 eV. So the hole adds (-1672.885) − (-1543.892) + (-516.465) + 0.327 = -645.131 eV to the level's depth.

A hole in O12's 1s shell, on a 2×2×1 mesh. The settings with the hole are below, and then the last cycles without it and with it.

```
ENCUT = 450
LREAL = Auto
NBANDS = 432
ISMEAR = 0
SIGMA = 0.03
METAGGA = R2SCAN
ICORELEVEL = 2
CLNT = 1
CLN = 1
CLL = 0
CLZ = 1
NELECT = 828.0

       N       E                     dE             d eps       ncg     rms          rms(c)
DAV:   9    -0.154390687121E+04   -0.13742E-03   -0.10569E-03  4215   0.715E-02    0.931E-02
DAV:  10    -0.154390684831E+04    0.22893E-04   -0.20719E-04  2475   0.491E-02
   1 F= -.15439068E+04 E0= -.15439068E+04  d E =-.102158E-25
the core state eigenenergies are
   1-  1s   -517.0209

       N       E                     dE             d eps       ncg     rms          rms(c)
DAV:  16    -0.167290613243E+04    0.43142E-03   -0.14887E-03  4500   0.121E-01    0.744E-02
DAV:  17    -0.167290603748E+04    0.94950E-04   -0.51971E-04  3315   0.646E-02
   1 F= -.16729060E+04 E0= -.16729060E+04  d E =-.550749E-26
```

VASP's list of core levels for the supercell without the hole has it at -517.0209 eV. So the hole adds (-1672.906) − (-1543.907) + (-517.021) + 0.327 = -645.694 eV to the level's depth.

A hole in O16's 1s shell, on a 2×2×1 mesh. The settings with the hole are below, and then the last cycles without it and with it.

```
ENCUT = 450
LREAL = Auto
NBANDS = 432
ISMEAR = 0
SIGMA = 0.03
METAGGA = R2SCAN
ICORELEVEL = 2
CLNT = 1
CLN = 1
CLL = 0
CLZ = 1
NELECT = 828.0

       N       E                     dE             d eps       ncg     rms          rms(c)
DAV:   9    -0.154389225206E+04   -0.11599E-03   -0.12066E-03  4290   0.750E-02    0.937E-02
DAV:  10    -0.154389222190E+04    0.30163E-04   -0.21315E-04  2520   0.476E-02
   1 F= -.15438922E+04 E0= -.15438922E+04  d E =-.111581E-26
the core state eigenenergies are
   1-  1s   -516.3396

       N       E                     dE             d eps       ncg     rms          rms(c)
DAV:  15    -0.167320805520E+04    0.36291E-03   -0.14444E-03  3720   0.850E-02    0.626E-02
DAV:  16    -0.167320799725E+04    0.57950E-04   -0.96056E-04  3900   0.637E-02
   1 F= -.16732080E+04 E0= -.16732080E+04  d E =-.827056E-32
```

VASP's list of core levels for the supercell without the hole has it at -516.3396 eV. So the hole adds (-1673.208) − (-1543.892) + (-516.340) + 0.327 = -645.329 eV to the level's depth.

A hole in O21's 1s shell, on a 2×2×1 mesh. The settings with the hole are below, and then the last cycles without it and with it.

```
ENCUT = 450
LREAL = Auto
NBANDS = 432
ISMEAR = 0
SIGMA = 0.03
METAGGA = R2SCAN
ICORELEVEL = 2
CLNT = 1
CLN = 1
CLL = 0
CLZ = 1
NELECT = 828.0

       N       E                     dE             d eps       ncg     rms          rms(c)
DAV:   9    -0.154389310268E+04    0.46384E-04   -0.58504E-03  4875   0.166E-01    0.151E-01
DAV:  10    -0.154389307586E+04    0.26828E-04   -0.10441E-03  4050   0.869E-02
   1 F= -.15438931E+04 E0= -.15438931E+04  d E =-.563944E-28
the core state eigenenergies are
   1-  1s   -516.4525

       N       E                     dE             d eps       ncg     rms          rms(c)
DAV:  16    -0.167310646619E+04    0.22116E-03   -0.93125E-03  4500   0.202E-01    0.507E-01
DAV:  17    -0.167310640164E+04    0.64548E-04   -0.46178E-04  3000   0.493E-02
   1 F= -.16731064E+04 E0= -.16731064E+04  d E =-.203597E-35
```

VASP's list of core levels for the supercell without the hole has it at -516.4525 eV. So the hole adds (-1673.106) − (-1543.893) + (-516.452) + 0.327 = -645.339 eV to the level's depth.

A hole in K1's 2p shell, on a 2×2×1 mesh. The settings with the hole are below, and then the last cycles without it and with it.

```
ENCUT = 450
LREAL = Auto
NBANDS = 433
ISMEAR = 0
SIGMA = 0.03
NELECT = 830.0
METAGGA = R2SCAN
ICORELEVEL = 2
CLNT = 2
CLN = 2
CLL = 1
CLZ = 1

       N       E                     dE             d eps       ncg     rms          rms(c)
DAV:   9    -0.154651030077E+04   -0.12081E-03   -0.11609E-03  3984   0.768E-02    0.996E-02
DAV:  10    -0.154651027162E+04    0.29148E-04   -0.21084E-04  2296   0.587E-02
   1 F= -.15465103E+04 E0= -.15465103E+04  d E =-.130792E-20
the core state eigenenergies are
  73-  1s  -3551.3027  2s   -355.8475  2p   -282.7973

       N       E                     dE             d eps       ncg     rms          rms(c)
DAV:  19    -0.168702666579E+04   -0.50132E-04   -0.12332E-03  3936   0.764E-02    0.197E-01
DAV:  20    -0.168702661792E+04    0.47868E-04   -0.19312E-04  2056   0.395E-02
   1 F= -.16870266E+04 E0= -.16870266E+04  d E =-.137714E-17
```

VASP's list of core levels for the supercell without the hole has it at -282.7973 eV. So the hole adds (-1687.027) − (-1546.510) + (-282.797) + 0.327 = -422.987 eV to the level's depth.

A hole in K9's 2p shell, on a 2×2×1 mesh. The settings with the hole are below, and then the last cycles without it and with it.

```
ENCUT = 450
LREAL = Auto
NBANDS = 433
ISMEAR = 0
SIGMA = 0.03
NELECT = 830.0
METAGGA = R2SCAN
ICORELEVEL = 2
CLNT = 2
CLN = 2
CLL = 1
CLZ = 1

       N       E                     dE             d eps       ncg     rms          rms(c)
DAV:   8    -0.154651040652E+04    0.19785E-03   -0.23715E-03  4664   0.151E-01    0.116E-01
DAV:   9    -0.154651049650E+04   -0.89978E-04   -0.86988E-04  3760   0.685E-02
   1 F= -.15465105E+04 E0= -.15465105E+04  d E =-.919006E-21
the core state eigenenergies are
  73-  1s  -3551.3023  2s   -355.8466  2p   -282.7964

       N       E                     dE             d eps       ncg     rms          rms(c)
DAV:  17    -0.168703898365E+04    0.12686E-03   -0.45763E-04  2904   0.572E-02    0.108E-01
DAV:  18    -0.168703887283E+04    0.11082E-03   -0.41285E-04  2776   0.647E-02
   1 F= -.16870389E+04 E0= -.16870389E+04  d E =-.961842E-11
```

VASP's list of core levels for the supercell without the hole has it at -282.7964 eV. So the hole adds (-1687.039) − (-1546.510) + (-282.796) + 0.327 = -422.998 eV to the level's depth.

A hole in K11's 2p shell, on a 2×2×1 mesh. The settings with the hole are below, and then the last cycles without it and with it.

```
ENCUT = 450
LREAL = Auto
NBANDS = 433
ISMEAR = 0
SIGMA = 0.03
NELECT = 830.0
METAGGA = R2SCAN
ICORELEVEL = 2
CLNT = 2
CLN = 2
CLL = 1
CLZ = 1

       N       E                     dE             d eps       ncg     rms          rms(c)
DAV:   9    -0.154652960459E+04    0.94988E-04   -0.36308E-03  4400   0.135E-01    0.110E-01
DAV:  10    -0.154652961500E+04   -0.10412E-04   -0.80763E-04  3464   0.750E-02
   1 F= -.15465296E+04 E0= -.15465296E+04  d E =-.335172E-18
the core state eigenenergies are
  73-  1s  -3551.1730  2s   -355.7239  2p   -282.6730

       N       E                     dE             d eps       ncg     rms          rms(c)
DAV:  17    -0.168719768373E+04    0.28710E-03   -0.83576E-04  3496   0.110E-01    0.574E-02
DAV:  18    -0.168719762901E+04    0.54715E-04   -0.82013E-04  3528   0.827E-02
   1 F= -.16871976E+04 E0= -.16871976E+04  d E =-.113849E-32
```

VASP's list of core levels for the supercell without the hole has it at -282.6730 eV. So the hole adds (-1687.198) − (-1546.530) + (-282.673) + 0.327 = -423.015 eV to the level's depth.

A hole in K12's 2p shell, on a 2×2×1 mesh. The settings with the hole are below, and then the last cycles without it and with it.

```
ENCUT = 450
LREAL = Auto
NBANDS = 433
ISMEAR = 0
SIGMA = 0.03
NELECT = 830.0
METAGGA = R2SCAN
ICORELEVEL = 2
CLNT = 2
CLN = 2
CLL = 1
CLZ = 1

       N       E                     dE             d eps       ncg     rms          rms(c)
DAV:   8    -0.154651004716E+04    0.32385E-03   -0.23926E-03  4640   0.147E-01    0.111E-01
DAV:   9    -0.154651011149E+04   -0.64329E-04   -0.69339E-04  3336   0.639E-02
   1 F= -.15465101E+04 E0= -.15465101E+04  d E =-.127732E-27
the core state eigenenergies are
  73-  1s  -3551.3129  2s   -355.8576  2p   -282.8073

       N       E                     dE             d eps       ncg     rms          rms(c)
DAV:  18    -0.168701780433E+04    0.23280E-03   -0.37916E-04  2640   0.747E-02    0.105E-01
DAV:  19    -0.168701769281E+04    0.11152E-03   -0.11215E-03  3688   0.761E-02
   1 F= -.16870177E+04 E0= -.16870177E+04  d E =-.338021E-35
```

VASP's list of core levels for the supercell without the hole has it at -282.8073 eV. So the hole adds (-1687.018) − (-1546.510) + (-282.807) + 0.327 = -422.988 eV to the level's depth.

A hole in V2's 2p shell, on a 2×2×1 mesh. The settings with the hole are below, and then the last cycles without it and with it.

```
ENCUT = 450
LREAL = Auto
NBANDS = 433
ISMEAR = 0
SIGMA = 0.03
NELECT = 830.0
METAGGA = R2SCAN
ICORELEVEL = 2
CLNT = 3
CLN = 2
CLL = 1
CLZ = 1

       N       E                     dE             d eps       ncg     rms          rms(c)
DAV:  10    -0.154615657665E+04   -0.91555E-05   -0.14874E-03  4688   0.111E-01    0.702E-02
DAV:  11    -0.154615658398E+04   -0.73302E-05   -0.32353E-04  2688   0.665E-02
   1 F= -.15461566E+04 E0= -.15461566E+04  d E =-.107478E-38
the core state eigenenergies are
  97-  1s  -5405.9006  2s   -612.1519  2p   -513.3053

       N       E                     dE             d eps       ncg     rms          rms(c)
DAV:  79    -0.183303216590E+04    0.47604E-03   -0.38969E-04  2504   0.644E-02    0.163E+00
DAV:  80    -0.183303215468E+04    0.11224E-04   -0.10275E-04  2032   0.587E-02
   1 F= -.18330322E+04 E0= -.18330322E+04  d E =-.174573E-11
```

VASP's list of core levels for the supercell without the hole has it at -513.3053 eV. So the hole adds (-1833.032) − (-1546.157) + (-513.305) + 0.327 = -799.854 eV to the level's depth.

A hole in Nb2's 3d shell, on a 2×2×1 mesh. The settings with the hole are below, and then the last cycles without it and with it.

```
ENCUT = 450
LREAL = Auto
NBANDS = 433
ISMEAR = 0
SIGMA = 0.03
NELECT = 830.0
METAGGA = R2SCAN
ICORELEVEL = 2
CLNT = 4
CLN = 3
CLL = 2
CLZ = 1

       N       E                     dE             d eps       ncg     rms          rms(c)
DAV:  12    -0.154600557356E+04    0.12338E-03   -0.11052E-03  4056   0.709E-02    0.374E-02
DAV:  13    -0.154600557704E+04   -0.34838E-05   -0.11988E-04  2088   0.342E-02
   1 F= -.15460056E+04 E0= -.15460056E+04  d E =-.217975E-28
the core state eigenenergies are
 103-  1s -18895.4466  2s  -2660.3905  2p  -2380.4622  3s   -450.3816  3p   -357.5968
       3d   -205.6690

       N       E                     dE             d eps       ncg     rms          rms(c)
DAV:  16    -0.174755299088E+04    0.26243E-03   -0.78092E-04  3280   0.843E-02    0.829E-02
DAV:  17    -0.174755296634E+04    0.24537E-04   -0.65531E-04  3320   0.624E-02
   1 F= -.17475530E+04 E0= -.17475530E+04  d E =-.275690E-23
```

VASP's list of core levels for the supercell without the hole has it at -205.6690 eV. So the hole adds (-1747.553) − (-1546.006) + (-205.669) + 0.327 = -406.890 eV to the level's depth.

A hole in Nb3's 3d shell, on a 2×2×1 mesh. The settings with the hole are below, and then the last cycles without it and with it.

```
ENCUT = 450
LREAL = Auto
NBANDS = 433
ISMEAR = 0
SIGMA = 0.03
NELECT = 830.0
METAGGA = R2SCAN
ICORELEVEL = 2
CLNT = 4
CLN = 3
CLL = 2
CLZ = 1

       N       E                     dE             d eps       ncg     rms          rms(c)
DAV:  10    -0.154600053301E+04    0.14372E-03   -0.16411E-03  4118   0.957E-02    0.112E-01
DAV:  11    -0.154600046101E+04    0.71994E-04   -0.11129E-03  3896   0.705E-02
   1 F= -.15460005E+04 E0= -.15460005E+04  d E =-.443534E-26
the core state eigenenergies are
 103-  1s -18895.4172  2s  -2660.3608  2p  -2380.4323  3s   -450.3549  3p   -357.5701
       3d   -205.6421

       N       E                     dE             d eps       ncg     rms          rms(c)
DAV:  19    -0.174760978021E+04    0.13410E-03   -0.39060E-04  2800   0.651E-02    0.341E-02
DAV:  20    -0.174760979296E+04   -0.12752E-04   -0.15806E-04  2016   0.375E-02
   1 F= -.17476098E+04 E0= -.17476098E+04  d E =-.141079E-15
```

VASP's list of core levels for the supercell without the hole has it at -205.6421 eV. So the hole adds (-1747.610) − (-1546.000) + (-205.642) + 0.327 = -406.925 eV to the level's depth.

A hole in Sb2's 3d shell, on a 2×2×1 mesh. The settings with the hole are below, and then the last cycles without it and with it.

```
ENCUT = 450
LREAL = Auto
NBANDS = 437
ISMEAR = 0
SIGMA = 0.03
NELECT = 838.0
METAGGA = R2SCAN
ICORELEVEL = 2
CLNT = 5
CLN = 3
CLL = 2
CLZ = 1

       N       E                     dE             d eps       ncg     rms          rms(c)
DAV:   9    -0.154380711336E+04   -0.79515E-04   -0.19273E-03  3890   0.129E-01    0.148E-01
DAV:  10    -0.154380714162E+04   -0.28260E-04   -0.64535E-04  3328   0.987E-02
   1 F= -.15438071E+04 E0= -.15438071E+04  d E =-.289821E-15
the core state eigenenergies are
 109-  1s -30413.9590  2s  -4649.2376  2p  -4179.5597  3s   -918.2308  3p   -763.9193
       3d   -528.5545  4s   -151.4172  4p   -103.6679

       N       E                     dE             d eps       ncg     rms          rms(c)
DAV:  18    -0.182214908894E+04   -0.20752E-03   -0.27312E-03  4772   0.113E-01    0.535E-02
DAV:  19    -0.182214903382E+04    0.55116E-04   -0.17672E-04  2288   0.644E-02
   1 F= -.18221490E+04 E0= -.18221490E+04  d E =-.492111E-16
```

VASP's list of core levels for the supercell without the hole has it at -528.5545 eV. So the hole adds (-1822.149) − (-1543.807) + (-528.554) + 0.327 = -806.570 eV to the level's depth.

A hole in Sb3's 3d shell, on a 2×2×1 mesh. The settings with the hole are below, and then the last cycles without it and with it.

```
ENCUT = 450
LREAL = Auto
NBANDS = 437
ISMEAR = 0
SIGMA = 0.03
NELECT = 838.0
METAGGA = R2SCAN
ICORELEVEL = 2
CLNT = 5
CLN = 3
CLL = 2
CLZ = 1

       N       E                     dE             d eps       ncg     rms          rms(c)
DAV:   9    -0.154380765759E+04   -0.33081E-04   -0.29199E-03  4606   0.157E-01    0.109E-01
DAV:  10    -0.154380767222E+04   -0.14634E-04   -0.10346E-03  3802   0.954E-02
   1 F= -.15438077E+04 E0= -.15438077E+04  d E =-.663425E-22
the core state eigenenergies are
 109-  1s -30413.9855  2s  -4649.2643  2p  -4179.5865  3s   -918.2565  3p   -763.9450
       3d   -528.5803  4s   -151.4409  4p   -103.6915

       N       E                     dE             d eps       ncg     rms          rms(c)
DAV:  18    -0.182215177097E+04    0.86694E-03   -0.24042E-03  4816   0.174E-01    0.108E-01
DAV:  19    -0.182215167162E+04    0.99353E-04   -0.75047E-04  3648   0.103E-01
   1 F= -.18221517E+04 E0= -.18221517E+04  d E =-.433692E-31
```

VASP's list of core levels for the supercell without the hole has it at -528.5803 eV. So the hole adds (-1822.152) − (-1543.808) + (-528.580) + 0.327 = -806.598 eV to the level's depth.

The hole in Ta1 gave nothing, since the electrons didn't settle.

The hole in Ta3 gave nothing, since the electrons didn't settle.

| Site | Depth (eV) | Hole taken from | What it adds (eV) | Sum (eV) |
| --- | --- | --- | --- | --- |
| O1 | 517.021 | O6 | -645.131 | -128.111 |
| O2 | 516.998 | O6 | -645.131 | -128.133 |
| O3 | 517.020 | O21 | -645.339 | -128.320 |
| O4 | 517.564 | O12 | -645.694 | -128.129 |
| O5 | 516.982 | O21 | -645.339 | -128.357 |
| O6 | 517.048 | O6 | -645.131 | -128.084 |
| O7 | 517.026 | O6 | -645.131 | -128.105 |
| O8 | 516.998 | O6 | -645.131 | -128.134 |
| O9 | 516.917 | O16 | -645.329 | -128.412 |
| O10 | 516.928 | O16 | -645.329 | -128.400 |
| O11 | 517.005 | O21 | -645.339 | -128.334 |
| O12 | 517.592 | O12 | -645.694 | -128.102 |
| O13 | 516.987 | O21 | -645.339 | -128.352 |
| O14 | 517.001 | O6 | -645.131 | -128.131 |
| O15 | 517.003 | O6 | -645.131 | -128.129 |
| O16 | 516.904 | O16 | -645.329 | -128.425 |
| O17 | 516.993 | O6 | -645.131 | -128.138 |
| O18 | 517.039 | O6 | -645.131 | -128.092 |
| O19 | 516.960 | O21 | -645.339 | -128.379 |
| O20 | 517.562 | O12 | -645.694 | -128.131 |
| O21 | 517.019 | O21 | -645.339 | -128.321 |
| O22 | 516.943 | O16 | -645.329 | -128.386 |
| O23 | 516.907 | O16 | -645.329 | -128.422 |
| O24 | 516.986 | O6 | -645.131 | -128.145 |
| K1 | 283.595 | K1 | -422.987 | -139.392 |
| K2 | 283.476 | K11 | -423.015 | -139.539 |
| K3 | 283.489 | K11 | -423.015 | -139.526 |
| K4 | 283.595 | K9 | -422.998 | -139.403 |
| K5 | 283.593 | K9 | -422.998 | -139.406 |
| K6 | 283.481 | K11 | -423.015 | -139.534 |
| K7 | 283.486 | K11 | -423.015 | -139.529 |
| K8 | 283.584 | K9 | -422.998 | -139.414 |
| K9 | 283.586 | K9 | -422.998 | -139.412 |
| K10 | 283.485 | K11 | -423.015 | -139.530 |
| K11 | 283.466 | K11 | -423.015 | -139.548 |
| K12 | 283.603 | K12 | -422.988 | -139.385 |
| V1 | 514.104 | V2 | -799.854 | -285.750 |
| V2 | 514.082 | V2 | -799.854 | -285.772 |
| V3 | 514.074 | V2 | -799.854 | -285.781 |
| Nb1 | 206.450 | Nb3 | -406.925 | -200.475 |
| Nb2 | 206.445 | Nb2 | -406.890 | -200.444 |
| Nb3 | 206.416 | Nb3 | -406.925 | -200.509 |
| Sb1 | 529.231 | Sb3 | -806.598 | -277.367 |
| Sb2 | 529.203 | Sb2 | -806.570 | -277.367 |
| Sb3 | 529.229 | Sb3 | -806.598 | -277.369 |

### KNbO3, a competing phase

Within 0.02 Å its space group is R3m, and its cell of 5 atoms has these vectors in Å, which fix x, y and z: a₁ = (2.8305, 1.6342, 2.3186); a₂ = (-2.8305, 1.6342, 2.3186); a₃ = (0.0000, -3.2684, 2.3186). Each atom's number in VASP's tables for this cell (a supercell has its own), its site and its fractional coordinates are:

```
  1 O1    0.03088 0.52898 0.52898
  2 O1    0.52898 0.52898 0.03088
  3 O1    0.52898 0.03088 0.52898
  4 K1    0.01464 0.01463 0.01463
  5 Nb1   0.50303 0.50303 0.50303
```

(This table is printed above, under “NMR shieldings of K4TaNbVSbO12, polymorph S14”.)

The ground state in r²SCAN, on a 6×6×6 mesh, where the highest filled level is at 4.5338 and the lowest empty one at 7.1591 eV. Its core levels, by atom, are:

```
       N       E                     dE             d eps       ncg     rms          rms(c)
DAV:   8    -0.665889153195E+02    0.22052E-07   -0.71732E-07  1844   0.124E-02
   1 F= -.66588915E+02 E0= -.66588915E+02  d E =-.121076E-48

the core state eigenenergies are
   1-  1s   -512.3776
   2-  1s   -512.3776
   3-  1s   -512.3776
   4-  1s  -3547.6358  2s   -352.1679  2p   -279.1189
   5-  1s -18891.2274  2s  -2656.1668  2p  -2376.2374  3s   -446.1899  3p   -353.4052
       3d   -201.4748
```

The ground state in LAK, on a 6×6×6 mesh, where the highest filled level is at 4.6861 and the lowest empty one at 7.4384 eV. Its core levels, by atom, are:

```
       N       E                     dE             d eps       ncg     rms          rms(c)
DAV:  10    -0.146200628561E+02    0.20616E-06   -0.56043E-07  1564   0.769E-03
   1 F= -.14620063E+02 E0= -.14620063E+02  d E =-.754549E-47

the core state eigenenergies are
   1-  1s   -512.8687
   2-  1s   -512.8687
   3-  1s   -512.8687
   4-  1s  -3553.6377  2s   -355.1249  2p   -282.1185
   5-  1s -18909.7128  2s  -2666.0655  2p  -2387.1313  3s   -450.6188  3p   -357.6861
       3d   -205.4833
```

A level's depth is the highest filled level less its own energy:

| Site | Shell | Depth in r²SCAN (eV) | Depth in LAK (eV) |
| --- | --- | --- | --- |
| O1 | 1s | 516.911 | 517.555 |
| K1 | 2p | 283.653 | 286.805 |
| Nb1 | 3d | 206.009 | 210.169 |

Its holes are made in a supercell of 45 atoms, in which a hole's images lie at least 9.0 Å away. The electron leaves the cell, whose charge a uniform background cancels.

The charge's images are screened by the electrons' permittivity, which r²SCAN gives, for independent particles and at zero frequency, as:

```
  frequency dependent      REAL DIELECTRIC FUNCTION (independent particle, no local field effects) density-density
     E(ev)        X           Y           Z
  ------------------------------------------------
    0.000000    5.415247    5.415247    4.982142
```

Only the diagonal is shown and used.

With it, Ewald's sum for a point charge in this supercell gives 0.473 eV, which the images have taken off the hole's energy and is added back.

A hole in O1's 1s shell, on a 2×2×2 mesh. The settings with the hole are below, and then the last cycles without it and with it.

```
ENCUT = 450
LREAL = Auto
NBANDS = 170
ISMEAR = 0
SIGMA = 0.03
METAGGA = R2SCAN
ICORELEVEL = 2
CLNT = 1
CLN = 1
CLL = 0
CLZ = 1
NELECT = 324.0

       N       E                     dE             d eps       ncg     rms          rms(c)
DAV:   6    -0.556913355158E+03   -0.18265E-03   -0.15116E-03  3760   0.151E-01    0.449E-02
DAV:   7    -0.556913355340E+03   -0.18192E-06   -0.25757E-04  2664   0.590E-02
   1 F= -.55691336E+03 E0= -.55691336E+03  d E =-.189744E-19
the core state eigenenergies are
   1-  1s   -517.0886

       N       E                     dE             d eps       ncg     rms          rms(c)
DAV:  13    -0.685733463204E+03   -0.66782E-04   -0.15692E-03  3496   0.129E-01    0.371E-02
DAV:  14    -0.685733467691E+03   -0.44872E-05   -0.78359E-05  1744   0.454E-02
   1 F= -.68573347E+03 E0= -.68573347E+03  d E =-.110528E-22
```

VASP's list of core levels for the supercell without the hole has it at -517.0886 eV. So the hole adds (-685.733) − (-556.913) + (-517.089) + 0.473 = -645.436 eV to the level's depth.

A hole in K1's 2p shell, on a 2×2×2 mesh. The settings with the hole are below, and then the last cycles without it and with it.

```
ENCUT = 450
LREAL = Auto
NBANDS = 171
ISMEAR = 0
SIGMA = 0.03
NELECT = 326.0
METAGGA = R2SCAN
ICORELEVEL = 2
CLNT = 2
CLN = 2
CLL = 1
CLZ = 1

       N       E                     dE             d eps       ncg     rms          rms(c)
DAV:   6    -0.559519680488E+03   -0.33294E-04   -0.20285E-03  1912   0.179E-01    0.561E-02
DAV:   7    -0.559519666558E+03    0.13930E-04   -0.38224E-04  1464   0.724E-02
   1 F= -.55951967E+03 E0= -.55951967E+03  d E =-.466991E-23
the core state eigenenergies are
  28-  1s  -3551.9754  2s   -356.5141  2p   -283.4645

       N       E                     dE             d eps       ncg     rms          rms(c)
DAV:  20    -0.699570087371E+03    0.14356E-03   -0.11570E-03  2032   0.983E-02    0.899E-02
DAV:  21    -0.699570096690E+03   -0.93189E-05   -0.39295E-05   832   0.337E-02
   1 F= -.69957010E+03 E0= -.69957010E+03  d E =-.393945E-35
```

VASP's list of core levels for the supercell without the hole has it at -283.4645 eV. So the hole adds (-699.570) − (-559.520) + (-283.464) + 0.473 = -423.042 eV to the level's depth.

A hole in Nb1's 3d shell, on a 2×2×2 mesh. The settings with the hole are below, and then the last cycles without it and with it.

```
ENCUT = 450
LREAL = Auto
NBANDS = 171
ISMEAR = 0
SIGMA = 0.03
NELECT = 326.0
METAGGA = R2SCAN
ICORELEVEL = 2
CLNT = 3
CLN = 3
CLL = 2
CLZ = 1

       N       E                     dE             d eps       ncg     rms          rms(c)
DAV:   8    -0.559019427973E+03    0.10287E-03   -0.65594E-04  1528   0.112E-01    0.244E-01
DAV:   9    -0.559019465201E+03   -0.37228E-04   -0.39368E-04  1640   0.745E-02
   1 F= -.55901947E+03 E0= -.55901947E+03  d E =-.249563E-12
the core state eigenenergies are
  37-  1s -18895.6164  2s  -2660.5551  2p  -2380.6255  3s   -450.5814  3p   -357.7967
       3d   -205.8661

       N       E                     dE             d eps       ncg     rms          rms(c)
DAV:  10    -0.760408929695E+03    0.72515E-03   -0.40338E-03  2160   0.221E-01    0.114E+00
DAV:  11    -0.760408893388E+03    0.36307E-04   -0.41372E-04  1440   0.849E-02
   1 F= -.76040889E+03 E0= -.76040889E+03  d E =-.598706E-22
```

VASP's list of core levels for the supercell without the hole has it at -205.8661 eV. So the hole adds (-760.409) − (-559.019) + (-205.866) + 0.473 = -406.782 eV to the level's depth.

| Site | Depth (eV) | Hole taken from | What it adds (eV) | Sum (eV) |
| --- | --- | --- | --- | --- |
| O1 | 516.911 | O1 | -645.436 | -128.524 |
| K1 | 283.653 | K1 | -423.042 | -139.389 |
| Nb1 | 206.009 | Nb1 | -406.782 | -200.774 |

### KTaO3, a competing phase

Within 0.02 Å its space group is Pm-3m, and its cell of 5 atoms has these vectors in Å, which fix x, y and z: a₁ = (2.8156, 1.6256, 2.2987); a₂ = (-2.8156, 1.6256, 2.2987); a₃ = (0.0000, -3.2511, 2.2987). Each atom's number in VASP's tables for this cell (a supercell has its own), its site and its fractional coordinates are:

```
  1 O1    0.49718 0.99724 0.99724
  2 O1    0.99724 0.99724 0.49718
  3 O1    0.99724 0.49718 0.99724
  4 K1    0.49751 0.49751 0.49751
  5 Ta1   0.99752 0.99752 0.99752
```

(This table is printed above, under “NMR shieldings of K4TaNbVSbO12, polymorph S14”.)

The ground state in r²SCAN, on a 6×6×6 mesh, where the highest filled level is at 4.7117 and the lowest empty one at 7.3438 eV. Its core levels, by atom, are:

```
       N       E                     dE             d eps       ncg     rms          rms(c)
DAV:   8    -0.922780806146E+02   -0.50104E-06   -0.15897E-07  1836   0.622E-03
   1 F= -.92278081E+02 E0= -.92278081E+02  d E =-.141290E-12

the core state eigenenergies are
   1-  1s   -512.1447
   2-  1s   -512.1447
   3-  1s   -512.1447
   4-  1s  -3547.4299  2s   -351.9673  2p   -278.9177
   5-  1s -67523.6557  2s -11632.1797  2p -10200.7686  3s  -2674.8290  3p  -2247.6908
       3d  -1750.5658  4s   -548.1994  4p   -407.2191  4d   -226.2797  4f    -25.2159
```

The ground state in LAK, on a 6×6×6 mesh, where the highest filled level is at 4.8817 and the lowest empty one at 7.7681 eV. Its core levels, by atom, are:

```
       N       E                     dE             d eps       ncg     rms          rms(c)
DAV:   9     0.155323038498E+02   -0.55569E-06   -0.21857E-07  1728   0.617E-03
   1 F= 0.15532304E+02 E0= 0.15532304E+02  d E =-.312108E-19

the core state eigenenergies are
   1-  1s   -512.6000
   2-  1s   -512.6000
   3-  1s   -512.6000
   4-  1s  -3553.4161  2s   -354.9092  2p   -281.9023
   5-  1s -67555.9983  2s -11651.8695  2p -10222.2704  3s  -2683.3134  3p  -2256.6376
       3d  -1760.7897  4s   -552.2446  4p   -411.2369  4d   -230.2483  4f    -28.1855
```

A level's depth is the highest filled level less its own energy:

| Site | Shell | Depth in r²SCAN (eV) | Depth in LAK (eV) |
| --- | --- | --- | --- |
| O1 | 1s | 516.856 | 517.482 |
| K1 | 2p | 283.629 | 286.784 |
| Ta1 | 4f | 29.928 | 33.067 |

Its holes are made in a supercell of 45 atoms, in which a hole's images lie at least 8.9 Å away. The electron leaves the cell, whose charge a uniform background cancels.

The charge's images are screened by the electrons' permittivity, which r²SCAN gives, for independent particles and at zero frequency, as:

```
  frequency dependent      REAL DIELECTRIC FUNCTION (independent particle, no local field effects) density-density
     E(ev)        X           Y           Z
  ------------------------------------------------
    0.000000    4.939375    4.939375    4.939142
```

Only the diagonal is shown and used.

With it, Ewald's sum for a point charge in this supercell gives 0.507 eV, which the images have taken off the hole's energy and is added back.

A hole in O1's 1s shell, on a 2×2×2 mesh. The settings with the hole are below, and then the last cycles without it and with it.

```
ENCUT = 450
LREAL = Auto
NBANDS = 170
ISMEAR = 0
SIGMA = 0.03
METAGGA = R2SCAN
ICORELEVEL = 2
CLNT = 1
CLN = 1
CLL = 0
CLZ = 1
NELECT = 324.0

       N       E                     dE             d eps       ncg     rms          rms(c)
DAV:   6    -0.783345528477E+03   -0.30362E-04   -0.14328E-03  3472   0.112E-01    0.506E-02
DAV:   7    -0.783345519535E+03    0.89414E-05   -0.11269E-04  2376   0.411E-02
   1 F= -.78334552E+03 E0= -.78334552E+03  d E =-.264059E-17
the core state eigenenergies are
   1-  1s   -516.7778

       N       E                     dE             d eps       ncg     rms          rms(c)
DAV:  12    -0.912284966523E+03   -0.19166E-04   -0.14143E-03  3204   0.105E-01    0.541E-02
DAV:  13    -0.912284991671E+03   -0.25148E-04   -0.32958E-04  2640   0.619E-02
   1 F= -.91228499E+03 E0= -.91228499E+03  d E =-.279106E-21
```

VASP's list of core levels for the supercell without the hole has it at -516.7778 eV. So the hole adds (-912.285) − (-783.346) + (-516.778) + 0.507 = -645.210 eV to the level's depth.

A hole in K1's 2p shell, on a 2×2×2 mesh. The settings with the hole are below, and then the last cycles without it and with it.

```
ENCUT = 450
LREAL = Auto
NBANDS = 171
ISMEAR = 0
SIGMA = 0.03
NELECT = 326.0
METAGGA = R2SCAN
ICORELEVEL = 2
CLNT = 2
CLN = 2
CLL = 1
CLZ = 1

       N       E                     dE             d eps       ncg     rms          rms(c)
DAV:   6    -0.785962142377E+03    0.51077E-04   -0.15380E-03  3768   0.134E-01    0.845E-02
DAV:   7    -0.785962177464E+03   -0.35087E-04   -0.15066E-04  1950   0.422E-02
   1 F= -.78596218E+03 E0= -.78596218E+03  d E =-.864198E-17
the core state eigenenergies are
  28-  1s  -3551.6565  2s   -356.2009  2p   -283.1507

       N       E                     dE             d eps       ncg     rms          rms(c)
DAV:  16    -0.926341618492E+03   -0.87106E-04   -0.11461E-03  3432   0.952E-02    0.737E-02
DAV:  17    -0.926341591861E+03    0.26632E-04   -0.14911E-04  2144   0.463E-02
   1 F= -.92634159E+03 E0= -.92634159E+03  d E =-.902113E-35
```

VASP's list of core levels for the supercell without the hole has it at -283.1507 eV. So the hole adds (-926.342) − (-785.962) + (-283.151) + 0.507 = -423.023 eV to the level's depth.

The hole in Ta1 gave nothing, since the electrons didn't settle.

| Site | Depth (eV) | Hole taken from | What it adds (eV) | Sum (eV) |
| --- | --- | --- | --- | --- |
| O1 | 516.856 | O1 | -645.210 | -128.354 |
| K1 | 283.629 | K1 | -423.023 | -139.394 |

### KVO3, a competing phase

Within 0.02 Å its space group is Pbcm, and its cell of 20 atoms has these vectors in Å, which fix x, y and z: a₁ = (-5.1106, 0.0000, 0.0000); a₂ = (0.0000, 0.0000, -5.6149); a₃ = (0.0000, -10.5763, 0.0000). Each atom's number in VASP's tables for this cell (a supercell has its own), its site and its fractional coordinates are:

(This output is printed above, under “NMR shieldings of K4TaNbVSbO12, polymorph S14”.)

(This table is printed above, under “NMR shieldings of K4TaNbVSbO12, polymorph S14”.)

The ground state in r²SCAN, on a 5×4×2 mesh, where the highest filled level is at 1.2009 and the lowest empty one at 4.6490 eV. Its core levels, by atom, are:

```
       N       E                     dE             d eps       ncg     rms          rms(c)
DAV:  14    -0.221420556553E+03    0.10528E-06   -0.33842E-06  2736   0.389E-02
   1 F= -.22142056E+03 E0= -.22142056E+03  d E =-.242140E-61

the core state eigenenergies are
   1-  1s   -515.4008
   2-  1s   -515.4008
   3-  1s   -515.4008
   4-  1s   -515.4008
   5-  1s   -515.4604
   6-  1s   -515.4604
   7-  1s   -515.4604
   8-  1s   -515.4604
   9-  1s   -515.9637
  10-  1s   -515.9637
  11-  1s   -515.9637
  12-  1s   -515.9637
  13-  1s  -3550.8213  2s   -355.3303  2p   -282.2837
  14-  1s  -3550.8213  2s   -355.3303  2p   -282.2837
  15-  1s  -3550.8213  2s   -355.3303  2p   -282.2837
  16-  1s  -3550.8213  2s   -355.3303  2p   -282.2837
  17-  1s  -5404.0158  2s   -610.2366  2p   -511.3918
  18-  1s  -5404.0158  2s   -610.2366  2p   -511.3918
  19-  1s  -5404.0158  2s   -610.2366  2p   -511.3918
  20-  1s  -5404.0158  2s   -610.2366  2p   -511.3918
```

The ground state in LAK, on a 5×4×2 mesh, where the highest filled level is at 1.2557 and the lowest empty one at 4.8346 eV. Its core levels, by atom, are:

```
       N       E                     dE             d eps       ncg     rms          rms(c)
DAV:  14    -0.121851285777E+03    0.12312E-05   -0.11541E-06  2736   0.201E-02
   1 F= -.12185129E+03 E0= -.12185129E+03  d E =-.477386E-16

the core state eigenenergies are
   1-  1s   -516.0458
   2-  1s   -516.0458
   3-  1s   -516.0458
   4-  1s   -516.0458
   5-  1s   -516.1148
   6-  1s   -516.1148
   7-  1s   -516.1148
   8-  1s   -516.1148
   9-  1s   -516.5721
  10-  1s   -516.5721
  11-  1s   -516.5721
  12-  1s   -516.5721
  13-  1s  -3556.8352  2s   -358.2968  2p   -285.2929
  14-  1s  -3556.8352  2s   -358.2968  2p   -285.2929
  15-  1s  -3556.8352  2s   -358.2968  2p   -285.2929
  16-  1s  -3556.8352  2s   -358.2968  2p   -285.2929
  17-  1s  -5412.8206  2s   -614.3307  2p   -515.9200
  18-  1s  -5412.8206  2s   -614.3307  2p   -515.9200
  19-  1s  -5412.8206  2s   -614.3307  2p   -515.9200
  20-  1s  -5412.8206  2s   -614.3307  2p   -515.9200
```

A level's depth is the highest filled level less its own energy:

| Site | Shell | Depth in r²SCAN (eV) | Depth in LAK (eV) |
| --- | --- | --- | --- |
| O1 | 1s | 516.602 | 517.302 |
| O2 | 1s | 516.661 | 517.370 |
| O3 | 1s | 517.165 | 517.828 |
| K1 | 2p | 283.485 | 286.549 |
| V1 | 2p | 512.593 | 517.176 |

Its holes are made in a supercell of 80 atoms, in which a hole's images lie at least 11.2 Å away. The electron leaves the cell, whose charge a uniform background cancels.

The charge's images are screened by the electrons' permittivity, which r²SCAN gives, for independent particles and at zero frequency, as:

```
  frequency dependent      REAL DIELECTRIC FUNCTION (independent particle, no local field effects) density-density
     E(ev)        X           Y           Z          XY          YZ          ZX
  --------------------------------------------------------------------------------------------------------------
    0.000000    4.193502    4.302953    3.530256    0.000000    0.000000   -0.000000
```

With it, Ewald's sum for a point charge in this supercell gives 0.487 eV, which the images have taken off the hole's energy and is added back.

A hole in O1's 1s shell, on a 2×2×2 mesh. The settings with the hole are below, and then the last cycles without it and with it.

```
ENCUT = 450
LREAL = Auto
NBANDS = 300
ISMEAR = 0
SIGMA = 0.03
METAGGA = R2SCAN
ICORELEVEL = 2
CLNT = 1
CLN = 1
CLL = 0
CLZ = 1
NELECT = 576.0

       N       E                     dE             d eps       ncg     rms          rms(c)
DAV:   8    -0.807507754815E+03    0.13213E-03   -0.67605E-03  4785   0.212E-01    0.102E-01
DAV:   9    -0.807507816005E+03   -0.61190E-04   -0.55545E-04  3765   0.759E-02
   1 F= -.80750782E+03 E0= -.80750782E+03  d E =-.403514E-28
the core state eigenenergies are
   1-  1s   -518.8129

       N       E                     dE             d eps       ncg     rms          rms(c)
DAV:  22    -0.934554611790E+03    0.91141E-04   -0.15878E-04  3045   0.314E-02    0.624E-02
DAV:  23    -0.934554597586E+03    0.14204E-04   -0.31850E-05  2070   0.174E-02
   1 F= -.93455460E+03 E0= -.93455460E+03  d E =-.115286E-24
```

VASP's list of core levels for the supercell without the hole has it at -518.8129 eV. So the hole adds (-934.555) − (-807.508) + (-518.813) + 0.487 = -645.373 eV to the level's depth.

A hole in O2's 1s shell, on a 2×2×2 mesh. The settings with the hole are below, and then the last cycles without it and with it.

```
ENCUT = 450
LREAL = Auto
NBANDS = 300
ISMEAR = 0
SIGMA = 0.03
METAGGA = R2SCAN
ICORELEVEL = 2
CLNT = 1
CLN = 1
CLL = 0
CLZ = 1
NELECT = 576.0

       N       E                     dE             d eps       ncg     rms          rms(c)
DAV:   8    -0.807506047996E+03    0.15480E-03   -0.70126E-03  4800   0.213E-01    0.103E-01
DAV:   9    -0.807506117085E+03   -0.69090E-04   -0.61617E-04  3900   0.780E-02
   1 F= -.80750612E+03 E0= -.80750612E+03  d E =-.136879E-28
the core state eigenenergies are
   1-  1s   -518.8687

       N       E                     dE             d eps       ncg     rms          rms(c)
DAV:  15    -0.934407651114E+03    0.93555E-04   -0.21354E-03  4440   0.119E-01    0.120E-01
DAV:  16    -0.934407609427E+03    0.41687E-04   -0.49314E-04  3435   0.706E-02
   1 F= -.93440761E+03 E0= -.93440761E+03  d E =-.830729E-21
```

VASP's list of core levels for the supercell without the hole has it at -518.8687 eV. So the hole adds (-934.408) − (-807.506) + (-518.869) + 0.487 = -645.283 eV to the level's depth.

A hole in O3's 1s shell, on a 2×2×2 mesh. The settings with the hole are below, and then the last cycles without it and with it.

```
ENCUT = 450
LREAL = Auto
NBANDS = 300
ISMEAR = 0
SIGMA = 0.03
METAGGA = R2SCAN
ICORELEVEL = 2
CLNT = 1
CLN = 1
CLL = 0
CLZ = 1
NELECT = 576.0

       N       E                     dE             d eps       ncg     rms          rms(c)
DAV:   8    -0.807486327718E+03    0.29341E-03   -0.90027E-03  6360   0.222E-01    0.130E-01
DAV:   9    -0.807486353465E+03   -0.25747E-04   -0.45736E-04  4590   0.740E-02
   1 F= -.80748635E+03 E0= -.80748635E+03  d E =-.361282E-29
the core state eigenenergies are
   1-  1s   -519.3571

       N       E                     dE             d eps       ncg     rms          rms(c)
DAV:  14    -0.933802999209E+03    0.31086E-03   -0.26731E-03  6570   0.152E-01    0.131E-01
DAV:  15    -0.933802959298E+03    0.39911E-04   -0.71052E-04  5475   0.671E-02
   1 F= -.93380296E+03 E0= -.93380296E+03  d E =-.971100E-12
```

VASP's list of core levels for the supercell without the hole has it at -519.3571 eV. So the hole adds (-933.803) − (-807.486) + (-519.357) + 0.487 = -645.187 eV to the level's depth.

A hole in K1's 2p shell, on a 2×2×2 mesh. The settings with the hole are below, and then the last cycles without it and with it.

```
ENCUT = 450
LREAL = Auto
NBANDS = 301
ISMEAR = 0
SIGMA = 0.03
NELECT = 578.0
METAGGA = R2SCAN
ICORELEVEL = 2
CLNT = 2
CLN = 2
CLL = 1
CLZ = 1

       N       E                     dE             d eps       ncg     rms          rms(c)
DAV:   9    -0.810039198540E+03   -0.16647E-03   -0.23491E-03  4777   0.162E-01    0.934E-02
DAV:  10    -0.810039196472E+03    0.20686E-05   -0.34409E-04  2995   0.564E-02
   1 F= -.81003920E+03 E0= -.81003920E+03  d E =-.996336E-27
the core state eigenenergies are
  49-  1s  -3553.9467  2s   -358.4592  2p   -285.4122

       N       E                     dE             d eps       ncg     rms          rms(c)
DAV:  15    -0.947747422516E+03    0.54756E-04   -0.13062E-03  4520   0.872E-02    0.142E-01
DAV:  16    -0.947747390982E+03    0.31533E-04   -0.26260E-04  2992   0.549E-02
   1 F= -.94774739E+03 E0= -.94774739E+03  d E =-.596798E-14
```

VASP's list of core levels for the supercell without the hole has it at -285.4122 eV. So the hole adds (-947.747) − (-810.039) + (-285.412) + 0.487 = -422.633 eV to the level's depth.

A hole in V1's 2p shell, on a 2×2×2 mesh. The settings with the hole are below, and then the last cycles without it and with it.

```
ENCUT = 450
LREAL = Auto
NBANDS = 301
ISMEAR = 0
SIGMA = 0.03
NELECT = 578.0
METAGGA = R2SCAN
ICORELEVEL = 2
CLNT = 3
CLN = 2
CLL = 1
CLZ = 1

       N       E                     dE             d eps       ncg     rms          rms(c)
DAV:   9    -0.809776035999E+03   -0.51700E-04   -0.11328E-03  5038   0.112E-01    0.447E-02
DAV:  10    -0.809776060266E+03   -0.24266E-04   -0.96622E-05  2048   0.543E-02
   1 F= -.80977606E+03 E0= -.80977606E+03  d E =-.228520E-16
the core state eigenenergies are
  65-  1s  -5407.1745  2s   -613.4194  2p   -514.5713

       N       E                     dE             d eps       ncg     rms          rms(c)
DAV:  17    -0.109491453272E+04    0.10572E-03   -0.52024E-04  3590   0.615E-02    0.101E-01
DAV:  18    -0.109491446482E+04    0.67895E-04   -0.23663E-04  2763   0.494E-02
   1 F= -.10949145E+04 E0= -.10949145E+04  d E =-.215282E-47
```

VASP's list of core levels for the supercell without the hole has it at -514.5713 eV. So the hole adds (-1094.914) − (-809.776) + (-514.571) + 0.487 = -799.223 eV to the level's depth.

| Site | Depth (eV) | Hole taken from | What it adds (eV) | Sum (eV) |
| --- | --- | --- | --- | --- |
| O1 | 516.602 | O1 | -645.373 | -128.771 |
| O2 | 516.661 | O2 | -645.283 | -128.622 |
| O3 | 517.165 | O3 | -645.187 | -128.022 |
| K1 | 283.485 | K1 | -422.633 | -139.149 |
| V1 | 512.593 | V1 | -799.223 | -286.630 |

### KSbO3, a competing phase

Within 0.02 Å its space group is Pn-3, and its cell of 60 atoms has these vectors in Å, which fix x, y and z: a₁ = (9.5922, 0.0000, 0.0000); a₂ = (0.0000, 9.5922, 0.0000); a₃ = (0.0000, 0.0000, 9.5922). Each atom's number in VASP's tables for this cell (a supercell has its own), its site and its fractional coordinates are:

(This output is printed above, under “NMR shieldings of K4TaNbVSbO12, polymorph S14”.)

(This table is printed above, under “NMR shieldings of K4TaNbVSbO12, polymorph S14”.)

The ground state in r²SCAN, on a 3×3×3 mesh, where the highest filled level is at 2.9772 and the lowest empty one at 5.8219 eV. Its core levels, by atom, are:

```
       N       E                     dE             d eps       ncg     rms          rms(c)
DAV:  10    -0.733831615964E+03    0.56039E-05   -0.23244E-05  2056   0.622E-02
   1 F= -.73383162E+03 E0= -.73383162E+03  d E =-.746777E-17

the core state eigenenergies are
   1-  1s   -513.7722
   2-  1s   -513.7722
   3-  1s   -513.7722
   4-  1s   -513.7722
   5-  1s   -513.7722
   6-  1s   -513.7722
   7-  1s   -513.7722
   8-  1s   -513.7722
   9-  1s   -513.7722
  10-  1s   -513.7722
  11-  1s   -513.7722
  12-  1s   -513.7722
  13-  1s   -513.7722
  14-  1s   -513.7722
  15-  1s   -513.6861
  16-  1s   -513.7722
  17-  1s   -513.7722
  18-  1s   -513.7722
  19-  1s   -513.7722
  20-  1s   -513.7722
  21-  1s   -513.7722
  22-  1s   -513.7722
  23-  1s   -513.7722
  24-  1s   -513.7722
  25-  1s   -513.6861
  26-  1s   -513.6861
  27-  1s   -513.6861
  28-  1s   -513.6861
  29-  1s   -513.6861
  30-  1s   -513.6861
  31-  1s   -513.6861
  32-  1s   -513.6861
  33-  1s   -513.6861
  34-  1s   -513.6861
  35-  1s   -513.6861
  36-  1s   -513.7722
  37-  1s  -3548.8729  2s   -353.4206  2p   -280.3700
  38-  1s  -3548.8729  2s   -353.4206  2p   -280.3700
  39-  1s  -3548.8729  2s   -353.4206  2p   -280.3700
  40-  1s  -3548.8729  2s   -353.4206  2p   -280.3700
  41-  1s  -3549.8432  2s   -354.3549  2p   -281.3081
  42-  1s  -3549.8432  2s   -354.3549  2p   -281.3081
  43-  1s  -3549.8432  2s   -354.3549  2p   -281.3081
  44-  1s  -3549.8432  2s   -354.3549  2p   -281.3081
  45-  1s  -3549.8432  2s   -354.3549  2p   -281.3081
  46-  1s  -3549.8432  2s   -354.3549  2p   -281.3081
  47-  1s  -3549.8432  2s   -354.3549  2p   -281.3081
  48-  1s  -3549.8432  2s   -354.3549  2p   -281.3081
  49-  1s -30411.0071  2s  -4646.3009  2p  -4176.6223  3s   -915.2971  3p   -760.9856
       3d   -525.6210  4s   -148.4890  4p   -100.7415
  50-  1s -30411.0071  2s  -4646.3009  2p  -4176.6223  3s   -915.2971  3p   -760.9856
       3d   -525.6210  4s   -148.4890  4p   -100.7416
  51-  1s -30411.0071  2s  -4646.3009  2p  -4176.6223  3s   -915.2971  3p   -760.9856
       3d   -525.6210  4s   -148.4890  4p   -100.7416
  52-  1s -30411.0071  2s  -4646.3009  2p  -4176.6223  3s   -915.2971  3p   -760.9856
       3d   -525.6210  4s   -148.4890  4p   -100.7416
  53-  1s -30411.0071  2s  -4646.3009  2p  -4176.6223  3s   -915.2971  3p   -760.9856
       3d   -525.6210  4s   -148.4890  4p   -100.7416
  54-  1s -30411.0071  2s  -4646.3009  2p  -4176.6223  3s   -915.2971  3p   -760.9856
       3d   -525.6210  4s   -148.4890  4p   -100.7415
  55-  1s -30411.0071  2s  -4646.3009  2p  -4176.6223  3s   -915.2971  3p   -760.9856
       3d   -525.6210  4s   -148.4890  4p   -100.7415
  56-  1s -30411.0071  2s  -4646.3009  2p  -4176.6223  3s   -915.2971  3p   -760.9856
       3d   -525.6210  4s   -148.4890  4p   -100.7416
  57-  1s -30411.0071  2s  -4646.3009  2p  -4176.6223  3s   -915.2971  3p   -760.9856
       3d   -525.6210  4s   -148.4890  4p   -100.7416
  58-  1s -30411.0071  2s  -4646.3009  2p  -4176.6223  3s   -915.2971  3p   -760.9856
       3d   -525.6210  4s   -148.4890  4p   -100.7416
  59-  1s -30411.0071  2s  -4646.3009  2p  -4176.6223  3s   -915.2971  3p   -760.9856
       3d   -525.6210  4s   -148.4890  4p   -100.7416
  60-  1s -30411.0071  2s  -4646.3009  2p  -4176.6223  3s   -915.2971  3p   -760.9856
       3d   -525.6210  4s   -148.4890  4p   -100.7415
```

The ground state in LAK, on a 3×3×3 mesh, where the highest filled level is at 3.0879 and the lowest empty one at 6.0890 eV. Its core levels, by atom, are:

```
       N       E                     dE             d eps       ncg     rms          rms(c)
DAV:  14     0.630976203831E+02    0.21231E-05   -0.65263E-06  1912   0.341E-02
   1 F= 0.63097620E+02 E0= 0.63097620E+02  d E =-.170757E-30

the core state eigenenergies are
   1-  1s   -514.2932
   2-  1s   -514.2932
   3-  1s   -514.2932
   4-  1s   -514.2932
   5-  1s   -514.2932
   6-  1s   -514.2932
   7-  1s   -514.2932
   8-  1s   -514.2932
   9-  1s   -514.2932
  10-  1s   -514.2932
  11-  1s   -514.2932
  12-  1s   -514.2932
  13-  1s   -514.2932
  14-  1s   -514.2932
  15-  1s   -514.2432
  16-  1s   -514.2932
  17-  1s   -514.2932
  18-  1s   -514.2932
  19-  1s   -514.2932
  20-  1s   -514.2932
  21-  1s   -514.2932
  22-  1s   -514.2932
  23-  1s   -514.2932
  24-  1s   -514.2932
  25-  1s   -514.2432
  26-  1s   -514.2432
  27-  1s   -514.2432
  28-  1s   -514.2432
  29-  1s   -514.2432
  30-  1s   -514.2432
  31-  1s   -514.2432
  32-  1s   -514.2432
  33-  1s   -514.2432
  34-  1s   -514.2432
  35-  1s   -514.2432
  36-  1s   -514.2932
  37-  1s  -3554.8601  2s   -356.3648  2p   -283.3568
  38-  1s  -3554.8601  2s   -356.3648  2p   -283.3568
  39-  1s  -3554.8601  2s   -356.3648  2p   -283.3568
  40-  1s  -3554.8601  2s   -356.3648  2p   -283.3568
  41-  1s  -3555.8072  2s   -357.2741  2p   -284.2696
  42-  1s  -3555.8072  2s   -357.2741  2p   -284.2696
  43-  1s  -3555.8072  2s   -357.2741  2p   -284.2696
  44-  1s  -3555.8072  2s   -357.2741  2p   -284.2696
  45-  1s  -3555.8072  2s   -357.2741  2p   -284.2696
  46-  1s  -3555.8072  2s   -357.2741  2p   -284.2696
  47-  1s  -3555.8072  2s   -357.2741  2p   -284.2696
  48-  1s  -3555.8072  2s   -357.2741  2p   -284.2696
  49-  1s -30433.7697  2s  -4658.8440  2p  -4190.2931  3s   -920.1361  3p   -765.9470
       3d   -531.1256  4s   -150.7045  4p   -102.8382
  50-  1s -30433.7697  2s  -4658.8440  2p  -4190.2931  3s   -920.1361  3p   -765.9470
       3d   -531.1256  4s   -150.7045  4p   -102.8382
  51-  1s -30433.7697  2s  -4658.8439  2p  -4190.2931  3s   -920.1361  3p   -765.9470
       3d   -531.1256  4s   -150.7045  4p   -102.8382
  52-  1s -30433.7697  2s  -4658.8440  2p  -4190.2931  3s   -920.1361  3p   -765.9470
       3d   -531.1256  4s   -150.7045  4p   -102.8382
  53-  1s -30433.7697  2s  -4658.8439  2p  -4190.2931  3s   -920.1361  3p   -765.9470
       3d   -531.1256  4s   -150.7045  4p   -102.8382
  54-  1s -30433.7697  2s  -4658.8440  2p  -4190.2931  3s   -920.1361  3p   -765.9470
       3d   -531.1256  4s   -150.7045  4p   -102.8382
  55-  1s -30433.7697  2s  -4658.8440  2p  -4190.2931  3s   -920.1361  3p   -765.9470
       3d   -531.1256  4s   -150.7045  4p   -102.8382
  56-  1s -30433.7697  2s  -4658.8440  2p  -4190.2931  3s   -920.1361  3p   -765.9470
       3d   -531.1256  4s   -150.7045  4p   -102.8382
  57-  1s -30433.7697  2s  -4658.8439  2p  -4190.2931  3s   -920.1361  3p   -765.9470
       3d   -531.1256  4s   -150.7045  4p   -102.8382
  58-  1s -30433.7697  2s  -4658.8440  2p  -4190.2931  3s   -920.1361  3p   -765.9470
       3d   -531.1256  4s   -150.7045  4p   -102.8382
  59-  1s -30433.7697  2s  -4658.8439  2p  -4190.2931  3s   -920.1361  3p   -765.9470
       3d   -531.1256  4s   -150.7045  4p   -102.8382
  60-  1s -30433.7697  2s  -4658.8440  2p  -4190.2931  3s   -920.1361  3p   -765.9470
       3d   -531.1256  4s   -150.7045  4p   -102.8382
```

A level's depth is the highest filled level less its own energy:

| Site | Shell | Depth in r²SCAN (eV) | Depth in LAK (eV) |
| --- | --- | --- | --- |
| O1 | 1s | 516.749 | 517.381 |
| O2 | 1s | 516.663 | 517.331 |
| K1 | 2p | 283.347 | 286.445 |
| K2 | 2p | 284.285 | 287.358 |
| Sb1 | 3d | 528.598 | 534.214 |

Its holes are made in a supercell of 60 atoms, in which a hole's images lie at least 9.6 Å away. The electron leaves the cell, whose charge a uniform background cancels.

The charge's images are screened by the electrons' permittivity, which r²SCAN gives, for independent particles and at zero frequency, as:

```
  frequency dependent      REAL DIELECTRIC FUNCTION (independent particle, no local field effects) density-density
     E(ev)        X           Y           Z          XY          YZ          ZX
  --------------------------------------------------------------------------------------------------------------
    0.000000    3.302126    3.302126    3.302126   -0.000000    0.000000    0.000000
```

With it, Ewald's sum for a point charge in this supercell gives 0.645 eV, which the images have taken off the hole's energy and is added back.

A hole in O2's 1s shell, on a 2×2×2 mesh. The settings with the hole are below, and then the last cycles without it and with it.

```
ENCUT = 450
LREAL = Auto
NBANDS = 189
ISMEAR = 0
SIGMA = 0.03
METAGGA = R2SCAN
ICORELEVEL = 2
CLNT = 1
CLN = 1
CLL = 0
CLZ = 1
NELECT = 360.0

       N       E                     dE             d eps       ncg     rms          rms(c)
DAV:   7    -0.703784014271E+03   -0.23601E-03   -0.61074E-04  3648   0.670E-02    0.310E-02
DAV:   8    -0.703783978620E+03    0.35651E-04   -0.48344E-05  1920   0.373E-02
   1 F= -.70378398E+03 E0= -.70378398E+03  d E =-.304523E-21
the core state eigenenergies are
   1-  1s   -515.6500

       N       E                     dE             d eps       ncg     rms          rms(c)
DAV:  17    -0.833636424315E+03    0.11683E-03   -0.11124E-04  2200   0.355E-02    0.177E-02
DAV:  18    -0.833636417847E+03    0.64678E-05   -0.38681E-05  1784   0.259E-02
   1 F= -.83363642E+03 E0= -.83363642E+03  d E =-.134026E-21
```

VASP's list of core levels for the supercell without the hole has it at -515.6500 eV. So the hole adds (-833.636) − (-703.784) + (-515.650) + 0.645 = -644.858 eV to the level's depth.

A hole in K1's 2p shell, on a 2×2×2 mesh. The settings with the hole are below, and then the last cycles without it and with it.

```
ENCUT = 450
LREAL = Auto
NBANDS = 190
ISMEAR = 0
SIGMA = 0.03
NELECT = 362.0
METAGGA = R2SCAN
ICORELEVEL = 2
CLNT = 2
CLN = 2
CLL = 1
CLZ = 1

       N       E                     dE             d eps       ncg     rms          rms(c)
DAV:   7    -0.706410630001E+03   -0.13150E-03   -0.50404E-04  1376   0.687E-02    0.238E-02
DAV:   8    -0.706410667237E+03   -0.37237E-04   -0.51110E-05   960   0.367E-02
   1 F= -.70641067E+03 E0= -.70641067E+03  d E =-.692140E-23
the core state eigenenergies are
  37-  1s  -3550.5241  2s   -355.0793  2p   -282.0280

       N       E                     dE             d eps       ncg     rms          rms(c)
DAV:  16    -0.847666244516E+03   -0.14324E-03   -0.56847E-04  1776   0.741E-02    0.157E-01
DAV:  17    -0.847666245969E+03   -0.14531E-05   -0.45408E-05   928   0.287E-02
   1 F= -.84766625E+03 E0= -.84766625E+03  d E =-.326724E-28
```

VASP's list of core levels for the supercell without the hole has it at -282.0280 eV. So the hole adds (-847.666) − (-706.411) + (-282.028) + 0.645 = -422.639 eV to the level's depth.

A hole in K2's 2p shell, on a 2×2×2 mesh. The settings with the hole are below, and then the last cycles without it and with it.

```
ENCUT = 450
LREAL = Auto
NBANDS = 190
ISMEAR = 0
SIGMA = 0.03
NELECT = 362.0
METAGGA = R2SCAN
ICORELEVEL = 2
CLNT = 2
CLN = 2
CLL = 1
CLZ = 1

       N       E                     dE             d eps       ncg     rms          rms(c)
DAV:   6    -0.706337413706E+03    0.36649E-03   -0.16770E-03  2072   0.130E-01    0.841E-02
DAV:   7    -0.706337454160E+03   -0.40453E-04   -0.35562E-04  1360   0.699E-02
   1 F= -.70633745E+03 E0= -.70633745E+03  d E =-.524879E-21
the core state eigenenergies are
  37-  1s  -3551.4979  2s   -356.0164  2p   -282.9689

       N       E                     dE             d eps       ncg     rms          rms(c)
DAV:  19    -0.846531847784E+03   -0.80220E-04   -0.45764E-04  1664   0.619E-02    0.171E-01
DAV:  20    -0.846531829424E+03    0.18360E-04   -0.90467E-05   976   0.386E-02
   1 F= -.84653183E+03 E0= -.84653183E+03  d E =-.658989E-16
```

VASP's list of core levels for the supercell without the hole has it at -282.9689 eV. So the hole adds (-846.532) − (-706.337) + (-282.969) + 0.645 = -422.518 eV to the level's depth.

A hole in Sb1's 3d shell, on a 2×2×2 mesh. The settings with the hole are below, and then the last cycles without it and with it.

```
ENCUT = 450
LREAL = Auto
NBANDS = 194
ISMEAR = 0
SIGMA = 0.03
NELECT = 370.0
METAGGA = R2SCAN
ICORELEVEL = 2
CLNT = 3
CLN = 3
CLL = 2
CLZ = 1

       N       E                     dE             d eps       ncg     rms          rms(c)
DAV:   7    -0.703665978544E+03   -0.79731E-04   -0.21507E-04  2448   0.479E-02    0.311E-02
DAV:   8    -0.703665986483E+03   -0.79389E-05   -0.36880E-05  1776   0.669E-02
   1 F= -.70366599E+03 E0= -.70366599E+03  d E =-.534455E-11
the core state eigenenergies are
  49-  1s -30412.9367  2s  -4648.2318  2p  -4178.5530  3s   -917.2303  3p   -762.9188
       3d   -527.5540  4s   -150.4259  4p   -102.6789

       N       E                     dE             d eps       ncg     rms          rms(c)
DAV:  13    -0.983022113898E+03    0.80428E-04   -0.60483E-04  4184   0.805E-02    0.802E-02
DAV:  14    -0.983022111913E+03    0.19846E-05   -0.74810E-05  2032   0.330E-02
   1 F= -.98302211E+03 E0= -.98302211E+03  d E =-.768417E-40
```

VASP's list of core levels for the supercell without the hole has it at -527.5540 eV. So the hole adds (-983.022) − (-703.666) + (-527.554) + 0.645 = -806.265 eV to the level's depth.

| Site | Depth (eV) | Hole taken from | What it adds (eV) | Sum (eV) |
| --- | --- | --- | --- | --- |
| O1 | 516.749 | O2 | -644.858 | -128.108 |
| O2 | 516.663 | O2 | -644.858 | -128.194 |
| K1 | 283.347 | K1 | -422.639 | -139.291 |
| K2 | 284.285 | K2 | -422.518 | -138.233 |
| Sb1 | 528.598 | Sb1 | -806.265 | -277.667 |

### Shifts

The mean of O's sums in KNbO3, weighted by atoms, is -128.524 eV. So O1's line lies at -128.111 − (-128.524) = +0.41 eV from it. The column without the hole is the same difference of the depths alone, and the error bar is how much that changes in LAK.

| Element | Reference | Mean of its sums (eV) |
| --- | --- | --- |
| O | KNbO3 | -128.524 |
| K | KNbO3 | -139.389 |
| V | KVO3 | -286.630 |
| Nb | KNbO3 | -200.774 |
| Sb | KSbO3 | -277.667 |

| Line | Phase | Site | Atoms | Reference | Shift (eV) | That shell's level, without the hole (eV) | Own hole |
| --- | --- | --- | --- | --- | --- | --- | --- |
| O 1s | S39 | O1 | 1 | KNbO3 | +0.41 ± 0.02 | +0.11 | no |
| O 1s | S39 | O2 | 2 | KNbO3 | +0.39 ± 0.02 | +0.09 | no |
| O 1s | S39 | O3 | 1 | KNbO3 | +0.20 ± 0.02 | +0.11 | no |
| O 1s | S39 | O4 | 2 | KNbO3 | +0.39 ± 0.02 | +0.65 | no |
| O 1s | S39 | O5 | 1 | KNbO3 | +0.17 ± 0.02 | +0.07 | no |
| O 1s | S39 | O6 | 2 | KNbO3 | +0.44 ± 0.02 | +0.14 | yes |
| O 1s | S39 | O7 | 1 | KNbO3 | +0.42 ± 0.03 | +0.11 | no |
| O 1s | S39 | O8 | 2 | KNbO3 | +0.39 ± 0.02 | +0.09 | no |
| O 1s | S39 | O9 | 1 | KNbO3 | +0.11 ± 0.02 | +0.01 | no |
| O 1s | S39 | O10 | 2 | KNbO3 | +0.12 ± 0.02 | +0.02 | no |
| O 1s | S39 | O11 | 1 | KNbO3 | +0.19 ± 0.01 | +0.09 | no |
| O 1s | S39 | O12 | 2 | KNbO3 | +0.42 ± 0.02 | +0.68 | yes |
| O 1s | S39 | O13 | 1 | KNbO3 | +0.17 ± 0.02 | +0.08 | no |
| O 1s | S39 | O14 | 2 | KNbO3 | +0.39 ± 0.02 | +0.09 | no |
| O 1s | S39 | O15 | 1 | KNbO3 | +0.40 ± 0.03 | +0.09 | no |
| O 1s | S39 | O16 | 2 | KNbO3 | +0.10 ± 0.02 | -0.01 | yes |
| O 1s | S39 | O17 | 1 | KNbO3 | +0.39 ± 0.03 | +0.08 | no |
| O 1s | S39 | O18 | 2 | KNbO3 | +0.43 ± 0.02 | +0.13 | no |
| O 1s | S39 | O19 | 1 | KNbO3 | +0.15 ± 0.02 | +0.05 | no |
| O 1s | S39 | O20 | 2 | KNbO3 | +0.39 ± 0.02 | +0.65 | no |
| O 1s | S39 | O21 | 1 | KNbO3 | +0.20 ± 0.02 | +0.11 | yes |
| O 1s | S39 | O22 | 2 | KNbO3 | +0.14 ± 0.02 | +0.03 | no |
| O 1s | S39 | O23 | 1 | KNbO3 | +0.10 ± 0.02 | +0.00 | no |
| O 1s | S39 | O24 | 2 | KNbO3 | +0.38 ± 0.02 | +0.07 | no |
| O 1s | KTaO3 | O1 | 3 | KNbO3 | +0.17 ± 0.02 | -0.06 | yes |
| O 1s | KVO3 | O1 | 4 | KNbO3 | -0.25 ± 0.06 | -0.31 | yes |
| O 1s | KVO3 | O2 | 4 | KNbO3 | -0.10 ± 0.07 | -0.25 | yes |
| O 1s | KVO3 | O3 | 4 | KNbO3 | +0.50 ± 0.02 | +0.25 | yes |
| O 1s | KSbO3 | O1 | 24 | KNbO3 | +0.42 ± 0.01 | -0.16 | no |
| O 1s | KSbO3 | O2 | 12 | KNbO3 | +0.33 ± 0.02 | -0.25 | yes |
| K 2p | S39 | K1 | 1 | KNbO3 | +0.00 ± <0.01 | -0.06 | yes |
| K 2p | S39 | K2 | 1 | KNbO3 | -0.15 ± 0.01 | -0.18 | no |
| K 2p | S39 | K3 | 1 | KNbO3 | -0.14 ± 0.01 | -0.16 | no |
| K 2p | S39 | K4 | 1 | KNbO3 | -0.01 ± 0.01 | -0.06 | no |
| K 2p | S39 | K5 | 1 | KNbO3 | -0.02 ± <0.01 | -0.06 | no |
| K 2p | S39 | K6 | 1 | KNbO3 | -0.14 ± 0.01 | -0.17 | no |
| K 2p | S39 | K7 | 1 | KNbO3 | -0.14 ± 0.01 | -0.17 | no |
| K 2p | S39 | K8 | 1 | KNbO3 | -0.02 ± <0.01 | -0.07 | no |
| K 2p | S39 | K9 | 1 | KNbO3 | -0.02 ± <0.01 | -0.07 | yes |
| K 2p | S39 | K10 | 1 | KNbO3 | -0.14 ± 0.01 | -0.17 | no |
| K 2p | S39 | K11 | 1 | KNbO3 | -0.16 ± 0.01 | -0.19 | yes |
| K 2p | S39 | K12 | 1 | KNbO3 | +0.00 ± <0.01 | -0.05 | yes |
| K 2p | KTaO3 | K1 | 1 | KNbO3 | +0.00 ± <0.01 | -0.02 | yes |
| K 2p | KVO3 | K1 | 4 | KNbO3 | +0.24 ± 0.09 | -0.17 | yes |
| K 2p | KSbO3 | K1 | 4 | KNbO3 | +0.10 ± 0.05 | -0.31 | yes |
| K 2p | KSbO3 | K2 | 8 | KNbO3 | +1.16 ± 0.08 | +0.63 | yes |
| V 2p | S39 | V1 | 1 | KVO3 | +0.88 ± 0.04 | +1.51 | no |
| V 2p | S39 | V2 | 1 | KVO3 | +0.86 ± 0.05 | +1.49 | yes |
| V 2p | S39 | V3 | 1 | KVO3 | +0.85 ± 0.05 | +1.48 | no |
| Nb 3d | S39 | Nb1 | 1 | KNbO3 | +0.30 ± 0.03 | +0.44 | no |
| Nb 3d | S39 | Nb2 | 1 | KNbO3 | +0.33 ± 0.02 | +0.44 | yes |
| Nb 3d | S39 | Nb3 | 1 | KNbO3 | +0.26 ± 0.03 | +0.41 | yes |
| Sb 3d | S39 | Sb1 | 1 | KSbO3 | +0.30 ± 0.01 | +0.63 | no |
| Sb 3d | S39 | Sb2 | 1 | KSbO3 | +0.30 ± 0.01 | +0.60 | yes |
| Sb 3d | S39 | Sb3 | 1 | KSbO3 | +0.30 ± 0.01 | +0.63 | yes |

The spacing of two elements' lines needs no valence top, and no correction for images while both holes stay compact, so its change from a competing phase is the surer mark. Its error bar is how much the same change, taken from the depths alone, differs in LAK.

| Lines | Phase | Competing phase | Difference of the mean sums (eV) | The same in the competing phase (eV) | Change (eV) |
| --- | --- | --- | --- | --- | --- |
| K 2p − O 1s | S39 | KNbO3 | -11.247 | -10.865 | -0.38 ± 0.01 |
| K 2p − O 1s | S39 | KTaO3 | -11.247 | -11.040 | -0.21 ± 0.01 |
| K 2p − O 1s | S39 | KVO3 | -11.247 | -10.677 | -0.57 ± 0.14 |
| K 2p − O 1s | S39 | KSbO3 | -11.247 | -10.449 | -0.80 ± 0.08 |
| V 2p − O 1s | S39 | KVO3 | -157.546 | -158.158 | +0.61 ± 0.11 |
| Nb 3d − O 1s | S39 | KNbO3 | -72.255 | -72.250 | -0.01 ± 0.04 |
| Sb 3d − O 1s | S39 | KSbO3 | -149.146 | -149.530 | +0.38 ± 0.02 |
| V 2p − K 2p | S39 | KVO3 | -146.300 | -147.481 | +1.18 ± 0.04 |
| Nb 3d − K 2p | S39 | KNbO3 | -61.008 | -61.385 | +0.38 ± 0.03 |
| Sb 3d − K 2p | S39 | KSbO3 | -137.900 | -139.081 | +1.18 ± 0.06 |

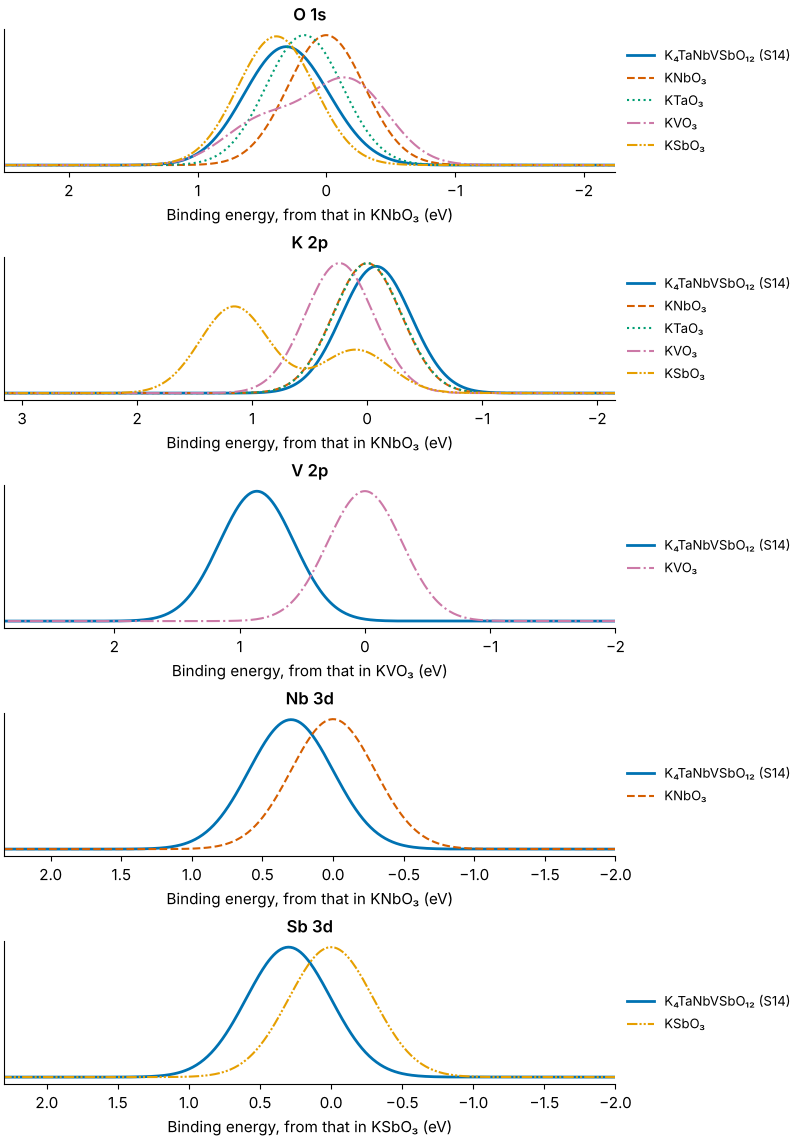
The core-level photoemission lines of K4TaNbVSbO12 (S14) and of its competing phases, with a core hole, in r²SCAN. Each crystal's energies are counted from its own valence top, or Fermi level if it has no gap, so unless both are metals, an offset between two crystals' lines includes the difference between those zeros. Each panel's zero is the mean line of the phase that its axis names. Lines are drawn 0.7 eV wide, without spin–orbit partners or satellites.

### Wall times

Each is the whole time from the start to the converged result. Like runs can differ several times over from one machine to another.

```
VASP, r²SCAN, core levels, K4TaNbVSbO12 (S39), 60 atoms, 500 eV, 5×3×2 k-points: 39.0 min on 16 virtual CPU cores (AMD EPYC)
VASP, LAK, core levels, K4TaNbVSbO12 (S39), 60 atoms, 500 eV, 5×3×2 k-points: 57.5 min on 16 virtual CPU cores (Intel(R) Xeon(R) Processor)
VASP, r²SCAN, permittivity, K4TaNbVSbO12 (S39), 60 atoms, 450 eV, 5×3×2 k-points: 27.9 min on 16 virtual CPU cores (AMD EPYC)
VASP, r²SCAN, ground state, a hole in O6's 1s and its K edge, K4TaNbVSbO12 (S39), 120 atoms, 450 eV, 2×2×1 k-points, then 1260 bands on 3×3×2: 13.1 min on 60 virtual CPU cores (AMD EPYC)
VASP, r²SCAN, ground state, a hole in O12's 1s and its K edge, K4TaNbVSbO12 (S39), 120 atoms, 450 eV, 2×2×1 k-points, then 1260 bands on 3×3×2: 31.9 min on 60 virtual CPU cores (Intel(R) Xeon(R) Processor)
VASP, r²SCAN, ground state, a hole in O16's 1s and its K edge, K4TaNbVSbO12 (S39), 120 atoms, 450 eV, 2×2×1 k-points, then 1260 bands on 3×3×2: 13.7 min on 60 virtual CPU cores (AMD EPYC)
VASP, r²SCAN, ground state, a hole in O21's 1s and its K edge, K4TaNbVSbO12 (S39), 120 atoms, 450 eV, 2×2×1 k-points, then 1260 bands on 3×3×2: 24.3 min on 60 virtual CPU cores (Intel(R) Xeon(R) Processor)
VASP, r²SCAN, ground state and a hole in K1's 2p, K4TaNbVSbO12 (S39), 120 atoms, 450 eV, 2×2×1 k-points: 21.9 min on 16 virtual CPU cores (AMD EPYC)
VASP, r²SCAN, ground state and a hole in K9's 2p, K4TaNbVSbO12 (S39), 120 atoms, 450 eV, 2×2×1 k-points: 9.6 min on 16 virtual CPU cores (AMD EPYC)
VASP, r²SCAN, ground state and a hole in K11's 2p, K4TaNbVSbO12 (S39), 120 atoms, 450 eV, 2×2×1 k-points: 18.0 min on 16 virtual CPU cores (Intel(R) Xeon(R) Processor)
VASP, r²SCAN, ground state and a hole in K12's 2p, K4TaNbVSbO12 (S39), 120 atoms, 450 eV, 2×2×1 k-points: 41.1 min on 16 virtual CPU cores (Intel(R) Xeon(R) Processor)
VASP, r²SCAN, ground state and a hole in V2's 2p, K4TaNbVSbO12 (S39), 120 atoms, 450 eV, 2×2×1 k-points: 48.8 min on 16 virtual CPU cores (Intel(R) Xeon(R) Processor)
VASP, r²SCAN, ground state and a hole in Nb2's 3d, K4TaNbVSbO12 (S39), 120 atoms, 450 eV, 2×2×1 k-points: 21.5 min on 16 virtual CPU cores (AMD EPYC)
VASP, r²SCAN, ground state and a hole in Nb3's 3d, K4TaNbVSbO12 (S39), 120 atoms, 450 eV, 2×2×1 k-points: 21.2 min on 16 virtual CPU cores (AMD EPYC)
VASP, r²SCAN, ground state and a hole in Sb2's 3d, K4TaNbVSbO12 (S39), 120 atoms, 450 eV, 2×2×1 k-points: 20.4 min on 16 virtual CPU cores (Intel(R) Xeon(R) Processor)
VASP, r²SCAN, ground state and a hole in Sb3's 3d, K4TaNbVSbO12 (S39), 120 atoms, 450 eV, 2×2×1 k-points: 22.5 min on 16 virtual CPU cores (AMD EPYC)
VASP, r²SCAN, core levels, KNbO3, 5 atoms, 500 eV, 6×6×6 k-points: 0.40 min on 16 virtual CPU cores (AMD EPYC)
VASP, LAK, core levels, KNbO3, 5 atoms, 500 eV, 6×6×6 k-points: 0.52 min on 16 virtual CPU cores (AMD EPYC)
VASP, r²SCAN, permittivity, KNbO3, 5 atoms, 450 eV, 7×7×7 k-points: 0.35 min on 16 virtual CPU cores (Intel(R) Xeon(R) Processor)
VASP, r²SCAN, ground state, a hole in O1's 1s and its K edge, KNbO3, 45 atoms, 450 eV, 2×2×2 k-points, then 496 bands on 3×3×3: 9.4 min on 16 virtual CPU cores (AMD EPYC)
VASP, r²SCAN, ground state and a hole in K1's 2p, KNbO3, 45 atoms, 450 eV, 2×2×2 k-points: 3.4 min on 16 virtual CPU cores (AMD EPYC)
VASP, r²SCAN, ground state and a hole in Nb1's 3d, KNbO3, 45 atoms, 450 eV, 2×2×2 k-points: 3.3 min on 16 virtual CPU cores (Intel(R) Xeon(R) Processor)
VASP, r²SCAN, core levels, KTaO3, 5 atoms, 500 eV, 6×6×6 k-points: 0.35 min on 16 virtual CPU cores (Intel(R) Xeon(R) Processor)
VASP, LAK, core levels, KTaO3, 5 atoms, 500 eV, 6×6×6 k-points: 0.40 min on 16 virtual CPU cores (AMD EPYC)
VASP, r²SCAN, permittivity, KTaO3, 5 atoms, 450 eV, 7×7×7 k-points: 0.87 min on 16 virtual CPU cores (Intel(R) Xeon(R) Processor)
VASP, r²SCAN, ground state, a hole in O1's 1s and its K edge, KTaO3, 45 atoms, 450 eV, 2×2×2 k-points, then 496 bands on 3×3×3: 9.9 min on 16 virtual CPU cores (Intel(R) Xeon(R) Processor)
VASP, r²SCAN, ground state and a hole in K1's 2p, KTaO3, 45 atoms, 450 eV, 2×2×2 k-points: 4.7 min on 16 virtual CPU cores (AMD EPYC)
VASP, r²SCAN, core levels, KVO3, 20 atoms, 500 eV, 5×4×2 k-points: 5.0 min on 16 virtual CPU cores (Intel(R) Xeon(R) Processor)
VASP, LAK, core levels, KVO3, 20 atoms, 500 eV, 5×4×2 k-points: 9.0 min on 16 virtual CPU cores (Intel(R) Xeon(R) Processor)
VASP, r²SCAN, permittivity, KVO3, 20 atoms, 450 eV, 4×4×2 k-points: 2.3 min on 16 virtual CPU cores (Intel(R) Xeon(R) Processor)
VASP, r²SCAN, ground state, a hole in O1's 1s and its K edge, KVO3, 80 atoms, 450 eV, 2×2×2 k-points, then 1020 bands on 3×3×3: 11.9 min on 60 virtual CPU cores (AMD EPYC)
VASP, r²SCAN, ground state, a hole in O2's 1s and its K edge, KVO3, 80 atoms, 450 eV, 2×2×2 k-points, then 1020 bands on 3×3×3: 23.6 min on 60 virtual CPU cores (AMD EPYC)
VASP, r²SCAN, ground state, a hole in O3's 1s and its K edge, KVO3, 80 atoms, 450 eV, 2×2×2 k-points, then 1020 bands on 3×3×3: 12.1 min on 60 virtual CPU cores (AMD EPYC)
VASP, r²SCAN, ground state and a hole in K1's 2p, KVO3, 80 atoms, 450 eV, 2×2×2 k-points: 15.3 min on 16 virtual CPU cores (Intel(R) Xeon(R) Processor)
VASP, r²SCAN, ground state and a hole in V1's 2p, KVO3, 80 atoms, 450 eV, 2×2×2 k-points: 21.7 min on 16 virtual CPU cores (AMD EPYC)
VASP, r²SCAN, core levels, KSbO3, 60 atoms, 500 eV, 3×3×3 k-points: 13.1 min on 16 virtual CPU cores (AMD EPYC)
VASP, LAK, core levels, KSbO3, 60 atoms, 500 eV, 3×3×3 k-points: 36.7 min on 16 virtual CPU cores (Intel(R) Xeon(R) Processor)
VASP, r²SCAN, permittivity, KSbO3, 60 atoms, 450 eV, 3×3×3 k-points: 19.0 min on 16 virtual CPU cores (Intel(R) Xeon(R) Processor)
VASP, r²SCAN, ground state, a hole in O2's 1s and its K edge, KSbO3, 60 atoms, 450 eV, 2×2×2 k-points, then 688 bands on 3×3×3: 4.3 min on 16 virtual CPU cores (AMD EPYC)
VASP, r²SCAN, ground state and a hole in K1's 2p, KSbO3, 60 atoms, 450 eV, 2×2×2 k-points: 2.6 min on 16 virtual CPU cores (AMD EPYC)
VASP, r²SCAN, ground state and a hole in K2's 2p, KSbO3, 60 atoms, 450 eV, 2×2×2 k-points: 2.7 min on 16 virtual CPU cores (AMD EPYC)
VASP, r²SCAN, ground state and a hole in Sb1's 3d, KSbO3, 60 atoms, 450 eV, 2×2×2 k-points: 6.6 min on 16 virtual CPU cores (AMD EPYC)
```

Further known sources of error: forms, sites, paths or phases that the search missed; a numerical error that none of the above covers.

## Valence photoemission of K4TaNbVSbO12, polymorph S14

An X-ray ejects a valence electron from close to a nucleus, where its orbital is much as in the free atom. So the spectrum is the density of filled states, with each element's s, p, d and f parts weighted by that atomic shell's cross-section: I(E) = Σ (σ/s) × D(E), with s the share that is explained below. The weights fall at different rates as the photons harden, so two photon energies tell the orbitals apart.

The states are from r²SCAN, at a cutoff of 500 eV, on the structure that r²SCAN+rVV10 relaxed, and are repeated in LAK, a meta-GGA of another design, for an error bar. Their energies are Kohn–Sham levels, which put localised bands at too small a binding energy. Spin–orbit splitting, satellites, lifetimes and the angle of emission are left out. Spectra are broadened to 0.6 eV at half height.

A cross-section is for a whole electron, while D(E) counts only the part of each state that lies inside the atoms' spheres. So each cross-section is divided by the share of the free atom's orbital that lies inside the same sphere. That is rough where the share is small, as for a cation's empty outer shells.

Nothing bound by more than 34 eV is shown. The line of Ta 4f is missing too, since that shell is frozen, though it would lie among these bands and could be the tallest.

Ordering of polymorph S14: S39, Cm, 60 atoms, standing for orderings with 100% of the polymorph's weight at 300 K.

For reference, KNbO3, KTaO3, KVO3 and KSbO3 are relaxed in the same way and put through the same calculation. They made up the lowest mixture of competing phases at 0 K in the learned potential of the structure search. DFT may favour another mixture, so a sample that split could hold other phases, with other spectra.

The cross-sections are calculated for free atoms in their ground configurations, in the Hartree–Fock–Slater model, without relativity. For each electron of a shell l they are σ = (4π²αω/3)[l R(l − 1)² + (l + 1) R(l + 1)²]/(2l + 1), with R the radial dipole integral to the continuum. Each orbital is given the cross-section of the element's outermost shell of that kind. Where the filled s or p shell beneath is in the valence too, states within 6 eV of that deep band's peak are given the deep shell's cross-section instead. A d or f part with no such shell in the valence is mostly the neighbours' tails, and gets no weight.

| Shell | Level in the free atom (eV) | Barns per electron at 1.5 keV | Barns per electron at 6 keV | Radius set for the sphere (Å) | Share inside it |
| --- | --- | --- | --- | --- | --- |
| O 2s | -29.2 | 934 | 18.3 | 0.85 | 0.85 |
| O 2p | -14.2 | 63.5 | 0.31 | 0.85 | 0.778 |
| K 4s | -4.2 | 92.7 | 3.65 | 1.45 | 0.0918 |
| K 3s | -40.2 | 1890 | 75.2 | 1.45 | 0.992 |
| K 4p | -2.7 | 19.1 | 0.226 | 1.45 | 0.0236 |
| K 3p | -23.6 | 799 | 9.34 | 1.45 | 0.975 |
| K 3d | -1.8 | 2.96 | 0.00784 | 1.45 | 0.185 |
| V 4s | -6.6 | 262 | 11.9 | 1.45 | 0.361 |
| V 4p | -3.5 | 66.4 | 1 | 1.45 | 0.122 |
| V 3d | -9.8 | 137 | 0.454 | 1.45 | 0.957 |
| Nb 5s | -5.5 | 205 | 13.2 | 1.45 | 0.221 |
| Nb 5p | -3.0 | 75.9 | 2.58 | 1.45 | 0.0541 |
| Nb 4p | -38.5 | 2550 | 87.4 | 1.45 | 0.991 |
| Nb 4d | -6.1 | 677 | 5.91 | 1.45 | 0.828 |
| Sb 5s | -14.9 | 737 | 50.7 | 1.39 | 0.737 |
| Sb 5p | -7.3 | 516 | 23.3 | 1.39 | 0.503 |
| Sb 4d | -43.0 | 4230 | 58.2 | 1.39 | 0.998 |
| Ta 6s | -6.4 | 252 | 19.2 | 1.45 | 0.276 |
| Ta 6p | -3.3 | 106 | 7.02 | 1.45 | 0.0776 |
| Ta 5d | -8.0 | 1380 | 42.3 | 1.45 | 0.845 |

### K4TaNbVSbO12, polymorph S14, ordering S39

In r²SCAN, on a 5×3×2 mesh, the highest filled level is at 4.5926 eV. The settings and the last cycles are below, and then, as a sample of VASP's projections, those of the highest filled band at the first k-point. The atoms are 36 O, 12 K, 3 V, 3 Nb, 3 Sb, 3 Ta, in that order.

```
ENCUT = 500
ISMEAR = 0
SIGMA = 0.03
METAGGA = R2SCAN
LORBIT = 1
RWIGS = 0.85 1.45 1.45 1.45 1.39 1.45

       N       E                     dE             d eps       ncg     rms          rms(c)
DAV:  10    -0.824218772429E+03   -0.11452E-03   -0.14506E-03 15552   0.272E-01    0.697E-02
DAV:  11    -0.824218776350E+03   -0.39213E-05   -0.33788E-04 10080   0.203E-01
   1 F= -.82421878E+03 E0= -.82421878E+03  d E =-.435821E-58

band   243 # energy    4.40204689 # occ.  2.00000000
ion      s     py     pz     px    dxy    dyz    dz2    dxz  x2-y2  fy3x2   fxyz   fyz2    fz3   fxz2   fzx2    fx3    tot
    1  0.000  0.000  0.000  0.000  0.000  0.000  0.000  0.000  0.000  0.000  0.000  0.000  0.000  0.000  0.000  0.000  0.000
    2  0.000  0.000  0.008  0.000  0.000  0.000  0.000  0.000  0.000  0.000  0.000  0.000  0.000  0.000  0.000  0.000  0.008
    3  0.000  0.000  0.008  0.000  0.000  0.000  0.000  0.000  0.000  0.000  0.000  0.000  0.000  0.000  0.000  0.000  0.008
    4  0.000  0.057  0.000  0.000  0.000  0.000  0.000  0.000  0.000  0.000  0.000  0.000  0.000  0.000  0.000  0.000  0.057
    5  0.000  0.000  0.023  0.000  0.000  0.000  0.000  0.000  0.000  0.000  0.000  0.000  0.000  0.000  0.000  0.000  0.023
    6  0.000  0.000  0.023  0.000  0.000  0.000  0.000  0.000  0.000  0.000  0.000  0.000  0.000  0.000  0.000  0.000  0.023
    7  0.000  0.059  0.000  0.000  0.000  0.000  0.000  0.000  0.000  0.000  0.000  0.000  0.000  0.000  0.000  0.000  0.059
    8  0.000  0.000  0.006  0.000  0.000  0.000  0.000  0.000  0.000  0.000  0.000  0.000  0.000  0.000  0.000  0.000  0.006
    9  0.000  0.000  0.006  0.000  0.000  0.000  0.000  0.000  0.000  0.000  0.000  0.000  0.000  0.000  0.000  0.000  0.006
   10  0.000  0.000  0.000  0.000  0.000  0.000  0.000  0.000  0.000  0.000  0.000  0.000  0.000  0.000  0.000  0.000  0.000
   11  0.000  0.000  0.007  0.000  0.000  0.000  0.000  0.000  0.000  0.000  0.000  0.000  0.000  0.000  0.000  0.000  0.007
   12  0.000  0.000  0.007  0.000  0.000  0.000  0.000  0.000  0.000  0.000  0.000  0.000  0.000  0.000  0.000  0.000  0.007
   13  0.000  0.035  0.000  0.000  0.000  0.000  0.000  0.000  0.000  0.000  0.000  0.000  0.000  0.000  0.000  0.000  0.035
   14  0.000  0.000  0.007  0.000  0.000  0.000  0.000  0.000  0.000  0.000  0.000  0.000  0.000  0.000  0.000  0.000  0.008
   15  0.000  0.000  0.007  0.000  0.000  0.000  0.000  0.000  0.000  0.000  0.000  0.000  0.000  0.000  0.000  0.000  0.008
   16  0.000  0.000  0.000  0.000  0.000  0.000  0.000  0.000  0.000  0.000  0.000  0.000  0.000  0.000  0.000  0.000  0.000
   17  0.000  0.000  0.000  0.000  0.000  0.000  0.000  0.000  0.000  0.000  0.000  0.000  0.000  0.000  0.000  0.000  0.001
   18  0.000  0.000  0.000  0.000  0.000  0.000  0.000  0.000  0.000  0.000  0.000  0.000  0.000  0.000  0.000  0.000  0.001
   19  0.000  0.002  0.000  0.000  0.000  0.000  0.000  0.000  0.000  0.000  0.000  0.000  0.000  0.000  0.000  0.000  0.002
   20  0.000  0.000  0.031  0.000  0.000  0.000  0.000  0.000  0.000  0.000  0.000  0.000  0.000  0.000  0.000  0.000  0.032
   21  0.000  0.000  0.031  0.000  0.000  0.000  0.000  0.000  0.000  0.000  0.000  0.000  0.000  0.000  0.000  0.000  0.032
   22  0.000  0.039  0.000  0.000  0.000  0.000  0.000  0.000  0.000  0.000  0.000  0.000  0.000  0.000  0.000  0.000  0.039
   23  0.000  0.000  0.032  0.000  0.000  0.000  0.000  0.000  0.000  0.000  0.000  0.000  0.000  0.000  0.000  0.000  0.032
   24  0.000  0.000  0.032  0.000  0.000  0.000  0.000  0.000  0.000  0.000  0.000  0.000  0.000  0.000  0.000  0.000  0.032
   25  0.000  0.036  0.000  0.000  0.000  0.000  0.000  0.000  0.000  0.000  0.000  0.000  0.000  0.000  0.000  0.000  0.036
   26  0.000  0.000  0.027  0.000  0.000  0.000  0.000  0.000  0.000  0.000  0.000  0.000  0.000  0.000  0.000  0.000  0.027
   27  0.000  0.000  0.027  0.000  0.000  0.000  0.000  0.000  0.000  0.000  0.000  0.000  0.000  0.000  0.000  0.000  0.027
   28  0.000  0.040  0.000  0.000  0.000  0.000  0.000  0.000  0.000  0.000  0.000  0.000  0.000  0.000  0.000  0.000  0.040
   29  0.000  0.000  0.028  0.000  0.000  0.000  0.000  0.000  0.000  0.000  0.000  0.000  0.000  0.000  0.000  0.000  0.028
   30  0.000  0.000  0.028  0.000  0.000  0.000  0.000  0.000  0.000  0.000  0.000  0.000  0.000  0.000  0.000  0.000  0.028
   31  0.000  0.046  0.000  0.000  0.000  0.000  0.000  0.000  0.000  0.000  0.000  0.000  0.000  0.000  0.000  0.000  0.046
   32  0.000  0.000  0.012  0.000  0.000  0.000  0.000  0.000  0.000  0.000  0.000  0.000  0.000  0.000  0.000  0.000  0.012
   33  0.000  0.000  0.012  0.000  0.000  0.000  0.000  0.000  0.000  0.000  0.000  0.000  0.000  0.000  0.000  0.000  0.012
   34  0.000  0.039  0.000  0.000  0.000  0.000  0.000  0.000  0.000  0.000  0.000  0.000  0.000  0.000  0.000  0.000  0.039
   35  0.000  0.000  0.006  0.000  0.000  0.000  0.000  0.000  0.000  0.000  0.000  0.000  0.000  0.000  0.000  0.000  0.006
   36  0.000  0.000  0.006  0.000  0.000  0.000  0.000  0.000  0.000  0.000  0.000  0.000  0.000  0.000  0.000  0.000  0.006
   37  0.000  0.000  0.000  0.000  0.000  0.000  0.000  0.000  0.000  0.000  0.000  0.000  0.000  0.000  0.000  0.000  0.000
   38  0.000  0.000  0.000  0.000  0.000  0.000  0.000  0.000  0.000  0.000  0.000  0.000  0.000  0.000  0.000  0.000  0.000
   39  0.000  0.000  0.000  0.000  0.000  0.000  0.000  0.000  0.000  0.000  0.000  0.000  0.000  0.000  0.000  0.000  0.001
   40  0.000  0.000  0.000  0.000  0.000  0.000  0.000  0.000  0.000  0.000  0.000  0.000  0.000  0.000  0.000  0.000  0.000
   41  0.000  0.000  0.000  0.000  0.000  0.000  0.000  0.000  0.000  0.000  0.000  0.000  0.000  0.000  0.000  0.000  0.000
   42  0.000  0.000  0.000  0.000  0.000  0.000  0.000  0.000  0.000  0.000  0.000  0.000  0.000  0.000  0.000  0.000  0.000
   43  0.000  0.000  0.000  0.000  0.000  0.000  0.000  0.000  0.000  0.000  0.000  0.000  0.000  0.000  0.000  0.000  0.001
   44  0.000  0.000  0.000  0.000  0.000  0.000  0.000  0.000  0.000  0.000  0.000  0.000  0.000  0.000  0.000  0.000  0.000
   45  0.000  0.000  0.000  0.000  0.000  0.000  0.000  0.000  0.000  0.000  0.000  0.000  0.000  0.000  0.000  0.000  0.000
   46  0.000  0.000  0.000  0.000  0.000  0.000  0.000  0.000  0.000  0.000  0.000  0.000  0.000  0.000  0.000  0.000  0.000
   47  0.000  0.000  0.000  0.000  0.000  0.000  0.000  0.000  0.000  0.000  0.000  0.000  0.000  0.000  0.000  0.000  0.000
   48  0.000  0.000  0.000  0.000  0.000  0.000  0.000  0.000  0.000  0.000  0.000  0.000  0.000  0.000  0.000  0.000  0.000
   49  0.000  0.000  0.000  0.000  0.000  0.001  0.000  0.000  0.000  0.000  0.003  0.000  0.000  0.000  0.000  0.000  0.004
   50  0.000  0.000  0.000  0.000  0.000  0.002  0.000  0.000  0.000  0.000  0.000  0.000  0.000  0.000  0.000  0.000  0.002
   51  0.000  0.000  0.000  0.000  0.000  0.000  0.000  0.000  0.000  0.000  0.004  0.000  0.000  0.000  0.000  0.000  0.005
   52  0.000  0.000  0.000  0.000  0.000  0.000  0.000  0.000  0.000  0.000  0.001  0.000  0.000  0.000  0.000  0.000  0.001
   53  0.000  0.000  0.000  0.000  0.000  0.000  0.000  0.000  0.000  0.000  0.000  0.000  0.000  0.000  0.000  0.000  0.000
   54  0.000  0.000  0.000  0.000  0.000  0.000  0.000  0.000  0.000  0.000  0.000  0.000  0.000  0.000  0.000  0.000  0.001
   55  0.000  0.000  0.000  0.000  0.000  0.000  0.000  0.000  0.000  0.000  0.000  0.000  0.000  0.000  0.000  0.000  0.000
   56  0.000  0.000  0.000  0.000  0.000  0.000  0.000  0.000  0.000  0.000  0.001  0.000  0.000  0.000  0.000  0.000  0.001
   57  0.000  0.000  0.000  0.000  0.000  0.000  0.000  0.000  0.000  0.000  0.000  0.000  0.000  0.000  0.000  0.000  0.000
   58  0.000  0.000  0.000  0.000  0.000  0.000  0.000  0.000  0.000  0.000  0.001  0.000  0.000  0.000  0.000  0.000  0.001
   59  0.000  0.000  0.000  0.000  0.000  0.000  0.000  0.000  0.000  0.000  0.000  0.000  0.000  0.000  0.000  0.000  0.001
   60  0.000  0.000  0.000  0.000  0.000  0.000  0.000  0.000  0.000  0.000  0.000  0.000  0.000  0.000  0.000  0.000  0.000
tot    0.000  0.355  0.374  0.002  0.001  0.005  0.000  0.000  0.000  0.002  0.011  0.001  0.000  0.000  0.000  0.000  0.751
```

In LAK, on a 5×3×2 mesh, the highest filled level is at 4.7513 eV. The settings and the last cycles are below, and then, as a sample of VASP's projections, those of the highest filled band at the first k-point. The atoms are 36 O, 12 K, 3 V, 3 Nb, 3 Sb, 3 Ta, in that order.

```
ENCUT = 500
ISMEAR = 0
SIGMA = 0.03
METAGGA = LAK
LORBIT = 1
RWIGS = 0.85 1.45 1.45 1.45 1.39 1.45

       N       E                     dE             d eps       ncg     rms          rms(c)
DAV:  14    -0.707332633467E+02    0.80511E-04   -0.12480E-04  8712   0.141E-01    0.479E-01
DAV:  15    -0.707332422798E+02    0.21067E-04   -0.57888E-04 11712   0.132E-01
   1 F= -.70733242E+02 E0= -.70733242E+02  d E =-.164410E-41

band   243 # energy    4.56204548 # occ.  2.00000000
ion      s     py     pz     px    dxy    dyz    dz2    dxz  x2-y2  fy3x2   fxyz   fyz2    fz3   fxz2   fzx2    fx3    tot
    1  0.000  0.000  0.000  0.000  0.000  0.000  0.000  0.000  0.000  0.000  0.000  0.000  0.000  0.000  0.000  0.000  0.000
    2  0.000  0.000  0.009  0.000  0.000  0.000  0.000  0.000  0.000  0.000  0.000  0.000  0.000  0.000  0.000  0.000  0.009
    3  0.000  0.000  0.009  0.000  0.000  0.000  0.000  0.000  0.000  0.000  0.000  0.000  0.000  0.000  0.000  0.000  0.009
    4  0.000  0.058  0.000  0.000  0.000  0.000  0.000  0.000  0.000  0.000  0.000  0.000  0.000  0.000  0.000  0.000  0.058
    5  0.000  0.000  0.024  0.000  0.000  0.000  0.000  0.000  0.000  0.000  0.000  0.000  0.000  0.000  0.000  0.000  0.024
    6  0.000  0.000  0.024  0.000  0.000  0.000  0.000  0.000  0.000  0.000  0.000  0.000  0.000  0.000  0.000  0.000  0.024
    7  0.000  0.062  0.000  0.000  0.000  0.000  0.000  0.000  0.000  0.000  0.000  0.000  0.000  0.000  0.000  0.000  0.062
    8  0.000  0.000  0.004  0.000  0.000  0.000  0.000  0.000  0.000  0.000  0.000  0.000  0.000  0.000  0.000  0.000  0.004
    9  0.000  0.000  0.004  0.000  0.000  0.000  0.000  0.000  0.000  0.000  0.000  0.000  0.000  0.000  0.000  0.000  0.004
   10  0.000  0.000  0.000  0.000  0.000  0.000  0.000  0.000  0.000  0.000  0.000  0.000  0.000  0.000  0.000  0.000  0.000
   11  0.000  0.000  0.006  0.000  0.000  0.000  0.000  0.000  0.000  0.000  0.000  0.000  0.000  0.000  0.000  0.000  0.006
   12  0.000  0.000  0.006  0.000  0.000  0.000  0.000  0.000  0.000  0.000  0.000  0.000  0.000  0.000  0.000  0.000  0.006
   13  0.000  0.033  0.000  0.000  0.000  0.000  0.000  0.000  0.000  0.000  0.000  0.000  0.000  0.000  0.000  0.000  0.033
   14  0.000  0.000  0.006  0.000  0.000  0.000  0.000  0.000  0.000  0.000  0.000  0.000  0.000  0.000  0.000  0.000  0.006
   15  0.000  0.000  0.006  0.000  0.000  0.000  0.000  0.000  0.000  0.000  0.000  0.000  0.000  0.000  0.000  0.000  0.006
   16  0.000  0.001  0.000  0.000  0.000  0.000  0.000  0.000  0.000  0.000  0.000  0.000  0.000  0.000  0.000  0.000  0.001
   17  0.000  0.000  0.000  0.000  0.000  0.000  0.000  0.000  0.000  0.000  0.000  0.000  0.000  0.000  0.000  0.000  0.000
   18  0.000  0.000  0.000  0.000  0.000  0.000  0.000  0.000  0.000  0.000  0.000  0.000  0.000  0.000  0.000  0.000  0.000
   19  0.000  0.003  0.000  0.000  0.000  0.000  0.000  0.000  0.000  0.000  0.000  0.000  0.000  0.000  0.000  0.000  0.003
   20  0.000  0.000  0.031  0.000  0.000  0.000  0.000  0.000  0.000  0.000  0.000  0.000  0.000  0.000  0.000  0.000  0.032
   21  0.000  0.000  0.031  0.000  0.000  0.000  0.000  0.000  0.000  0.000  0.000  0.000  0.000  0.000  0.000  0.000  0.032
   22  0.000  0.038  0.000  0.000  0.000  0.000  0.000  0.000  0.000  0.000  0.000  0.000  0.000  0.000  0.000  0.000  0.038
   23  0.000  0.000  0.032  0.000  0.000  0.000  0.000  0.000  0.000  0.000  0.000  0.000  0.000  0.000  0.000  0.000  0.032
   24  0.000  0.000  0.033  0.000  0.000  0.000  0.000  0.000  0.000  0.000  0.000  0.000  0.000  0.000  0.000  0.000  0.033
   25  0.000  0.039  0.000  0.000  0.000  0.000  0.000  0.000  0.000  0.000  0.000  0.000  0.000  0.000  0.000  0.000  0.039
   26  0.000  0.000  0.026  0.000  0.000  0.000  0.000  0.000  0.000  0.000  0.000  0.000  0.000  0.000  0.000  0.000  0.027
   27  0.000  0.000  0.026  0.000  0.000  0.000  0.000  0.000  0.000  0.000  0.000  0.000  0.000  0.000  0.000  0.000  0.027
   28  0.000  0.035  0.000  0.000  0.000  0.000  0.000  0.000  0.000  0.000  0.000  0.000  0.000  0.000  0.000  0.000  0.035
   29  0.000  0.000  0.026  0.000  0.000  0.000  0.000  0.000  0.000  0.000  0.000  0.000  0.000  0.000  0.000  0.000  0.026
   30  0.000  0.000  0.026  0.000  0.000  0.000  0.000  0.000  0.000  0.000  0.000  0.000  0.000  0.000  0.000  0.000  0.026
   31  0.000  0.041  0.000  0.000  0.000  0.000  0.000  0.000  0.000  0.000  0.000  0.000  0.000  0.000  0.000  0.000  0.041
   32  0.000  0.000  0.014  0.000  0.000  0.000  0.000  0.000  0.000  0.000  0.000  0.000  0.000  0.000  0.000  0.000  0.014
   33  0.000  0.000  0.014  0.000  0.000  0.000  0.000  0.000  0.000  0.000  0.000  0.000  0.000  0.000  0.000  0.000  0.014
   34  0.000  0.043  0.000  0.000  0.000  0.000  0.000  0.000  0.000  0.000  0.000  0.000  0.000  0.000  0.000  0.000  0.043
   35  0.000  0.000  0.008  0.000  0.000  0.000  0.000  0.000  0.000  0.000  0.000  0.000  0.000  0.000  0.000  0.000  0.008
   36  0.000  0.000  0.008  0.000  0.000  0.000  0.000  0.000  0.000  0.000  0.000  0.000  0.000  0.000  0.000  0.000  0.008
   37  0.000  0.000  0.000  0.000  0.000  0.000  0.000  0.000  0.000  0.000  0.000  0.000  0.000  0.000  0.000  0.000  0.000
   38  0.000  0.000  0.000  0.000  0.000  0.000  0.000  0.000  0.000  0.000  0.000  0.000  0.000  0.000  0.000  0.000  0.000
   39  0.000  0.000  0.000  0.000  0.000  0.000  0.000  0.000  0.000  0.000  0.000  0.000  0.000  0.000  0.000  0.000  0.000
   40  0.000  0.000  0.000  0.000  0.000  0.000  0.000  0.000  0.000  0.000  0.000  0.000  0.000  0.000  0.000  0.000  0.000
   41  0.000  0.000  0.000  0.000  0.000  0.000  0.000  0.000  0.000  0.000  0.000  0.000  0.000  0.000  0.000  0.000  0.000
   42  0.000  0.000  0.000  0.000  0.000  0.000  0.000  0.000  0.000  0.000  0.000  0.000  0.000  0.000  0.000  0.000  0.000
   43  0.000  0.000  0.000  0.000  0.000  0.000  0.000  0.000  0.000  0.000  0.000  0.000  0.000  0.000  0.000  0.000  0.001
   44  0.000  0.000  0.000  0.000  0.000  0.000  0.000  0.000  0.000  0.000  0.000  0.000  0.000  0.000  0.000  0.000  0.000
   45  0.000  0.000  0.000  0.000  0.000  0.000  0.000  0.000  0.000  0.000  0.000  0.000  0.000  0.000  0.000  0.000  0.000
   46  0.000  0.000  0.000  0.000  0.000  0.000  0.000  0.000  0.000  0.000  0.000  0.000  0.000  0.000  0.000  0.000  0.000
   47  0.000  0.000  0.000  0.000  0.000  0.000  0.000  0.000  0.000  0.000  0.000  0.000  0.000  0.000  0.000  0.000  0.000
   48  0.000  0.000  0.000  0.000  0.000  0.000  0.000  0.000  0.000  0.000  0.000  0.000  0.000  0.000  0.000  0.000  0.000
   49  0.000  0.000  0.000  0.000  0.000  0.001  0.000  0.000  0.000  0.000  0.003  0.000  0.000  0.000  0.000  0.000  0.004
   50  0.000  0.000  0.000  0.000  0.000  0.002  0.000  0.000  0.000  0.000  0.000  0.000  0.000  0.000  0.000  0.000  0.002
   51  0.000  0.000  0.000  0.000  0.000  0.000  0.000  0.000  0.000  0.000  0.004  0.000  0.000  0.000  0.000  0.000  0.004
   52  0.000  0.000  0.000  0.000  0.000  0.000  0.000  0.000  0.000  0.000  0.001  0.000  0.000  0.000  0.000  0.000  0.001
   53  0.000  0.000  0.000  0.000  0.000  0.000  0.000  0.000  0.000  0.000  0.000  0.000  0.000  0.000  0.000  0.000  0.000
   54  0.000  0.000  0.000  0.000  0.000  0.000  0.000  0.000  0.000  0.000  0.000  0.000  0.000  0.000  0.000  0.000  0.001
   55  0.000  0.000  0.000  0.000  0.000  0.000  0.000  0.000  0.000  0.000  0.000  0.000  0.000  0.000  0.000  0.000  0.000
   56  0.000  0.000  0.000  0.000  0.000  0.000  0.000  0.000  0.000  0.000  0.001  0.000  0.000  0.000  0.000  0.000  0.001
   57  0.000  0.000  0.000  0.000  0.000  0.000  0.000  0.000  0.000  0.000  0.000  0.000  0.000  0.000  0.000  0.000  0.000
   58  0.000  0.000  0.000  0.000  0.000  0.000  0.000  0.000  0.000  0.000  0.001  0.000  0.000  0.000  0.000  0.000  0.001
   59  0.000  0.000  0.000  0.000  0.000  0.000  0.000  0.000  0.000  0.000  0.000  0.000  0.000  0.000  0.000  0.000  0.001
   60  0.000  0.000  0.000  0.000  0.000  0.000  0.000  0.000  0.000  0.000  0.000  0.000  0.000  0.000  0.000  0.000  0.000
tot    0.000  0.355  0.372  0.002  0.001  0.005  0.000  0.000  0.000  0.002  0.010  0.001  0.000  0.000  0.000  0.000  0.748
```

The filled states of r²SCAN, per eV and atom, summed from VASP's projections with a Gaussian of standard deviation 0.15 eV, and the two spectra in barns per eV and atom, are below. Rows with next to no filled states are left out.

| Binding energy (eV) | O s | O p | K s | K p | K d | V s | V p | V d | V f | Nb s | Nb p | Nb d | Nb f | Sb s | Sb p | Sb d | Sb f | Ta s | Ta p | Ta d | Ta f | At 1.5 keV | At 6 keV |
| --- | --- | --- | --- | --- | --- | --- | --- | --- | --- | --- | --- | --- | --- | --- | --- | --- | --- | --- | --- | --- | --- | --- | --- |
| -0.4 | 0.000 | 0.001 | 0.000 | 0.000 | 0.000 | 0.000 | 0.000 | 0.000 | 0.000 | 0.000 | 0.000 | 0.000 | 0.000 | 0.000 | 0.000 | 0.000 | 0.000 | 0.000 | 0.000 | 0.000 | 0.000 | 1.29 | 0.00697 |
| -0.2 | 0.000 | 0.022 | 0.000 | 0.000 | 0.000 | 0.000 | 0.000 | 0.000 | 0.000 | 0.000 | 0.000 | 0.000 | 0.000 | 0.000 | 0.000 | 0.000 | 0.000 | 0.000 | 0.000 | 0.000 | 0.000 | 5.1 | 0.029 |
| 0.0 | 0.000 | 0.138 | 0.000 | 0.000 | 0.001 | 0.000 | 0.000 | 0.000 | 0.001 | 0.000 | 0.000 | 0.000 | 0.000 | 0.000 | 0.000 | 0.000 | 0.000 | 0.000 | 0.000 | 0.000 | 0.000 | 12.8 | 0.0785 |
| 0.2 | 0.000 | 0.273 | 0.000 | 0.000 | 0.001 | 0.000 | 0.000 | 0.001 | 0.002 | 0.000 | 0.000 | 0.000 | 0.000 | 0.000 | 0.000 | 0.000 | 0.000 | 0.000 | 0.000 | 0.000 | 0.000 | 22.9 | 0.159 |
| 0.4 | 0.000 | 0.341 | 0.000 | 0.001 | 0.002 | 0.000 | 0.000 | 0.001 | 0.003 | 0.000 | 0.000 | 0.000 | 0.001 | 0.000 | 0.000 | 0.000 | 0.001 | 0.000 | 0.000 | 0.000 | 0.001 | 34.6 | 0.283 |
| 0.6 | 0.001 | 0.438 | 0.000 | 0.002 | 0.003 | 0.000 | 0.001 | 0.002 | 0.005 | 0.000 | 0.001 | 0.001 | 0.003 | 0.000 | 0.000 | 0.001 | 0.002 | 0.000 | 0.001 | 0.001 | 0.003 | 50.6 | 0.49 |
| 0.8 | 0.002 | 0.558 | 0.000 | 0.004 | 0.005 | 0.000 | 0.002 | 0.004 | 0.007 | 0.000 | 0.001 | 0.002 | 0.006 | 0.000 | 0.001 | 0.002 | 0.004 | 0.000 | 0.001 | 0.002 | 0.006 | 72.3 | 0.805 |
| 1.0 | 0.003 | 0.749 | 0.000 | 0.007 | 0.007 | 0.001 | 0.003 | 0.008 | 0.010 | 0.000 | 0.002 | 0.004 | 0.010 | 0.000 | 0.001 | 0.003 | 0.008 | 0.000 | 0.002 | 0.003 | 0.010 | 93.4 | 1.15 |
| 1.2 | 0.003 | 0.728 | 0.001 | 0.009 | 0.007 | 0.001 | 0.003 | 0.010 | 0.010 | 0.000 | 0.002 | 0.006 | 0.010 | 0.000 | 0.001 | 0.003 | 0.009 | 0.000 | 0.002 | 0.005 | 0.009 | 104 | 1.37 |
| 1.4 | 0.004 | 0.605 | 0.001 | 0.010 | 0.006 | 0.002 | 0.003 | 0.010 | 0.008 | 0.001 | 0.002 | 0.006 | 0.008 | 0.000 | 0.001 | 0.004 | 0.007 | 0.000 | 0.002 | 0.005 | 0.008 | 104 | 1.47 |
| 1.6 | 0.003 | 0.496 | 0.001 | 0.009 | 0.006 | 0.002 | 0.003 | 0.010 | 0.007 | 0.001 | 0.002 | 0.006 | 0.006 | 0.000 | 0.001 | 0.005 | 0.004 | 0.000 | 0.002 | 0.005 | 0.006 | 100 | 1.54 |
| 1.8 | 0.003 | 0.362 | 0.001 | 0.006 | 0.004 | 0.002 | 0.003 | 0.010 | 0.005 | 0.000 | 0.003 | 0.005 | 0.004 | 0.000 | 0.001 | 0.007 | 0.002 | 0.000 | 0.002 | 0.004 | 0.004 | 101 | 1.75 |
| 2.0 | 0.002 | 0.296 | 0.001 | 0.005 | 0.003 | 0.001 | 0.004 | 0.009 | 0.003 | 0.000 | 0.006 | 0.006 | 0.003 | 0.000 | 0.001 | 0.009 | 0.001 | 0.000 | 0.006 | 0.005 | 0.003 | 116 | 2.3 |
| 2.2 | 0.002 | 0.323 | 0.001 | 0.005 | 0.003 | 0.002 | 0.006 | 0.011 | 0.002 | 0.001 | 0.011 | 0.011 | 0.003 | 0.000 | 0.001 | 0.012 | 0.001 | 0.001 | 0.011 | 0.009 | 0.003 | 141 | 3.02 |
| 2.4 | 0.002 | 0.347 | 0.001 | 0.006 | 0.003 | 0.003 | 0.009 | 0.017 | 0.002 | 0.001 | 0.009 | 0.019 | 0.003 | 0.000 | 0.002 | 0.012 | 0.001 | 0.001 | 0.010 | 0.016 | 0.003 | 167 | 3.58 |
| 2.6 | 0.002 | 0.398 | 0.001 | 0.009 | 0.004 | 0.005 | 0.013 | 0.031 | 0.003 | 0.002 | 0.007 | 0.027 | 0.002 | 0.000 | 0.002 | 0.011 | 0.002 | 0.001 | 0.007 | 0.024 | 0.002 | 184 | 3.86 |
| 2.8 | 0.002 | 0.409 | 0.001 | 0.011 | 0.005 | 0.005 | 0.014 | 0.041 | 0.003 | 0.002 | 0.006 | 0.033 | 0.002 | 0.000 | 0.002 | 0.008 | 0.002 | 0.001 | 0.006 | 0.029 | 0.002 | 190 | 3.97 |
| 3.0 | 0.002 | 0.380 | 0.001 | 0.012 | 0.004 | 0.004 | 0.013 | 0.048 | 0.003 | 0.002 | 0.006 | 0.032 | 0.002 | 0.000 | 0.003 | 0.005 | 0.001 | 0.001 | 0.006 | 0.029 | 0.002 | 189 | 4.09 |
| 3.2 | 0.003 | 0.391 | 0.002 | 0.014 | 0.004 | 0.004 | 0.013 | 0.058 | 0.003 | 0.003 | 0.008 | 0.033 | 0.002 | 0.001 | 0.006 | 0.004 | 0.001 | 0.002 | 0.009 | 0.030 | 0.002 | 190 | 4.27 |
| 3.4 | 0.003 | 0.379 | 0.002 | 0.015 | 0.003 | 0.003 | 0.010 | 0.063 | 0.003 | 0.003 | 0.008 | 0.033 | 0.002 | 0.001 | 0.007 | 0.003 | 0.001 | 0.002 | 0.009 | 0.030 | 0.002 | 188 | 4.31 |
| 3.6 | 0.003 | 0.336 | 0.003 | 0.014 | 0.003 | 0.004 | 0.009 | 0.061 | 0.003 | 0.003 | 0.005 | 0.033 | 0.002 | 0.001 | 0.005 | 0.004 | 0.001 | 0.002 | 0.006 | 0.031 | 0.001 | 180 | 4.12 |
| 3.8 | 0.003 | 0.313 | 0.003 | 0.012 | 0.002 | 0.004 | 0.008 | 0.060 | 0.002 | 0.003 | 0.004 | 0.032 | 0.001 | 0.001 | 0.005 | 0.004 | 0.001 | 0.003 | 0.004 | 0.031 | 0.001 | 168 | 3.82 |
| 4.0 | 0.003 | 0.261 | 0.003 | 0.008 | 0.002 | 0.004 | 0.007 | 0.054 | 0.002 | 0.003 | 0.003 | 0.027 | 0.001 | 0.000 | 0.006 | 0.004 | 0.000 | 0.003 | 0.004 | 0.025 | 0.001 | 151 | 3.52 |
| 4.2 | 0.003 | 0.227 | 0.002 | 0.004 | 0.001 | 0.004 | 0.007 | 0.052 | 0.002 | 0.004 | 0.003 | 0.024 | 0.001 | 0.001 | 0.007 | 0.003 | 0.000 | 0.004 | 0.004 | 0.021 | 0.001 | 135 | 3.22 |
| 4.4 | 0.003 | 0.198 | 0.001 | 0.002 | 0.001 | 0.004 | 0.006 | 0.050 | 0.002 | 0.004 | 0.003 | 0.023 | 0.001 | 0.001 | 0.007 | 0.003 | 0.000 | 0.004 | 0.003 | 0.020 | 0.001 | 114 | 2.77 |
| 4.6 | 0.002 | 0.139 | 0.001 | 0.001 | 0.000 | 0.006 | 0.004 | 0.057 | 0.002 | 0.002 | 0.001 | 0.014 | 0.000 | 0.000 | 0.003 | 0.002 | 0.000 | 0.002 | 0.002 | 0.011 | 0.000 | 90.7 | 2.22 |
| 4.8 | 0.001 | 0.124 | 0.000 | 0.001 | 0.000 | 0.009 | 0.003 | 0.053 | 0.002 | 0.002 | 0.001 | 0.011 | 0.000 | 0.000 | 0.003 | 0.001 | 0.000 | 0.003 | 0.001 | 0.009 | 0.000 | 76.8 | 2.03 |
| 5.0 | 0.002 | 0.098 | 0.000 | 0.001 | 0.000 | 0.005 | 0.001 | 0.019 | 0.001 | 0.002 | 0.002 | 0.009 | 0.001 | 0.000 | 0.014 | 0.001 | 0.001 | 0.003 | 0.001 | 0.011 | 0.000 | 82.1 | 2.48 |
| 5.2 | 0.002 | 0.130 | 0.000 | 0.001 | 0.000 | 0.002 | 0.001 | 0.005 | 0.000 | 0.003 | 0.002 | 0.011 | 0.001 | 0.000 | 0.033 | 0.000 | 0.001 | 0.004 | 0.002 | 0.015 | 0.001 | 107 | 3.45 |
| 5.4 | 0.002 | 0.191 | 0.000 | 0.002 | 0.001 | 0.002 | 0.002 | 0.008 | 0.001 | 0.005 | 0.002 | 0.024 | 0.001 | 0.000 | 0.046 | 0.000 | 0.002 | 0.006 | 0.002 | 0.026 | 0.001 | 136 | 4.38 |
| 5.6 | 0.002 | 0.215 | 0.000 | 0.002 | 0.000 | 0.003 | 0.001 | 0.009 | 0.000 | 0.005 | 0.001 | 0.038 | 0.000 | 0.000 | 0.048 | 0.000 | 0.002 | 0.009 | 0.001 | 0.032 | 0.000 | 138 | 4.36 |
| 5.8 | 0.001 | 0.131 | 0.000 | 0.001 | 0.000 | 0.002 | 0.000 | 0.005 | 0.000 | 0.002 | 0.000 | 0.029 | 0.000 | 0.000 | 0.028 | 0.000 | 0.001 | 0.007 | 0.000 | 0.020 | 0.000 | 99.5 | 3.07 |
| 6.0 | 0.000 | 0.027 | 0.000 | 0.000 | 0.000 | 0.000 | 0.000 | 0.001 | 0.000 | 0.000 | 0.000 | 0.007 | 0.000 | 0.000 | 0.006 | 0.000 | 0.000 | 0.002 | 0.000 | 0.004 | 0.000 | 46.5 | 1.41 |
| 6.2 | 0.000 | 0.001 | 0.000 | 0.000 | 0.000 | 0.000 | 0.000 | 0.000 | 0.000 | 0.000 | 0.000 | 0.000 | 0.000 | 0.000 | 0.000 | 0.000 | 0.000 | 0.000 | 0.000 | 0.000 | 0.000 | 13.3 | 0.399 |
| 8.0 | 0.001 | 0.002 | 0.000 | 0.000 | 0.000 | 0.000 | 0.000 | 0.000 | 0.000 | 0.000 | 0.000 | 0.000 | 0.000 | 0.002 | 0.000 | 0.000 | 0.000 | 0.000 | 0.000 | 0.000 | 0.000 | 23.7 | 1.21 |
| 8.2 | 0.008 | 0.030 | 0.000 | 0.000 | 0.000 | 0.000 | 0.000 | 0.001 | 0.000 | 0.001 | 0.001 | 0.003 | 0.000 | 0.032 | 0.000 | 0.000 | 0.000 | 0.001 | 0.001 | 0.003 | 0.000 | 61.6 | 3.13 |
| 8.4 | 0.021 | 0.080 | 0.000 | 0.000 | 0.000 | 0.001 | 0.001 | 0.002 | 0.000 | 0.002 | 0.002 | 0.008 | 0.001 | 0.084 | 0.000 | 0.000 | 0.000 | 0.003 | 0.002 | 0.008 | 0.001 | 87.8 | 4.46 |
| 8.6 | 0.010 | 0.040 | 0.000 | 0.000 | 0.000 | 0.000 | 0.000 | 0.001 | 0.000 | 0.001 | 0.001 | 0.004 | 0.000 | 0.042 | 0.000 | 0.000 | 0.000 | 0.001 | 0.001 | 0.004 | 0.000 | 68.3 | 3.47 |
| 8.8 | 0.001 | 0.004 | 0.000 | 0.000 | 0.000 | 0.000 | 0.000 | 0.000 | 0.000 | 0.000 | 0.000 | 0.000 | 0.000 | 0.004 | 0.000 | 0.000 | 0.000 | 0.000 | 0.000 | 0.000 | 0.000 | 29.1 | 1.48 |
| 10.4 | 0.000 | 0.000 | 0.000 | 0.001 | 0.000 | 0.000 | 0.000 | 0.000 | 0.000 | 0.000 | 0.000 | 0.000 | 0.000 | 0.000 | 0.000 | 0.000 | 0.000 | 0.000 | 0.000 | 0.000 | 0.000 | 54.9 | 0.648 |
| 10.6 | 0.001 | 0.000 | 0.000 | 0.052 | 0.000 | 0.000 | 0.000 | 0.000 | 0.000 | 0.000 | 0.000 | 0.000 | 0.000 | 0.000 | 0.000 | 0.000 | 0.000 | 0.000 | 0.000 | 0.000 | 0.000 | 272 | 3.22 |
| 10.8 | 0.007 | 0.002 | 0.000 | 0.688 | 0.000 | 0.000 | 0.000 | 0.001 | 0.000 | 0.000 | 0.000 | 0.000 | 0.000 | 0.000 | 0.000 | 0.000 | 0.000 | 0.000 | 0.000 | 0.000 | 0.000 | 773 | 9.13 |
| 11.0 | 0.019 | 0.010 | 0.000 | 2.213 | 0.000 | 0.000 | 0.000 | 0.002 | 0.001 | 0.000 | 0.000 | 0.001 | 0.000 | 0.000 | 0.000 | 0.000 | 0.000 | 0.000 | 0.000 | 0.001 | 0.000 | 1270 | 15 |
| 11.2 | 0.014 | 0.012 | 0.000 | 1.944 | 0.000 | 0.000 | 0.000 | 0.002 | 0.000 | 0.000 | 0.000 | 0.001 | 0.000 | 0.000 | 0.000 | 0.000 | 0.000 | 0.000 | 0.000 | 0.001 | 0.000 | 1210 | 14.2 |
| 11.4 | 0.003 | 0.004 | 0.000 | 0.503 | 0.000 | 0.000 | 0.000 | 0.000 | 0.000 | 0.000 | 0.000 | 0.000 | 0.000 | 0.000 | 0.000 | 0.000 | 0.000 | 0.000 | 0.000 | 0.000 | 0.000 | 671 | 7.91 |
| 11.6 | 0.000 | 0.000 | 0.000 | 0.040 | 0.000 | 0.000 | 0.000 | 0.000 | 0.000 | 0.000 | 0.000 | 0.000 | 0.000 | 0.000 | 0.000 | 0.000 | 0.000 | 0.000 | 0.000 | 0.000 | 0.000 | 219 | 2.58 |
| 11.8 | 0.000 | 0.000 | 0.000 | 0.001 | 0.000 | 0.000 | 0.000 | 0.000 | 0.000 | 0.000 | 0.000 | 0.000 | 0.000 | 0.000 | 0.000 | 0.000 | 0.000 | 0.000 | 0.000 | 0.000 | 0.000 | 42.1 | 0.497 |
| 16.6 | 0.018 | 0.000 | 0.000 | 0.000 | 0.000 | 0.000 | 0.000 | 0.000 | 0.000 | 0.000 | 0.001 | 0.000 | 0.000 | 0.000 | 0.000 | 0.001 | 0.000 | 0.000 | 0.000 | 0.000 | 0.000 | 105 | 2.16 |
| 16.8 | 0.180 | 0.000 | 0.000 | 0.001 | 0.000 | 0.000 | 0.001 | 0.001 | 0.000 | 0.000 | 0.005 | 0.000 | 0.002 | 0.000 | 0.000 | 0.006 | 0.000 | 0.000 | 0.004 | 0.001 | 0.001 | 280 | 5.77 |
| 17.0 | 0.441 | 0.000 | 0.000 | 0.002 | 0.000 | 0.000 | 0.004 | 0.003 | 0.001 | 0.000 | 0.013 | 0.002 | 0.004 | 0.000 | 0.001 | 0.013 | 0.000 | 0.000 | 0.010 | 0.003 | 0.003 | 479 | 9.91 |
| 17.2 | 0.481 | 0.001 | 0.000 | 0.002 | 0.000 | 0.001 | 0.007 | 0.008 | 0.002 | 0.001 | 0.011 | 0.005 | 0.003 | 0.000 | 0.003 | 0.008 | 0.000 | 0.001 | 0.010 | 0.005 | 0.003 | 610 | 12.6 |
| 17.4 | 0.554 | 0.001 | 0.000 | 0.003 | 0.000 | 0.002 | 0.016 | 0.022 | 0.005 | 0.001 | 0.007 | 0.009 | 0.002 | 0.001 | 0.004 | 0.004 | 0.001 | 0.001 | 0.008 | 0.008 | 0.003 | 675 | 13.9 |
| 17.6 | 0.619 | 0.002 | 0.000 | 0.003 | 0.000 | 0.005 | 0.027 | 0.034 | 0.009 | 0.002 | 0.004 | 0.010 | 0.001 | 0.000 | 0.005 | 0.003 | 0.001 | 0.002 | 0.004 | 0.009 | 0.001 | 680 | 14 |
| 17.8 | 0.462 | 0.001 | 0.000 | 0.003 | 0.000 | 0.005 | 0.013 | 0.016 | 0.005 | 0.002 | 0.002 | 0.008 | 0.001 | 0.000 | 0.010 | 0.002 | 0.002 | 0.002 | 0.003 | 0.008 | 0.001 | 629 | 13.1 |
| 18.0 | 0.483 | 0.001 | 0.000 | 0.004 | 0.000 | 0.008 | 0.005 | 0.006 | 0.003 | 0.004 | 0.002 | 0.008 | 0.000 | 0.000 | 0.017 | 0.001 | 0.004 | 0.003 | 0.002 | 0.011 | 0.001 | 565 | 12 |
| 18.2 | 0.427 | 0.001 | 0.001 | 0.004 | 0.000 | 0.012 | 0.004 | 0.004 | 0.003 | 0.004 | 0.001 | 0.006 | 0.000 | 0.001 | 0.014 | 0.001 | 0.003 | 0.006 | 0.001 | 0.007 | 0.000 | 460 | 9.98 |
| 18.4 | 0.228 | 0.000 | 0.001 | 0.003 | 0.000 | 0.009 | 0.002 | 0.002 | 0.002 | 0.002 | 0.001 | 0.002 | 0.000 | 0.000 | 0.006 | 0.000 | 0.001 | 0.005 | 0.000 | 0.002 | 0.000 | 291 | 6.39 |
| 18.6 | 0.043 | 0.000 | 0.000 | 0.001 | 0.000 | 0.002 | 0.000 | 0.000 | 0.001 | 0.000 | 0.000 | 0.000 | 0.000 | 0.000 | 0.001 | 0.000 | 0.000 | 0.001 | 0.000 | 0.000 | 0.000 | 135 | 3.04 |
| 18.8 | 0.010 | 0.000 | 0.000 | 0.000 | 0.000 | 0.000 | 0.000 | 0.000 | 0.000 | 0.000 | 0.000 | 0.000 | 0.000 | 0.002 | 0.000 | 0.000 | 0.000 | 0.000 | 0.000 | 0.000 | 0.000 | 79 | 1.98 |
| 19.0 | 0.085 | 0.001 | 0.000 | 0.001 | 0.000 | 0.000 | 0.000 | 0.000 | 0.000 | 0.000 | 0.000 | 0.001 | 0.000 | 0.016 | 0.000 | 0.000 | 0.000 | 0.001 | 0.000 | 0.001 | 0.000 | 109 | 2.95 |
| 19.2 | 0.157 | 0.002 | 0.001 | 0.002 | 0.000 | 0.000 | 0.000 | 0.000 | 0.000 | 0.001 | 0.001 | 0.001 | 0.000 | 0.030 | 0.000 | 0.000 | 0.000 | 0.001 | 0.001 | 0.002 | 0.000 | 129 | 3.53 |
| 19.4 | 0.052 | 0.001 | 0.000 | 0.001 | 0.000 | 0.000 | 0.000 | 0.000 | 0.000 | 0.000 | 0.000 | 0.000 | 0.000 | 0.010 | 0.000 | 0.000 | 0.000 | 0.001 | 0.000 | 0.001 | 0.000 | 87.1 | 2.38 |
| 19.6 | 0.003 | 0.000 | 0.000 | 0.000 | 0.000 | 0.000 | 0.000 | 0.000 | 0.000 | 0.000 | 0.000 | 0.000 | 0.000 | 0.001 | 0.000 | 0.000 | 0.000 | 0.000 | 0.000 | 0.000 | 0.000 | 32.1 | 0.875 |
| 27.8 | 0.000 | 0.000 | 0.010 | 0.000 | 0.000 | 0.000 | 0.000 | 0.000 | 0.000 | 0.000 | 0.000 | 0.000 | 0.000 | 0.000 | 0.000 | 0.000 | 0.000 | 0.000 | 0.000 | 0.000 | 0.000 | 209 | 8.29 |
| 28.0 | 0.000 | 0.000 | 0.211 | 0.000 | 0.000 | 0.000 | 0.000 | 0.000 | 0.000 | 0.000 | 0.000 | 0.000 | 0.000 | 0.000 | 0.000 | 0.000 | 0.000 | 0.000 | 0.000 | 0.000 | 0.000 | 635 | 25.2 |
| 28.2 | 0.000 | 0.000 | 0.859 | 0.000 | 0.000 | 0.000 | 0.000 | 0.000 | 0.000 | 0.000 | 0.000 | 0.000 | 0.000 | 0.000 | 0.000 | 0.000 | 0.000 | 0.000 | 0.000 | 0.000 | 0.000 | 1070 | 42.3 |
| 28.4 | 0.000 | 0.000 | 0.692 | 0.000 | 0.000 | 0.000 | 0.000 | 0.000 | 0.000 | 0.000 | 0.000 | 0.000 | 0.000 | 0.000 | 0.000 | 0.000 | 0.000 | 0.000 | 0.000 | 0.000 | 0.000 | 988 | 39.1 |
| 28.6 | 0.000 | 0.000 | 0.110 | 0.000 | 0.000 | 0.000 | 0.000 | 0.000 | 0.000 | 0.000 | 0.000 | 0.000 | 0.000 | 0.000 | 0.000 | 0.000 | 0.000 | 0.000 | 0.000 | 0.000 | 0.000 | 548 | 20.5 |
| 28.8 | 0.000 | 0.000 | 0.003 | 0.000 | 0.000 | 0.000 | 0.000 | 0.000 | 0.000 | 0.000 | 0.000 | 0.000 | 0.000 | 0.000 | 0.000 | 0.003 | 0.000 | 0.000 | 0.000 | 0.000 | 0.000 | 451 | 9.85 |
| 29.0 | 0.000 | 0.000 | 0.000 | 0.000 | 0.000 | 0.000 | 0.000 | 0.000 | 0.000 | 0.000 | 0.000 | 0.000 | 0.000 | 0.000 | 0.000 | 0.112 | 0.000 | 0.000 | 0.000 | 0.000 | 0.000 | 1140 | 16.3 |
| 29.2 | 0.000 | 0.001 | 0.000 | 0.000 | 0.000 | 0.000 | 0.000 | 0.000 | 0.000 | 0.000 | 0.000 | 0.000 | 0.000 | 0.000 | 0.000 | 0.672 | 0.000 | 0.000 | 0.000 | 0.000 | 0.000 | 2330 | 32.2 |
| 29.4 | 0.004 | 0.002 | 0.000 | 0.000 | 0.000 | 0.000 | 0.000 | 0.000 | 0.000 | 0.000 | 0.000 | 0.000 | 0.000 | 0.000 | 0.000 | 0.935 | 0.000 | 0.000 | 0.000 | 0.000 | 0.000 | 2900 | 40 |
| 29.6 | 0.006 | 0.003 | 0.000 | 0.000 | 0.000 | 0.000 | 0.000 | 0.000 | 0.000 | 0.000 | 0.000 | 0.000 | 0.000 | 0.000 | 0.000 | 0.592 | 0.000 | 0.000 | 0.000 | 0.000 | 0.000 | 2240 | 30.9 |
| 29.8 | 0.002 | 0.001 | 0.000 | 0.000 | 0.000 | 0.000 | 0.000 | 0.000 | 0.000 | 0.000 | 0.000 | 0.000 | 0.000 | 0.000 | 0.000 | 0.133 | 0.000 | 0.000 | 0.000 | 0.000 | 0.000 | 1080 | 14.9 |
| 30.0 | 0.000 | 0.000 | 0.000 | 0.000 | 0.000 | 0.000 | 0.000 | 0.000 | 0.000 | 0.000 | 0.000 | 0.000 | 0.000 | 0.000 | 0.000 | 0.006 | 0.000 | 0.000 | 0.000 | 0.000 | 0.000 | 317 | 4.38 |
| 31.6 | 0.000 | 0.000 | 0.000 | 0.000 | 0.000 | 0.000 | 0.000 | 0.000 | 0.000 | 0.000 | 0.001 | 0.000 | 0.000 | 0.000 | 0.000 | 0.000 | 0.000 | 0.000 | 0.000 | 0.000 | 0.000 | 118 | 4.03 |
| 31.8 | 0.001 | 0.000 | 0.000 | 0.000 | 0.000 | 0.000 | 0.000 | 0.000 | 0.000 | 0.000 | 0.055 | 0.000 | 0.000 | 0.000 | 0.000 | 0.000 | 0.000 | 0.000 | 0.000 | 0.000 | 0.000 | 460 | 15.7 |
| 32.0 | 0.006 | 0.003 | 0.000 | 0.000 | 0.000 | 0.000 | 0.000 | 0.000 | 0.000 | 0.000 | 0.473 | 0.000 | 0.000 | 0.000 | 0.000 | 0.000 | 0.000 | 0.000 | 0.000 | 0.000 | 0.000 | 972 | 33.2 |
| 32.2 | 0.009 | 0.004 | 0.000 | 0.000 | 0.000 | 0.000 | 0.000 | 0.000 | 0.000 | 0.000 | 0.696 | 0.000 | 0.000 | 0.000 | 0.000 | 0.000 | 0.000 | 0.000 | 0.000 | 0.000 | 0.000 | 1110 | 38 |
| 32.4 | 0.002 | 0.001 | 0.000 | 0.000 | 0.000 | 0.000 | 0.000 | 0.000 | 0.000 | 0.000 | 0.176 | 0.000 | 0.000 | 0.000 | 0.000 | 0.000 | 0.000 | 0.000 | 0.000 | 0.000 | 0.000 | 688 | 23.5 |
| 32.6 | 0.000 | 0.000 | 0.000 | 0.000 | 0.000 | 0.000 | 0.000 | 0.000 | 0.000 | 0.000 | 0.008 | 0.000 | 0.000 | 0.000 | 0.000 | 0.000 | 0.000 | 0.000 | 0.000 | 0.000 | 0.000 | 231 | 7.89 |

The peaks at 1.5 keV are below. A peak's place in LAK is the energy that has the same share of the electrons above it.

| Phase | Binding energy (eV) | In LAK (eV) | Height (b/eV per atom) | Made of |
| --- | --- | --- | --- | --- |
| S39 | 2.9 ± <0.1 | 2.9 | 190 | Ta d 25%, O p 17%, Sb d 16%, Nb d 14% |
| S39 | 5.5 ± <0.1 | 5.5 | 142 | Sb p 30%, Ta d 29%, Nb d 15%, O p 10% |
| S39 | 8.4 ± 0.1 | 8.3 | 87.8 | Sb s 58%, O s 16% |
| S39 | 11.1 ± 0.2 | 11.3 | 1320 | K p 99% |
| S39 | 17.5 ± 0.5 | 18.0 | 686 | O s 88% |
| S39 | 19.2 ± 0.4 | 19.6 | 129 | O s 81%, Sb s 14% |
| S39 | 28.3 ± 0.6 | 28.9 | 1100 | K s 100% |
| S39 | 29.4 ± 0.3 | 29.7 | 2900 | Sb d 100% |
| S39 | 32.1 ± 0.3 | 32.4 | 1120 | Nb p 99% |

### KNbO3, a competing phase

In r²SCAN, on a 7×7×7 mesh, the highest filled level is at 4.4753 eV. The settings and the last cycles are below, and then, as a sample of VASP's projections, those of the highest filled band at the first k-point. The atoms are 3 O, 1 K, 1 Nb, in that order.

```
ENCUT = 500
ISMEAR = 0
SIGMA = 0.03
METAGGA = R2SCAN
LORBIT = 1
RWIGS = 0.85 1.45 1.45

       N       E                     dE             d eps       ncg     rms          rms(c)
DAV:   6    -0.665893477353E+02    0.81630E-04   -0.44965E-04  3904   0.197E-01    0.525E-02
DAV:   7    -0.665893489762E+02   -0.12409E-05   -0.21416E-05  3532   0.504E-02
   1 F= -.66589349E+02 E0= -.66589349E+02  d E =-.561909E-17

band    20 # energy    3.58392130 # occ.  2.00000000
ion      s     py     pz     px    dxy    dyz    dz2    dxz  x2-y2  fy3x2   fxyz   fyz2    fz3   fxz2   fzx2    fx3    tot
    1  0.002  0.015  0.000  0.277  0.000  0.000  0.000  0.000  0.000  0.000  0.000  0.000  0.000  0.000  0.000  0.000  0.294
    2  0.000  0.000  0.000  0.098  0.000  0.000  0.000  0.000  0.000  0.000  0.000  0.000  0.000  0.000  0.000  0.000  0.099
    3  0.002  0.015  0.000  0.277  0.000  0.000  0.000  0.000  0.000  0.000  0.000  0.000  0.000  0.000  0.000  0.000  0.294
    4  0.000  0.000  0.000  0.008  0.000  0.000  0.000  0.000  0.000  0.000  0.000  0.000  0.000  0.000  0.000  0.000  0.009
    5  0.000  0.000  0.000  0.022  0.058  0.000  0.000  0.008  0.000  0.000  0.049  0.000  0.000  0.018  0.000  0.000  0.155
tot    0.004  0.030  0.000  0.682  0.058  0.000  0.000  0.009  0.000  0.000  0.049  0.000  0.000  0.018  0.000  0.000  0.852
```

In LAK, on a 7×7×7 mesh, the highest filled level is at 4.6269 eV. The settings and the last cycles are below, and then, as a sample of VASP's projections, those of the highest filled band at the first k-point. The atoms are 3 O, 1 K, 1 Nb, in that order.

```
ENCUT = 500
ISMEAR = 0
SIGMA = 0.03
METAGGA = LAK
LORBIT = 1
RWIGS = 0.85 1.45 1.45

       N       E                     dE             d eps       ncg     rms          rms(c)
DAV:   7    -0.146204753295E+02   -0.18789E-04   -0.93022E-05  3628   0.108E-01    0.218E-02
DAV:   8    -0.146204711088E+02    0.42208E-05   -0.37231E-05  3764   0.630E-02
   1 F= -.14620471E+02 E0= -.14620471E+02  d E =-.164681E-20

band    20 # energy    3.70211126 # occ.  2.00000000
ion      s     py     pz     px    dxy    dyz    dz2    dxz  x2-y2  fy3x2   fxyz   fyz2    fz3   fxz2   fzx2    fx3    tot
    1  0.002  0.013  0.000  0.273  0.000  0.000  0.000  0.000  0.000  0.000  0.000  0.000  0.000  0.000  0.000  0.000  0.290
    2  0.000  0.000  0.000  0.105  0.000  0.000  0.000  0.000  0.000  0.000  0.000  0.000  0.000  0.000  0.000  0.000  0.105
    3  0.002  0.013  0.000  0.273  0.000  0.000  0.000  0.000  0.000  0.000  0.000  0.000  0.000  0.000  0.000  0.000  0.290
    4  0.000  0.000  0.000  0.009  0.000  0.000  0.000  0.000  0.000  0.000  0.000  0.000  0.000  0.000  0.000  0.000  0.009
    5  0.000  0.000  0.000  0.020  0.057  0.000  0.000  0.009  0.000  0.000  0.049  0.000  0.000  0.018  0.000  0.000  0.152
tot    0.004  0.027  0.001  0.680  0.057  0.000  0.000  0.010  0.000  0.000  0.049  0.000  0.000  0.018  0.000  0.000  0.846
```

The filled states of r²SCAN, per eV and atom, summed from VASP's projections with a Gaussian of standard deviation 0.15 eV, and the two spectra in barns per eV and atom, are below. Rows with next to no filled states are left out.

| Binding energy (eV) | O s | O p | K s | K p | K d | Nb s | Nb p | Nb d | Nb f | At 1.5 keV | At 6 keV |
| --- | --- | --- | --- | --- | --- | --- | --- | --- | --- | --- | --- |
| -0.4 | 0.000 | 0.002 | 0.000 | 0.000 | 0.000 | 0.000 | 0.000 | 0.000 | 0.000 | 2.22 | 0.0123 |
| -0.2 | 0.000 | 0.048 | 0.000 | 0.000 | 0.000 | 0.000 | 0.000 | 0.000 | 0.001 | 7.69 | 0.0442 |
| 0.0 | 0.000 | 0.200 | 0.000 | 0.000 | 0.001 | 0.000 | 0.000 | 0.000 | 0.002 | 17.5 | 0.108 |
| 0.2 | 0.000 | 0.319 | 0.000 | 0.001 | 0.002 | 0.000 | 0.001 | 0.002 | 0.005 | 29.3 | 0.201 |
| 0.4 | 0.001 | 0.463 | 0.000 | 0.001 | 0.003 | 0.000 | 0.002 | 0.003 | 0.009 | 40.5 | 0.326 |
| 0.6 | 0.001 | 0.356 | 0.000 | 0.001 | 0.003 | 0.000 | 0.002 | 0.004 | 0.010 | 57.6 | 0.584 |
| 0.8 | 0.002 | 0.611 | 0.000 | 0.005 | 0.005 | 0.002 | 0.009 | 0.016 | 0.030 | 90.2 | 1.09 |
| 1.0 | 0.004 | 1.034 | 0.001 | 0.010 | 0.009 | 0.003 | 0.020 | 0.034 | 0.054 | 120 | 1.6 |
| 1.2 | 0.003 | 0.687 | 0.001 | 0.009 | 0.005 | 0.003 | 0.022 | 0.029 | 0.037 | 121 | 1.78 |
| 1.4 | 0.002 | 0.453 | 0.001 | 0.007 | 0.003 | 0.003 | 0.020 | 0.024 | 0.023 | 107 | 1.78 |
| 1.6 | 0.003 | 0.391 | 0.002 | 0.005 | 0.004 | 0.005 | 0.019 | 0.028 | 0.018 | 104 | 1.96 |
| 1.8 | 0.002 | 0.353 | 0.001 | 0.003 | 0.003 | 0.010 | 0.027 | 0.037 | 0.016 | 116 | 2.38 |
| 2.0 | 0.002 | 0.383 | 0.001 | 0.003 | 0.003 | 0.011 | 0.039 | 0.048 | 0.016 | 131 | 2.73 |
| 2.2 | 0.001 | 0.330 | 0.000 | 0.005 | 0.003 | 0.005 | 0.036 | 0.055 | 0.010 | 147 | 2.85 |
| 2.4 | 0.001 | 0.390 | 0.001 | 0.007 | 0.005 | 0.004 | 0.038 | 0.089 | 0.010 | 168 | 2.96 |
| 2.6 | 0.001 | 0.435 | 0.001 | 0.009 | 0.006 | 0.005 | 0.034 | 0.123 | 0.010 | 190 | 3.09 |
| 2.8 | 0.002 | 0.433 | 0.001 | 0.012 | 0.005 | 0.008 | 0.028 | 0.136 | 0.009 | 204 | 3.16 |
| 3.0 | 0.002 | 0.447 | 0.002 | 0.015 | 0.005 | 0.011 | 0.025 | 0.149 | 0.010 | 205 | 3.11 |
| 3.2 | 0.002 | 0.404 | 0.002 | 0.015 | 0.004 | 0.012 | 0.017 | 0.142 | 0.008 | 188 | 2.84 |
| 3.4 | 0.002 | 0.281 | 0.002 | 0.012 | 0.002 | 0.010 | 0.010 | 0.103 | 0.005 | 166 | 2.6 |
| 3.6 | 0.002 | 0.267 | 0.002 | 0.010 | 0.002 | 0.015 | 0.011 | 0.099 | 0.005 | 166 | 2.79 |
| 3.8 | 0.003 | 0.335 | 0.003 | 0.010 | 0.002 | 0.024 | 0.017 | 0.129 | 0.006 | 186 | 3.25 |
| 4.0 | 0.003 | 0.385 | 0.003 | 0.008 | 0.002 | 0.023 | 0.021 | 0.172 | 0.007 | 189 | 3.24 |
| 4.2 | 0.002 | 0.251 | 0.002 | 0.004 | 0.001 | 0.012 | 0.012 | 0.122 | 0.005 | 150 | 2.52 |
| 4.4 | 0.001 | 0.097 | 0.001 | 0.001 | 0.000 | 0.007 | 0.004 | 0.049 | 0.002 | 107 | 1.85 |
| 4.6 | 0.000 | 0.113 | 0.000 | 0.001 | 0.000 | 0.018 | 0.002 | 0.055 | 0.001 | 111 | 1.93 |
| 4.8 | 0.001 | 0.243 | 0.000 | 0.001 | 0.000 | 0.024 | 0.004 | 0.152 | 0.002 | 152 | 2.38 |
| 5.0 | 0.001 | 0.308 | 0.000 | 0.001 | 0.000 | 0.018 | 0.005 | 0.220 | 0.003 | 162 | 2.25 |
| 5.2 | 0.001 | 0.133 | 0.000 | 0.000 | 0.000 | 0.004 | 0.002 | 0.104 | 0.001 | 109 | 1.37 |
| 5.4 | 0.000 | 0.016 | 0.000 | 0.000 | 0.000 | 0.000 | 0.000 | 0.013 | 0.000 | 44.3 | 0.512 |
| 5.6 | 0.000 | 0.000 | 0.000 | 0.000 | 0.000 | 0.000 | 0.000 | 0.000 | 0.000 | 10.5 | 0.113 |
| 10.6 | 0.000 | 0.000 | 0.000 | 0.027 | 0.000 | 0.000 | 0.000 | 0.000 | 0.000 | 239 | 2.82 |
| 10.8 | 0.005 | 0.002 | 0.000 | 0.546 | 0.000 | 0.000 | 0.000 | 0.001 | 0.000 | 741 | 8.73 |
| 11.0 | 0.019 | 0.010 | 0.000 | 2.267 | 0.000 | 0.000 | 0.001 | 0.004 | 0.001 | 1290 | 15.1 |
| 11.2 | 0.015 | 0.012 | 0.000 | 2.101 | 0.000 | 0.000 | 0.000 | 0.004 | 0.001 | 1260 | 14.8 |
| 11.4 | 0.003 | 0.004 | 0.000 | 0.485 | 0.000 | 0.000 | 0.000 | 0.001 | 0.000 | 696 | 8.19 |
| 11.6 | 0.000 | 0.000 | 0.000 | 0.030 | 0.000 | 0.000 | 0.000 | 0.000 | 0.000 | 220 | 2.59 |
| 16.2 | 0.001 | 0.000 | 0.000 | 0.000 | 0.000 | 0.000 | 0.000 | 0.000 | 0.000 | 53.6 | 1.13 |
| 16.4 | 0.053 | 0.000 | 0.000 | 0.000 | 0.000 | 0.000 | 0.005 | 0.001 | 0.002 | 213 | 4.47 |
| 16.6 | 0.432 | 0.000 | 0.000 | 0.003 | 0.000 | 0.002 | 0.040 | 0.007 | 0.012 | 488 | 10.2 |
| 16.8 | 0.691 | 0.001 | 0.001 | 0.005 | 0.001 | 0.003 | 0.062 | 0.016 | 0.019 | 714 | 14.8 |
| 17.0 | 0.641 | 0.001 | 0.000 | 0.004 | 0.000 | 0.005 | 0.043 | 0.035 | 0.013 | 782 | 16.1 |
| 17.2 | 0.616 | 0.001 | 0.000 | 0.003 | 0.000 | 0.007 | 0.033 | 0.043 | 0.010 | 755 | 15.3 |
| 17.4 | 0.542 | 0.001 | 0.000 | 0.002 | 0.000 | 0.007 | 0.016 | 0.054 | 0.005 | 711 | 14.3 |
| 17.6 | 0.596 | 0.001 | 0.000 | 0.004 | 0.001 | 0.018 | 0.012 | 0.053 | 0.004 | 651 | 13.3 |
| 17.8 | 0.465 | 0.000 | 0.001 | 0.005 | 0.000 | 0.026 | 0.007 | 0.027 | 0.003 | 508 | 10.6 |
| 18.0 | 0.210 | 0.000 | 0.001 | 0.003 | 0.000 | 0.015 | 0.002 | 0.009 | 0.001 | 295 | 6.27 |
| 18.2 | 0.031 | 0.000 | 0.000 | 0.000 | 0.000 | 0.002 | 0.000 | 0.001 | 0.000 | 115 | 2.49 |
| 18.4 | 0.001 | 0.000 | 0.000 | 0.000 | 0.000 | 0.000 | 0.000 | 0.000 | 0.000 | 28.2 | 0.615 |
| 27.8 | 0.000 | 0.000 | 0.004 | 0.000 | 0.000 | 0.000 | 0.000 | 0.000 | 0.000 | 171 | 6.79 |
| 28.0 | 0.000 | 0.000 | 0.145 | 0.000 | 0.000 | 0.000 | 0.000 | 0.000 | 0.000 | 576 | 22.9 |
| 28.2 | 0.000 | 0.000 | 0.819 | 0.000 | 0.000 | 0.000 | 0.001 | 0.000 | 0.000 | 1050 | 41.8 |
| 28.4 | 0.000 | 0.000 | 0.785 | 0.000 | 0.000 | 0.000 | 0.001 | 0.000 | 0.000 | 1040 | 41.2 |
| 28.6 | 0.000 | 0.000 | 0.128 | 0.000 | 0.000 | 0.000 | 0.000 | 0.000 | 0.000 | 551 | 21.9 |
| 28.8 | 0.000 | 0.000 | 0.004 | 0.000 | 0.000 | 0.000 | 0.000 | 0.000 | 0.000 | 159 | 6.31 |
| 31.2 | 0.000 | 0.000 | 0.000 | 0.000 | 0.000 | 0.000 | 0.002 | 0.000 | 0.000 | 283 | 9.69 |
| 31.4 | 0.001 | 0.001 | 0.000 | 0.000 | 0.000 | 0.000 | 0.102 | 0.000 | 0.000 | 1270 | 43.6 |
| 31.6 | 0.013 | 0.010 | 0.000 | 0.000 | 0.000 | 0.000 | 1.167 | 0.000 | 0.000 | 3190 | 109 |
| 31.8 | 0.041 | 0.020 | 0.000 | 0.000 | 0.000 | 0.000 | 2.778 | 0.001 | 0.001 | 4440 | 152 |
| 32.0 | 0.026 | 0.008 | 0.000 | 0.000 | 0.000 | 0.000 | 1.423 | 0.000 | 0.001 | 3440 | 118 |
| 32.2 | 0.003 | 0.001 | 0.000 | 0.000 | 0.000 | 0.000 | 0.152 | 0.000 | 0.000 | 1480 | 50.7 |
| 32.4 | 0.000 | 0.000 | 0.000 | 0.000 | 0.000 | 0.000 | 0.003 | 0.000 | 0.000 | 356 | 12.2 |

The peaks at 1.5 keV are below. A peak's place in LAK is the energy that has the same share of the electrons above it.

| Phase | Binding energy (eV) | In LAK (eV) | Height (b/eV per atom) | Made of |
| --- | --- | --- | --- | --- |
| KNbO3 | 1.1 ± <0.1 | 1.1 | 124 | O p 50%, Nb p 21%, Nb d 18% |
| KNbO3 | 2.9 ± <0.1 | 2.9 | 206 | Nb d 54%, Nb p 18%, O p 17% |
| KNbO3 | 3.9 ± <0.1 | 3.9 | 192 | Nb d 58%, O p 14%, Nb p 12% |
| KNbO3 | 4.9 ± <0.1 | 4.9 | 165 | Nb d 75%, O p 11% |
| KNbO3 | 11.1 ± 0.3 | 11.4 | 1360 | K p 99% |
| KNbO3 | 17.0 ± 0.5 | 17.5 | 782 | O s 88% |
| KNbO3 | 28.3 ± 0.6 | 28.9 | 1130 | K s 100% |
| KNbO3 | 31.8 ± 0.3 | 32.1 | 4440 | Nb p 99% |

### KTaO3, a competing phase

In r²SCAN, on a 7×7×7 mesh, the highest filled level is at 4.6505 eV. The settings and the last cycles are below, and then, as a sample of VASP's projections, those of the highest filled band at the first k-point. The atoms are 3 O, 1 K, 1 Ta, in that order.

```
ENCUT = 500
ISMEAR = 0
SIGMA = 0.03
METAGGA = R2SCAN
LORBIT = 1
RWIGS = 0.85 1.45 1.45

       N       E                     dE             d eps       ncg     rms          rms(c)
DAV:   5    -0.922791979450E+02    0.11306E-03   -0.55423E-04  3788   0.203E-01    0.115E-01
DAV:   6    -0.922791939115E+02    0.40335E-05   -0.15341E-05  3140   0.446E-02
   1 F= -.92279194E+02 E0= -.92279194E+02  d E =-.479262E-62

band    20 # energy    4.06368647 # occ.  2.00000000
ion      s     py     pz     px    dxy    dyz    dz2    dxz  x2-y2  fy3x2   fxyz   fyz2    fz3   fxz2   fzx2    fx3    tot
    1  0.000  0.002  0.236  0.005  0.000  0.000  0.000  0.000  0.000  0.000  0.000  0.000  0.000  0.000  0.000  0.000  0.243
    2  0.000  0.007  0.236  0.000  0.000  0.000  0.000  0.000  0.000  0.000  0.000  0.000  0.000  0.000  0.000  0.000  0.243
    3  0.000  0.002  0.236  0.005  0.000  0.000  0.000  0.000  0.000  0.000  0.000  0.000  0.000  0.000  0.000  0.000  0.243
    4  0.000  0.000  0.010  0.000  0.000  0.000  0.000  0.000  0.000  0.000  0.000  0.000  0.000  0.000  0.000  0.000  0.010
    5  0.000  0.000  0.026  0.000  0.000  0.000  0.000  0.000  0.000  0.043  0.000  0.000  0.034  0.000  0.000  0.000  0.103
tot    0.000  0.011  0.743  0.011  0.000  0.000  0.000  0.000  0.000  0.043  0.000  0.000  0.034  0.000  0.000  0.000  0.842
```

In LAK, on a 7×7×7 mesh, the highest filled level is at 4.8202 eV. The settings and the last cycles are below, and then, as a sample of VASP's projections, those of the highest filled band at the first k-point. The atoms are 3 O, 1 K, 1 Ta, in that order.

```
ENCUT = 500
ISMEAR = 0
SIGMA = 0.03
METAGGA = LAK
LORBIT = 1
RWIGS = 0.85 1.45 1.45

       N       E                     dE             d eps       ncg     rms          rms(c)
DAV:   7     0.155313717645E+02   -0.15232E-04   -0.29255E-05  3400   0.472E-02    0.109E-01
DAV:   8     0.155313718318E+02    0.67334E-07   -0.97510E-06  3232   0.273E-02
   1 F= 0.15531372E+02 E0= 0.15531372E+02  d E =-.114451E-67

band    20 # energy    4.19164060 # occ.  2.00000000
ion      s     py     pz     px    dxy    dyz    dz2    dxz  x2-y2  fy3x2   fxyz   fyz2    fz3   fxz2   fzx2    fx3    tot
    1  0.000  0.195  0.005  0.001  0.000  0.000  0.000  0.000  0.000  0.000  0.000  0.000  0.000  0.000  0.000  0.000  0.201
    2  0.000  0.292  0.031  0.000  0.000  0.000  0.000  0.000  0.000  0.000  0.000  0.000  0.000  0.000  0.000  0.000  0.322
    3  0.000  0.195  0.005  0.001  0.000  0.000  0.000  0.000  0.000  0.000  0.000  0.000  0.000  0.000  0.000  0.000  0.201
    4  0.000  0.010  0.000  0.000  0.000  0.000  0.000  0.000  0.000  0.000  0.000  0.000  0.000  0.000  0.000  0.000  0.011
    5  0.000  0.022  0.001  0.000  0.000  0.000  0.000  0.000  0.000  0.002  0.000  0.012  0.002  0.000  0.061  0.000  0.100
tot    0.000  0.715  0.041  0.002  0.000  0.000  0.000  0.000  0.000  0.002  0.000  0.012  0.002  0.000  0.062  0.000  0.835
```

The filled states of r²SCAN, per eV and atom, summed from VASP's projections with a Gaussian of standard deviation 0.15 eV, and the two spectra in barns per eV and atom, are below. Rows with next to no filled states are left out.

| Binding energy (eV) | O s | O p | K s | K p | K d | Ta s | Ta p | Ta d | Ta f | At 1.5 keV | At 6 keV |
| --- | --- | --- | --- | --- | --- | --- | --- | --- | --- | --- | --- |
| -0.4 | 0.000 | 0.003 | 0.000 | 0.000 | 0.000 | 0.000 | 0.000 | 0.000 | 0.000 | 2.4 | 0.0142 |
| -0.2 | 0.000 | 0.055 | 0.000 | 0.000 | 0.000 | 0.000 | 0.000 | 0.000 | 0.000 | 8.1 | 0.0529 |
| 0.0 | 0.000 | 0.209 | 0.000 | 0.000 | 0.001 | 0.000 | 0.000 | 0.000 | 0.001 | 18.1 | 0.139 |
| 0.2 | 0.000 | 0.328 | 0.000 | 0.001 | 0.002 | 0.000 | 0.001 | 0.001 | 0.003 | 30.4 | 0.289 |
| 0.4 | 0.001 | 0.470 | 0.000 | 0.001 | 0.003 | 0.000 | 0.002 | 0.002 | 0.007 | 43 | 0.541 |
| 0.6 | 0.001 | 0.392 | 0.000 | 0.002 | 0.003 | 0.000 | 0.004 | 0.003 | 0.013 | 62.1 | 1.04 |
| 0.8 | 0.002 | 0.620 | 0.000 | 0.005 | 0.005 | 0.000 | 0.009 | 0.013 | 0.030 | 95.3 | 1.87 |
| 1.0 | 0.005 | 1.010 | 0.001 | 0.011 | 0.010 | 0.001 | 0.014 | 0.028 | 0.050 | 122 | 2.61 |
| 1.2 | 0.004 | 0.678 | 0.001 | 0.009 | 0.006 | 0.001 | 0.013 | 0.021 | 0.036 | 118 | 2.77 |
| 1.4 | 0.002 | 0.412 | 0.001 | 0.007 | 0.003 | 0.001 | 0.016 | 0.013 | 0.023 | 98.1 | 2.61 |
| 1.6 | 0.002 | 0.326 | 0.002 | 0.005 | 0.003 | 0.002 | 0.015 | 0.013 | 0.018 | 87.6 | 2.59 |
| 1.8 | 0.002 | 0.270 | 0.002 | 0.003 | 0.003 | 0.004 | 0.010 | 0.029 | 0.015 | 89.2 | 2.78 |
| 2.0 | 0.001 | 0.201 | 0.001 | 0.002 | 0.002 | 0.003 | 0.008 | 0.031 | 0.010 | 105 | 3.51 |
| 2.2 | 0.001 | 0.233 | 0.000 | 0.002 | 0.003 | 0.004 | 0.022 | 0.035 | 0.009 | 153 | 5.5 |
| 2.4 | 0.003 | 0.478 | 0.000 | 0.008 | 0.005 | 0.008 | 0.053 | 0.079 | 0.016 | 228 | 8.32 |
| 2.6 | 0.002 | 0.531 | 0.001 | 0.010 | 0.007 | 0.006 | 0.053 | 0.107 | 0.013 | 286 | 10.3 |
| 2.8 | 0.002 | 0.488 | 0.000 | 0.011 | 0.007 | 0.006 | 0.055 | 0.107 | 0.011 | 311 | 11 |
| 3.0 | 0.002 | 0.529 | 0.001 | 0.019 | 0.006 | 0.005 | 0.052 | 0.129 | 0.009 | 304 | 10.4 |
| 3.2 | 0.001 | 0.382 | 0.002 | 0.016 | 0.005 | 0.003 | 0.022 | 0.111 | 0.005 | 257 | 8.24 |
| 3.4 | 0.001 | 0.230 | 0.003 | 0.012 | 0.002 | 0.002 | 0.004 | 0.079 | 0.004 | 197 | 5.88 |
| 3.6 | 0.001 | 0.184 | 0.002 | 0.014 | 0.002 | 0.002 | 0.001 | 0.070 | 0.003 | 166 | 4.79 |
| 3.8 | 0.001 | 0.168 | 0.003 | 0.011 | 0.001 | 0.002 | 0.001 | 0.067 | 0.002 | 191 | 5.88 |
| 4.0 | 0.003 | 0.288 | 0.004 | 0.009 | 0.002 | 0.014 | 0.013 | 0.111 | 0.005 | 276 | 9.3 |
| 4.2 | 0.007 | 0.526 | 0.003 | 0.006 | 0.002 | 0.044 | 0.045 | 0.199 | 0.012 | 337 | 11.9 |
| 4.4 | 0.004 | 0.342 | 0.002 | 0.003 | 0.001 | 0.028 | 0.030 | 0.131 | 0.007 | 267 | 9.64 |
| 4.6 | 0.001 | 0.047 | 0.000 | 0.000 | 0.000 | 0.003 | 0.004 | 0.019 | 0.001 | 128 | 4.61 |
| 4.8 | 0.000 | 0.002 | 0.000 | 0.000 | 0.000 | 0.000 | 0.000 | 0.001 | 0.000 | 60.2 | 2.13 |
| 5.0 | 0.000 | 0.026 | 0.000 | 0.000 | 0.000 | 0.004 | 0.000 | 0.014 | 0.000 | 119 | 4.15 |
| 5.2 | 0.001 | 0.259 | 0.000 | 0.001 | 0.000 | 0.040 | 0.003 | 0.143 | 0.001 | 256 | 8.92 |
| 5.4 | 0.002 | 0.447 | 0.000 | 0.001 | 0.001 | 0.071 | 0.006 | 0.243 | 0.002 | 308 | 10.8 |
| 5.6 | 0.001 | 0.132 | 0.000 | 0.000 | 0.000 | 0.022 | 0.002 | 0.070 | 0.001 | 201 | 7.04 |
| 5.8 | 0.000 | 0.007 | 0.000 | 0.000 | 0.000 | 0.001 | 0.000 | 0.003 | 0.000 | 70.7 | 2.49 |
| 10.6 | 0.000 | 0.000 | 0.000 | 0.026 | 0.000 | 0.000 | 0.000 | 0.000 | 0.000 | 232 | 2.75 |
| 10.8 | 0.005 | 0.002 | 0.000 | 0.525 | 0.000 | 0.000 | 0.000 | 0.001 | 0.000 | 723 | 8.58 |
| 11.0 | 0.019 | 0.010 | 0.000 | 2.200 | 0.000 | 0.000 | 0.000 | 0.003 | 0.001 | 1270 | 15 |
| 11.2 | 0.016 | 0.013 | 0.000 | 2.118 | 0.000 | 0.000 | 0.000 | 0.004 | 0.001 | 1260 | 15 |
| 11.4 | 0.003 | 0.005 | 0.000 | 0.537 | 0.000 | 0.000 | 0.000 | 0.002 | 0.000 | 717 | 8.5 |
| 11.6 | 0.000 | 0.000 | 0.000 | 0.041 | 0.000 | 0.000 | 0.000 | 0.000 | 0.000 | 235 | 2.79 |
| 11.8 | 0.000 | 0.000 | 0.000 | 0.001 | 0.000 | 0.000 | 0.000 | 0.000 | 0.000 | 44.9 | 0.533 |
| 16.4 | 0.001 | 0.000 | 0.000 | 0.000 | 0.000 | 0.000 | 0.000 | 0.000 | 0.000 | 49.1 | 1.18 |
| 16.6 | 0.047 | 0.000 | 0.000 | 0.000 | 0.000 | 0.000 | 0.004 | 0.000 | 0.001 | 199 | 4.77 |
| 16.8 | 0.410 | 0.000 | 0.000 | 0.003 | 0.000 | 0.001 | 0.034 | 0.004 | 0.011 | 464 | 11.1 |
| 17.0 | 0.683 | 0.001 | 0.001 | 0.005 | 0.001 | 0.001 | 0.054 | 0.010 | 0.018 | 682 | 16.2 |
| 17.2 | 0.579 | 0.001 | 0.000 | 0.003 | 0.000 | 0.002 | 0.033 | 0.029 | 0.011 | 755 | 17.6 |
| 17.4 | 0.622 | 0.001 | 0.000 | 0.003 | 0.001 | 0.005 | 0.027 | 0.043 | 0.009 | 738 | 17 |
| 17.6 | 0.503 | 0.001 | 0.000 | 0.002 | 0.000 | 0.005 | 0.012 | 0.050 | 0.004 | 675 | 15.3 |
| 17.8 | 0.462 | 0.001 | 0.000 | 0.002 | 0.000 | 0.010 | 0.006 | 0.047 | 0.002 | 597 | 13.6 |
| 18.0 | 0.398 | 0.001 | 0.000 | 0.004 | 0.000 | 0.022 | 0.005 | 0.026 | 0.002 | 511 | 11.8 |
| 18.2 | 0.358 | 0.000 | 0.001 | 0.004 | 0.000 | 0.027 | 0.003 | 0.016 | 0.001 | 398 | 9.35 |
| 18.4 | 0.188 | 0.000 | 0.001 | 0.002 | 0.000 | 0.017 | 0.001 | 0.006 | 0.000 | 246 | 5.83 |
| 18.6 | 0.036 | 0.000 | 0.000 | 0.000 | 0.000 | 0.004 | 0.000 | 0.001 | 0.000 | 105 | 2.5 |
| 18.8 | 0.002 | 0.000 | 0.000 | 0.000 | 0.000 | 0.000 | 0.000 | 0.000 | 0.000 | 28.3 | 0.681 |
| 27.8 | 0.000 | 0.000 | 0.005 | 0.000 | 0.000 | 0.000 | 0.000 | 0.000 | 0.000 | 173 | 6.9 |
| 28.0 | 0.000 | 0.000 | 0.150 | 0.000 | 0.000 | 0.000 | 0.000 | 0.000 | 0.000 | 581 | 23.1 |
| 28.2 | 0.000 | 0.000 | 0.826 | 0.000 | 0.000 | 0.000 | 0.000 | 0.000 | 0.000 | 1050 | 41.9 |
| 28.4 | 0.000 | 0.000 | 0.778 | 0.000 | 0.000 | 0.000 | 0.000 | 0.000 | 0.000 | 1030 | 41 |
| 28.6 | 0.000 | 0.000 | 0.125 | 0.000 | 0.000 | 0.000 | 0.000 | 0.000 | 0.000 | 546 | 21.7 |
| 28.8 | 0.000 | 0.000 | 0.003 | 0.000 | 0.000 | 0.000 | 0.000 | 0.000 | 0.000 | 156 | 6.21 |

The peaks at 1.5 keV are below. A peak's place in LAK is the energy that has the same share of the electrons above it.

| Phase | Binding energy (eV) | In LAK (eV) | Height (b/eV per atom) | Made of |
| --- | --- | --- | --- | --- |
| KTaO3 | 1.1 ± <0.1 | 1.1 | 124 | O p 48%, Ta d 27%, Ta p 14% |
| KTaO3 | 2.9 ± <0.1 | 2.9 | 312 | Ta d 60%, Ta p 21%, O p 13% |
| KTaO3 | 4.2 ± <0.1 | 4.2 | 337 | Ta d 68%, Ta p 11% |
| KTaO3 | 5.4 ± <0.1 | 5.4 | 308 | Ta d 78%, Ta s 13% |
| KTaO3 | 11.1 ± 0.3 | 11.4 | 1360 | K p 98% |
| KTaO3 | 17.2 ± 0.5 | 17.7 | 755 | O s 87% |
| KTaO3 | 28.3 ± 0.6 | 28.9 | 1120 | K s 100% |

### KVO3, a competing phase

In r²SCAN, on a 5×5×3 mesh, the highest filled level is at 1.2091 eV. The settings and the last cycles are below, and then, as a sample of VASP's projections, those of the highest filled band at the first k-point. The atoms are 12 O, 4 K, 4 V, in that order.

```
ENCUT = 500
ISMEAR = 0
SIGMA = 0.03
METAGGA = R2SCAN
LORBIT = 1
RWIGS = 0.85 1.45 1.45

       N       E                     dE             d eps       ncg     rms          rms(c)
DAV:  12    -0.221421756350E+03    0.52573E-04   -0.61248E-05  3240   0.129E-01    0.337E-02
DAV:  13    -0.221421753126E+03    0.32245E-05   -0.21341E-05  2736   0.748E-02
   1 F= -.22142175E+03 E0= -.22142175E+03  d E =-.423217E-38

band    80 # energy    1.12952048 # occ.  2.00000000
ion      s     py     pz     px    dxy    dyz    dz2    dxz  x2-y2  fy3x2   fxyz   fyz2    fz3   fxz2   fzx2    fx3    tot
    1  0.000  0.000  0.102  0.000  0.000  0.000  0.000  0.000  0.000  0.000  0.000  0.000  0.000  0.000  0.000  0.000  0.102
    2  0.000  0.000  0.102  0.000  0.000  0.000  0.000  0.000  0.000  0.000  0.000  0.000  0.000  0.000  0.000  0.000  0.102
    3  0.000  0.000  0.102  0.000  0.000  0.000  0.000  0.000  0.000  0.000  0.000  0.000  0.000  0.000  0.000  0.000  0.102
    4  0.000  0.000  0.102  0.000  0.000  0.000  0.000  0.000  0.000  0.000  0.000  0.000  0.000  0.000  0.000  0.000  0.102
    5  0.000  0.000  0.021  0.000  0.000  0.000  0.000  0.000  0.000  0.000  0.000  0.000  0.000  0.000  0.000  0.000  0.021
    6  0.000  0.000  0.021  0.000  0.000  0.000  0.000  0.000  0.000  0.000  0.000  0.000  0.000  0.000  0.000  0.000  0.021
    7  0.000  0.000  0.021  0.000  0.000  0.000  0.000  0.000  0.000  0.000  0.000  0.000  0.000  0.000  0.000  0.000  0.021
    8  0.000  0.000  0.021  0.000  0.000  0.000  0.000  0.000  0.000  0.000  0.000  0.000  0.000  0.000  0.000  0.000  0.021
    9  0.000  0.021  0.031  0.000  0.000  0.000  0.000  0.000  0.000  0.000  0.000  0.000  0.000  0.000  0.000  0.000  0.052
   10  0.000  0.021  0.031  0.000  0.000  0.000  0.000  0.000  0.000  0.000  0.000  0.000  0.000  0.000  0.000  0.000  0.052
   11  0.000  0.021  0.031  0.000  0.000  0.000  0.000  0.000  0.000  0.000  0.000  0.000  0.000  0.000  0.000  0.000  0.052
   12  0.000  0.021  0.031  0.000  0.000  0.000  0.000  0.000  0.000  0.000  0.000  0.000  0.000  0.000  0.000  0.000  0.052
   13  0.000  0.000  0.000  0.000  0.000  0.000  0.000  0.000  0.000  0.000  0.000  0.000  0.000  0.000  0.000  0.000  0.000
   14  0.000  0.000  0.000  0.000  0.000  0.000  0.000  0.000  0.000  0.000  0.000  0.000  0.000  0.000  0.000  0.000  0.000
   15  0.000  0.000  0.000  0.000  0.000  0.000  0.000  0.000  0.000  0.000  0.000  0.000  0.000  0.000  0.000  0.000  0.000
   16  0.000  0.000  0.000  0.000  0.000  0.000  0.000  0.000  0.000  0.000  0.000  0.000  0.000  0.000  0.000  0.000  0.000
   17  0.000  0.000  0.005  0.000  0.000  0.005  0.000  0.001  0.000  0.000  0.000  0.000  0.010  0.000  0.002  0.000  0.023
   18  0.000  0.000  0.005  0.000  0.000  0.005  0.000  0.001  0.000  0.000  0.000  0.000  0.010  0.000  0.002  0.000  0.023
   19  0.000  0.000  0.005  0.000  0.000  0.005  0.000  0.001  0.000  0.000  0.000  0.000  0.010  0.000  0.002  0.000  0.023
   20  0.000  0.000  0.005  0.000  0.000  0.005  0.000  0.001  0.000  0.000  0.000  0.000  0.010  0.000  0.002  0.000  0.023
tot    0.000  0.083  0.637  0.000  0.000  0.021  0.000  0.005  0.000  0.000  0.001  0.000  0.041  0.000  0.006  0.000  0.794
```

In LAK, on a 5×5×3 mesh, the highest filled level is at 1.2640 eV. The settings and the last cycles are below, and then, as a sample of VASP's projections, those of the highest filled band at the first k-point. The atoms are 12 O, 4 K, 4 V, in that order.

```
ENCUT = 500
ISMEAR = 0
SIGMA = 0.03
METAGGA = LAK
LORBIT = 1
RWIGS = 0.85 1.45 1.45

       N       E                     dE             d eps       ncg     rms          rms(c)
DAV:   9    -0.121852395331E+03    0.40947E-05   -0.21777E-04  4848   0.201E-01    0.556E-02
DAV:  10    -0.121852409542E+03   -0.14211E-04   -0.18069E-04  4712   0.207E-01
   1 F= -.12185241E+03 E0= -.12185241E+03  d E =-.764136E-27

band    80 # energy    1.19726894 # occ.  2.00000000
ion      s     py     pz     px    dxy    dyz    dz2    dxz  x2-y2  fy3x2   fxyz   fyz2    fz3   fxz2   fzx2    fx3    tot
    1  0.000  0.000  0.103  0.000  0.000  0.000  0.000  0.000  0.000  0.000  0.000  0.000  0.000  0.000  0.000  0.000  0.103
    2  0.000  0.000  0.103  0.000  0.000  0.000  0.000  0.000  0.000  0.000  0.000  0.000  0.000  0.000  0.000  0.000  0.103
    3  0.000  0.000  0.103  0.000  0.000  0.000  0.000  0.000  0.000  0.000  0.000  0.000  0.000  0.000  0.000  0.000  0.103
    4  0.000  0.000  0.103  0.000  0.000  0.000  0.000  0.000  0.000  0.000  0.000  0.000  0.000  0.000  0.000  0.000  0.103
    5  0.000  0.000  0.020  0.000  0.000  0.000  0.000  0.000  0.000  0.000  0.000  0.000  0.000  0.000  0.000  0.000  0.020
    6  0.000  0.000  0.020  0.000  0.000  0.000  0.000  0.000  0.000  0.000  0.000  0.000  0.000  0.000  0.000  0.000  0.020
    7  0.000  0.000  0.020  0.000  0.000  0.000  0.000  0.000  0.000  0.000  0.000  0.000  0.000  0.000  0.000  0.000  0.020
    8  0.000  0.000  0.020  0.000  0.000  0.000  0.000  0.000  0.000  0.000  0.000  0.000  0.000  0.000  0.000  0.000  0.020
    9  0.000  0.020  0.030  0.000  0.000  0.000  0.000  0.000  0.000  0.000  0.000  0.000  0.000  0.000  0.000  0.000  0.051
   10  0.000  0.020  0.030  0.000  0.000  0.000  0.000  0.000  0.000  0.000  0.000  0.000  0.000  0.000  0.000  0.000  0.051
   11  0.000  0.020  0.030  0.000  0.000  0.000  0.000  0.000  0.000  0.000  0.000  0.000  0.000  0.000  0.000  0.000  0.051
   12  0.000  0.020  0.030  0.000  0.000  0.000  0.000  0.000  0.000  0.000  0.000  0.000  0.000  0.000  0.000  0.000  0.051
   13  0.000  0.000  0.000  0.000  0.000  0.000  0.000  0.000  0.000  0.000  0.000  0.000  0.000  0.000  0.000  0.000  0.000
   14  0.000  0.000  0.000  0.000  0.000  0.000  0.000  0.000  0.000  0.000  0.000  0.000  0.000  0.000  0.000  0.000  0.000
   15  0.000  0.000  0.000  0.000  0.000  0.000  0.000  0.000  0.000  0.000  0.000  0.000  0.000  0.000  0.000  0.000  0.000
   16  0.000  0.000  0.000  0.000  0.000  0.000  0.000  0.000  0.000  0.000  0.000  0.000  0.000  0.000  0.000  0.000  0.000
   17  0.000  0.000  0.005  0.000  0.000  0.005  0.000  0.001  0.000  0.000  0.000  0.000  0.010  0.000  0.002  0.000  0.024
   18  0.000  0.000  0.005  0.000  0.000  0.005  0.000  0.001  0.000  0.000  0.000  0.000  0.010  0.000  0.002  0.000  0.024
   19  0.000  0.000  0.005  0.000  0.000  0.005  0.000  0.001  0.000  0.000  0.000  0.000  0.010  0.000  0.002  0.000  0.024
   20  0.000  0.000  0.005  0.000  0.000  0.005  0.000  0.001  0.000  0.000  0.000  0.000  0.010  0.000  0.002  0.000  0.024
tot    0.000  0.081  0.636  0.000  0.000  0.022  0.000  0.005  0.000  0.000  0.001  0.000  0.041  0.000  0.006  0.000  0.793
```

The filled states of r²SCAN, per eV and atom, summed from VASP's projections with a Gaussian of standard deviation 0.15 eV, and the two spectra in barns per eV and atom, are below. Rows with next to no filled states are left out.

| Binding energy (eV) | O s | O p | K s | K p | K d | V s | V p | V d | V f | At 1.5 keV | At 6 keV |
| --- | --- | --- | --- | --- | --- | --- | --- | --- | --- | --- | --- |
| -0.4 | 0.000 | 0.003 | 0.000 | 0.000 | 0.000 | 0.000 | 0.000 | 0.000 | 0.000 | 4.9 | 0.0385 |
| -0.2 | 0.000 | 0.066 | 0.000 | 0.000 | 0.000 | 0.000 | 0.003 | 0.001 | 0.004 | 18.5 | 0.146 |
| 0.0 | 0.001 | 0.381 | 0.000 | 0.001 | 0.002 | 0.001 | 0.016 | 0.007 | 0.025 | 42.2 | 0.338 |
| 0.2 | 0.001 | 0.690 | 0.000 | 0.004 | 0.004 | 0.002 | 0.029 | 0.017 | 0.046 | 61.4 | 0.504 |
| 0.4 | 0.001 | 0.558 | 0.001 | 0.003 | 0.003 | 0.002 | 0.024 | 0.016 | 0.037 | 64.5 | 0.557 |
| 0.6 | 0.001 | 0.409 | 0.000 | 0.002 | 0.002 | 0.003 | 0.020 | 0.017 | 0.026 | 63.7 | 0.62 |
| 0.8 | 0.002 | 0.463 | 0.000 | 0.002 | 0.002 | 0.006 | 0.027 | 0.031 | 0.026 | 76.5 | 0.887 |
| 1.0 | 0.004 | 0.609 | 0.001 | 0.004 | 0.003 | 0.018 | 0.047 | 0.062 | 0.028 | 102 | 1.35 |
| 1.2 | 0.005 | 0.721 | 0.001 | 0.006 | 0.004 | 0.029 | 0.065 | 0.094 | 0.027 | 123 | 1.76 |
| 1.4 | 0.006 | 0.616 | 0.001 | 0.005 | 0.004 | 0.031 | 0.060 | 0.102 | 0.020 | 126 | 1.86 |
| 1.6 | 0.005 | 0.491 | 0.001 | 0.005 | 0.003 | 0.025 | 0.048 | 0.116 | 0.014 | 118 | 1.72 |
| 1.8 | 0.006 | 0.469 | 0.001 | 0.005 | 0.003 | 0.021 | 0.044 | 0.167 | 0.012 | 113 | 1.56 |
| 2.0 | 0.006 | 0.461 | 0.001 | 0.005 | 0.003 | 0.020 | 0.037 | 0.204 | 0.013 | 110 | 1.44 |
| 2.2 | 0.005 | 0.413 | 0.001 | 0.005 | 0.002 | 0.019 | 0.024 | 0.207 | 0.012 | 107 | 1.35 |
| 2.4 | 0.005 | 0.460 | 0.001 | 0.007 | 0.003 | 0.020 | 0.018 | 0.241 | 0.012 | 105 | 1.28 |
| 2.6 | 0.004 | 0.454 | 0.001 | 0.007 | 0.003 | 0.019 | 0.015 | 0.244 | 0.011 | 101 | 1.16 |
| 2.8 | 0.003 | 0.401 | 0.001 | 0.007 | 0.002 | 0.012 | 0.011 | 0.229 | 0.008 | 95.2 | 0.971 |
| 3.0 | 0.003 | 0.421 | 0.001 | 0.008 | 0.002 | 0.006 | 0.009 | 0.256 | 0.007 | 90 | 0.811 |
| 3.2 | 0.002 | 0.416 | 0.003 | 0.009 | 0.001 | 0.005 | 0.005 | 0.256 | 0.008 | 82.1 | 0.715 |
| 3.4 | 0.001 | 0.317 | 0.003 | 0.006 | 0.001 | 0.005 | 0.003 | 0.195 | 0.007 | 70.6 | 0.716 |
| 3.6 | 0.000 | 0.152 | 0.001 | 0.002 | 0.000 | 0.009 | 0.006 | 0.093 | 0.005 | 73.1 | 1.02 |
| 3.8 | 0.000 | 0.333 | 0.000 | 0.001 | 0.000 | 0.043 | 0.036 | 0.207 | 0.017 | 96.9 | 1.57 |
| 4.0 | 0.000 | 0.496 | 0.000 | 0.001 | 0.000 | 0.049 | 0.055 | 0.342 | 0.026 | 102 | 1.62 |
| 4.2 | 0.000 | 0.166 | 0.000 | 0.000 | 0.000 | 0.011 | 0.018 | 0.125 | 0.008 | 64.7 | 0.976 |
| 4.4 | 0.000 | 0.011 | 0.000 | 0.000 | 0.000 | 0.001 | 0.001 | 0.009 | 0.001 | 23.2 | 0.329 |
| 10.2 | 0.000 | 0.000 | 0.000 | 0.002 | 0.000 | 0.000 | 0.000 | 0.000 | 0.000 | 82.4 | 0.969 |
| 10.4 | 0.000 | 0.000 | 0.000 | 0.097 | 0.000 | 0.000 | 0.000 | 0.000 | 0.000 | 369 | 4.34 |
| 10.6 | 0.005 | 0.003 | 0.000 | 1.046 | 0.000 | 0.000 | 0.001 | 0.002 | 0.000 | 932 | 11 |
| 10.8 | 0.012 | 0.009 | 0.000 | 2.507 | 0.000 | 0.001 | 0.002 | 0.005 | 0.001 | 1340 | 15.8 |
| 11.0 | 0.007 | 0.005 | 0.000 | 1.572 | 0.000 | 0.001 | 0.001 | 0.003 | 0.001 | 1110 | 13 |
| 11.2 | 0.001 | 0.001 | 0.000 | 0.276 | 0.000 | 0.000 | 0.000 | 0.000 | 0.000 | 531 | 6.23 |
| 11.4 | 0.000 | 0.000 | 0.000 | 0.012 | 0.000 | 0.000 | 0.000 | 0.000 | 0.000 | 147 | 1.72 |
| 15.8 | 0.006 | 0.000 | 0.000 | 0.000 | 0.000 | 0.000 | 0.001 | 0.001 | 0.000 | 92.8 | 1.78 |
| 16.0 | 0.133 | 0.001 | 0.000 | 0.000 | 0.000 | 0.001 | 0.016 | 0.019 | 0.004 | 319 | 6.13 |
| 16.2 | 0.645 | 0.004 | 0.000 | 0.002 | 0.000 | 0.007 | 0.075 | 0.094 | 0.018 | 661 | 12.8 |
| 16.4 | 0.895 | 0.005 | 0.000 | 0.004 | 0.000 | 0.024 | 0.095 | 0.117 | 0.029 | 886 | 17.4 |
| 16.6 | 0.849 | 0.006 | 0.001 | 0.005 | 0.000 | 0.051 | 0.073 | 0.089 | 0.036 | 809 | 16.1 |
| 16.8 | 0.347 | 0.002 | 0.000 | 0.002 | 0.000 | 0.025 | 0.028 | 0.034 | 0.016 | 495 | 9.93 |
| 17.0 | 0.033 | 0.000 | 0.000 | 0.000 | 0.000 | 0.002 | 0.003 | 0.003 | 0.002 | 223 | 4.47 |
| 17.2 | 0.050 | 0.000 | 0.000 | 0.000 | 0.000 | 0.001 | 0.005 | 0.006 | 0.001 | 189 | 3.75 |
| 17.4 | 0.298 | 0.001 | 0.000 | 0.001 | 0.000 | 0.009 | 0.027 | 0.034 | 0.010 | 342 | 6.83 |
| 17.6 | 0.526 | 0.001 | 0.000 | 0.002 | 0.000 | 0.034 | 0.038 | 0.046 | 0.022 | 473 | 9.6 |
| 17.8 | 0.436 | 0.001 | 0.000 | 0.002 | 0.000 | 0.046 | 0.022 | 0.023 | 0.023 | 419 | 8.66 |
| 18.0 | 0.132 | 0.000 | 0.000 | 0.001 | 0.000 | 0.017 | 0.006 | 0.005 | 0.008 | 233 | 4.87 |
| 18.2 | 0.009 | 0.000 | 0.000 | 0.000 | 0.000 | 0.001 | 0.000 | 0.000 | 0.001 | 78.2 | 1.65 |
| 27.6 | 0.000 | 0.000 | 0.005 | 0.000 | 0.000 | 0.000 | 0.000 | 0.000 | 0.000 | 178 | 7.06 |
| 27.8 | 0.000 | 0.000 | 0.156 | 0.000 | 0.000 | 0.000 | 0.000 | 0.000 | 0.000 | 589 | 23.4 |
| 28.0 | 0.000 | 0.000 | 0.836 | 0.000 | 0.000 | 0.000 | 0.000 | 0.000 | 0.000 | 1060 | 42.1 |
| 28.2 | 0.000 | 0.000 | 0.768 | 0.000 | 0.000 | 0.000 | 0.000 | 0.000 | 0.000 | 1030 | 40.8 |
| 28.4 | 0.000 | 0.000 | 0.121 | 0.000 | 0.000 | 0.000 | 0.000 | 0.000 | 0.000 | 539 | 21.4 |
| 28.6 | 0.000 | 0.000 | 0.003 | 0.000 | 0.000 | 0.000 | 0.000 | 0.000 | 0.000 | 153 | 6.09 |

The peaks at 1.5 keV are below. A peak's place in LAK is the energy that has the same share of the electrons above it.

| Phase | Binding energy (eV) | In LAK (eV) | Height (b/eV per atom) | Made of |
| --- | --- | --- | --- | --- |
| KVO3 | 1.3 ± <0.1 | 1.3 | 126 | O p 41%, V p 25%, V s 15%, V d 11% |
| KVO3 | 3.9 ± <0.1 | 3.9 | 105 | V d 30%, O p 26%, V s 24%, V p 18% |
| KVO3 | 10.8 ± 0.1 | 10.9 | 1340 | K p 99% |
| KVO3 | 16.5 ± 0.5 | 17.0 | 888 | O s 91% |
| KVO3 | 17.6 ± 0.5 | 18.1 | 473 | O s 91% |
| KVO3 | 28.1 ± 0.4 | 28.5 | 1130 | K s 100% |

### KSbO3, a competing phase

In r²SCAN, on a 3×3×3 mesh, the highest filled level is at 2.9744 eV. The settings and the last cycles are below, and then, as a sample of VASP's projections, those of the highest filled band at the first k-point. The atoms are 36 O, 12 K, 12 Sb, in that order.

```
ENCUT = 500
ISMEAR = 0
SIGMA = 0.03
METAGGA = R2SCAN
LORBIT = 1
RWIGS = 0.85 1.45 1.39

       N       E                     dE             d eps       ncg     rms          rms(c)
DAV:   6    -0.733831573540E+03   -0.10566E-03   -0.13113E-03  4040   0.253E-01    0.317E-01
DAV:   7    -0.733831560662E+03    0.12877E-04   -0.21955E-04  2088   0.416E-01
   1 F= -.73383156E+03 E0= -.73383156E+03  d E =-.422509E-18

band   252 # energy    2.97441438 # occ.  2.00000000
ion      s     py     pz     px    dxy    dyz    dz2    dxz  x2-y2  fy3x2   fxyz   fyz2    fz3   fxz2   fzx2    fx3    tot
    1  0.000  0.030  0.000  0.000  0.000  0.000  0.000  0.000  0.000  0.000  0.000  0.000  0.000  0.000  0.000  0.000  0.030
    2  0.000  0.030  0.000  0.000  0.000  0.000  0.000  0.000  0.000  0.000  0.000  0.000  0.000  0.000  0.000  0.000  0.030
    3  0.000  0.030  0.000  0.000  0.000  0.000  0.000  0.000  0.000  0.000  0.000  0.000  0.000  0.000  0.000  0.000  0.030
    4  0.000  0.000  0.000  0.030  0.000  0.000  0.000  0.000  0.000  0.000  0.000  0.000  0.000  0.000  0.000  0.000  0.030
    5  0.000  0.000  0.030  0.000  0.000  0.000  0.000  0.000  0.000  0.000  0.000  0.000  0.000  0.000  0.000  0.000  0.030
    6  0.000  0.000  0.030  0.000  0.000  0.000  0.000  0.000  0.000  0.000  0.000  0.000  0.000  0.000  0.000  0.000  0.030
    7  0.000  0.000  0.000  0.030  0.000  0.000  0.000  0.000  0.000  0.000  0.000  0.000  0.000  0.000  0.000  0.000  0.030
    8  0.000  0.000  0.030  0.000  0.000  0.000  0.000  0.000  0.000  0.000  0.000  0.000  0.000  0.000  0.000  0.000  0.030
    9  0.000  0.000  0.000  0.030  0.000  0.000  0.000  0.000  0.000  0.000  0.000  0.000  0.000  0.000  0.000  0.000  0.030
   10  0.000  0.000  0.000  0.030  0.000  0.000  0.000  0.000  0.000  0.000  0.000  0.000  0.000  0.000  0.000  0.000  0.030
   11  0.000  0.000  0.030  0.000  0.000  0.000  0.000  0.000  0.000  0.000  0.000  0.000  0.000  0.000  0.000  0.000  0.030
   12  0.000  0.030  0.000  0.000  0.000  0.000  0.000  0.000  0.000  0.000  0.000  0.000  0.000  0.000  0.000  0.000  0.030
   13  0.000  0.030  0.000  0.000  0.000  0.000  0.000  0.000  0.000  0.000  0.000  0.000  0.000  0.000  0.000  0.000  0.030
   14  0.000  0.030  0.000  0.000  0.000  0.000  0.000  0.000  0.000  0.000  0.000  0.000  0.000  0.000  0.000  0.000  0.030
   15  0.000  0.000  0.000  0.000  0.000  0.000  0.000  0.000  0.000  0.000  0.000  0.000  0.000  0.000  0.000  0.000  0.000
   16  0.000  0.030  0.000  0.000  0.000  0.000  0.000  0.000  0.000  0.000  0.000  0.000  0.000  0.000  0.000  0.000  0.030
   17  0.000  0.000  0.030  0.000  0.000  0.000  0.000  0.000  0.000  0.000  0.000  0.000  0.000  0.000  0.000  0.000  0.030
   18  0.000  0.000  0.030  0.000  0.000  0.000  0.000  0.000  0.000  0.000  0.000  0.000  0.000  0.000  0.000  0.000  0.030
   19  0.000  0.000  0.000  0.030  0.000  0.000  0.000  0.000  0.000  0.000  0.000  0.000  0.000  0.000  0.000  0.000  0.030
   20  0.000  0.000  0.030  0.000  0.000  0.000  0.000  0.000  0.000  0.000  0.000  0.000  0.000  0.000  0.000  0.000  0.030
   21  0.000  0.000  0.000  0.030  0.000  0.000  0.000  0.000  0.000  0.000  0.000  0.000  0.000  0.000  0.000  0.000  0.030
   22  0.000  0.000  0.000  0.030  0.000  0.000  0.000  0.000  0.000  0.000  0.000  0.000  0.000  0.000  0.000  0.000  0.030
   23  0.000  0.000  0.030  0.000  0.000  0.000  0.000  0.000  0.000  0.000  0.000  0.000  0.000  0.000  0.000  0.000  0.030
   24  0.000  0.030  0.000  0.000  0.000  0.000  0.000  0.000  0.000  0.000  0.000  0.000  0.000  0.000  0.000  0.000  0.030
   25  0.000  0.000  0.000  0.000  0.000  0.000  0.000  0.000  0.000  0.000  0.000  0.000  0.000  0.000  0.000  0.000  0.000
   26  0.000  0.000  0.000  0.000  0.000  0.000  0.000  0.000  0.000  0.000  0.000  0.000  0.000  0.000  0.000  0.000  0.000
   27  0.000  0.000  0.000  0.000  0.000  0.000  0.000  0.000  0.000  0.000  0.000  0.000  0.000  0.000  0.000  0.000  0.000
   28  0.000  0.000  0.000  0.000  0.000  0.000  0.000  0.000  0.000  0.000  0.000  0.000  0.000  0.000  0.000  0.000  0.000
   29  0.000  0.000  0.000  0.000  0.000  0.000  0.000  0.000  0.000  0.000  0.000  0.000  0.000  0.000  0.000  0.000  0.000
   30  0.000  0.000  0.000  0.000  0.000  0.000  0.000  0.000  0.000  0.000  0.000  0.000  0.000  0.000  0.000  0.000  0.000
   31  0.000  0.000  0.000  0.000  0.000  0.000  0.000  0.000  0.000  0.000  0.000  0.000  0.000  0.000  0.000  0.000  0.000
   32  0.000  0.000  0.000  0.000  0.000  0.000  0.000  0.000  0.000  0.000  0.000  0.000  0.000  0.000  0.000  0.000  0.000
   33  0.000  0.000  0.000  0.000  0.000  0.000  0.000  0.000  0.000  0.000  0.000  0.000  0.000  0.000  0.000  0.000  0.000
   34  0.000  0.000  0.000  0.000  0.000  0.000  0.000  0.000  0.000  0.000  0.000  0.000  0.000  0.000  0.000  0.000  0.000
   35  0.000  0.000  0.000  0.000  0.000  0.000  0.000  0.000  0.000  0.000  0.000  0.000  0.000  0.000  0.000  0.000  0.000
   36  0.000  0.000  0.000  0.030  0.000  0.000  0.000  0.000  0.000  0.000  0.000  0.000  0.000  0.000  0.000  0.000  0.030
   37  0.000  0.000  0.000  0.000  0.000  0.000  0.000  0.000  0.000  0.000  0.000  0.000  0.000  0.000  0.000  0.000  0.001
   38  0.000  0.000  0.000  0.000  0.000  0.000  0.000  0.000  0.000  0.000  0.000  0.000  0.000  0.000  0.000  0.000  0.001
   39  0.000  0.000  0.000  0.000  0.000  0.000  0.000  0.000  0.000  0.000  0.000  0.000  0.000  0.000  0.000  0.000  0.001
   40  0.000  0.000  0.000  0.000  0.000  0.000  0.000  0.000  0.000  0.000  0.000  0.000  0.000  0.000  0.000  0.000  0.001
   41  0.000  0.000  0.000  0.000  0.000  0.000  0.000  0.000  0.000  0.000  0.000  0.000  0.000  0.000  0.000  0.000  0.000
   42  0.000  0.000  0.000  0.000  0.000  0.000  0.000  0.000  0.000  0.000  0.000  0.000  0.000  0.000  0.000  0.000  0.000
   43  0.000  0.000  0.000  0.000  0.000  0.000  0.000  0.000  0.000  0.000  0.000  0.000  0.000  0.000  0.000  0.000  0.000
   44  0.000  0.000  0.000  0.000  0.000  0.000  0.000  0.000  0.000  0.000  0.000  0.000  0.000  0.000  0.000  0.000  0.000
   45  0.000  0.000  0.000  0.000  0.000  0.000  0.000  0.000  0.000  0.000  0.000  0.000  0.000  0.000  0.000  0.000  0.000
   46  0.000  0.000  0.000  0.000  0.000  0.000  0.000  0.000  0.000  0.000  0.000  0.000  0.000  0.000  0.000  0.000  0.000
   47  0.000  0.000  0.000  0.000  0.000  0.000  0.000  0.000  0.000  0.000  0.000  0.000  0.000  0.000  0.000  0.000  0.000
   48  0.000  0.000  0.000  0.000  0.000  0.000  0.000  0.000  0.000  0.000  0.000  0.000  0.000  0.000  0.000  0.000  0.000
   49  0.000  0.000  0.000  0.000  0.000  0.000  0.000  0.000  0.000  0.000  0.001  0.000  0.000  0.000  0.000  0.000  0.001
   50  0.000  0.000  0.000  0.000  0.000  0.000  0.000  0.000  0.000  0.000  0.001  0.000  0.000  0.000  0.000  0.000  0.001
   51  0.000  0.000  0.000  0.000  0.000  0.000  0.000  0.000  0.000  0.000  0.001  0.000  0.000  0.000  0.000  0.000  0.001
   52  0.000  0.000  0.000  0.000  0.000  0.000  0.000  0.000  0.000  0.000  0.001  0.000  0.000  0.000  0.000  0.000  0.001
   53  0.000  0.000  0.000  0.000  0.000  0.000  0.000  0.000  0.000  0.000  0.001  0.000  0.000  0.000  0.000  0.000  0.001
   54  0.000  0.000  0.000  0.000  0.000  0.000  0.000  0.000  0.000  0.000  0.001  0.000  0.000  0.000  0.000  0.000  0.001
   55  0.000  0.000  0.000  0.000  0.000  0.000  0.000  0.000  0.000  0.000  0.001  0.000  0.000  0.000  0.000  0.000  0.001
   56  0.000  0.000  0.000  0.000  0.000  0.000  0.000  0.000  0.000  0.000  0.001  0.000  0.000  0.000  0.000  0.000  0.001
   57  0.000  0.000  0.000  0.000  0.000  0.000  0.000  0.000  0.000  0.000  0.001  0.000  0.000  0.000  0.000  0.000  0.001
   58  0.000  0.000  0.000  0.000  0.000  0.000  0.000  0.000  0.000  0.000  0.001  0.000  0.000  0.000  0.000  0.000  0.001
   59  0.000  0.000  0.000  0.000  0.000  0.000  0.000  0.000  0.000  0.000  0.001  0.000  0.000  0.000  0.000  0.000  0.001
   60  0.000  0.000  0.000  0.000  0.000  0.000  0.000  0.000  0.000  0.000  0.001  0.000  0.000  0.000  0.000  0.000  0.001
tot    0.001  0.242  0.242  0.242  0.000  0.000  0.000  0.000  0.000  0.001  0.009  0.000  0.001  0.001  0.000  0.000  0.740
```

In LAK, on a 3×3×3 mesh, the highest filled level is at 3.0896 eV. The settings and the last cycles are below, and then, as a sample of VASP's projections, those of the highest filled band at the first k-point. The atoms are 36 O, 12 K, 12 Sb, in that order.

```
ENCUT = 500
ISMEAR = 0
SIGMA = 0.03
METAGGA = LAK
LORBIT = 1
RWIGS = 0.85 1.45 1.39

       N       E                     dE             d eps       ncg     rms          rms(c)
DAV:  10     0.630973256619E+02    0.10974E-03   -0.41793E-04  2608   0.162E-01    0.395E-02
DAV:  11     0.630973021705E+02   -0.23491E-04   -0.52128E-05  1952   0.105E-01
   1 F= 0.63097302E+02 E0= 0.63097302E+02  d E =-.225514E-17

band   252 # energy    3.08963849 # occ.  2.00000000
ion      s     py     pz     px    dxy    dyz    dz2    dxz  x2-y2  fy3x2   fxyz   fyz2    fz3   fxz2   fzx2    fx3    tot
    1  0.000  0.030  0.000  0.000  0.000  0.000  0.000  0.000  0.000  0.000  0.000  0.000  0.000  0.000  0.000  0.000  0.030
    2  0.000  0.030  0.000  0.000  0.000  0.000  0.000  0.000  0.000  0.000  0.000  0.000  0.000  0.000  0.000  0.000  0.030
    3  0.000  0.030  0.000  0.000  0.000  0.000  0.000  0.000  0.000  0.000  0.000  0.000  0.000  0.000  0.000  0.000  0.030
    4  0.000  0.000  0.000  0.030  0.000  0.000  0.000  0.000  0.000  0.000  0.000  0.000  0.000  0.000  0.000  0.000  0.030
    5  0.000  0.000  0.030  0.000  0.000  0.000  0.000  0.000  0.000  0.000  0.000  0.000  0.000  0.000  0.000  0.000  0.030
    6  0.000  0.000  0.030  0.000  0.000  0.000  0.000  0.000  0.000  0.000  0.000  0.000  0.000  0.000  0.000  0.000  0.030
    7  0.000  0.000  0.000  0.030  0.000  0.000  0.000  0.000  0.000  0.000  0.000  0.000  0.000  0.000  0.000  0.000  0.030
    8  0.000  0.000  0.030  0.000  0.000  0.000  0.000  0.000  0.000  0.000  0.000  0.000  0.000  0.000  0.000  0.000  0.030
    9  0.000  0.000  0.000  0.030  0.000  0.000  0.000  0.000  0.000  0.000  0.000  0.000  0.000  0.000  0.000  0.000  0.030
   10  0.000  0.000  0.000  0.030  0.000  0.000  0.000  0.000  0.000  0.000  0.000  0.000  0.000  0.000  0.000  0.000  0.030
   11  0.000  0.000  0.030  0.000  0.000  0.000  0.000  0.000  0.000  0.000  0.000  0.000  0.000  0.000  0.000  0.000  0.030
   12  0.000  0.030  0.000  0.000  0.000  0.000  0.000  0.000  0.000  0.000  0.000  0.000  0.000  0.000  0.000  0.000  0.030
   13  0.000  0.030  0.000  0.000  0.000  0.000  0.000  0.000  0.000  0.000  0.000  0.000  0.000  0.000  0.000  0.000  0.030
   14  0.000  0.030  0.000  0.000  0.000  0.000  0.000  0.000  0.000  0.000  0.000  0.000  0.000  0.000  0.000  0.000  0.030
   15  0.000  0.000  0.000  0.000  0.000  0.000  0.000  0.000  0.000  0.000  0.000  0.000  0.000  0.000  0.000  0.000  0.000
   16  0.000  0.030  0.000  0.000  0.000  0.000  0.000  0.000  0.000  0.000  0.000  0.000  0.000  0.000  0.000  0.000  0.030
   17  0.000  0.000  0.030  0.000  0.000  0.000  0.000  0.000  0.000  0.000  0.000  0.000  0.000  0.000  0.000  0.000  0.030
   18  0.000  0.000  0.030  0.000  0.000  0.000  0.000  0.000  0.000  0.000  0.000  0.000  0.000  0.000  0.000  0.000  0.030
   19  0.000  0.000  0.000  0.030  0.000  0.000  0.000  0.000  0.000  0.000  0.000  0.000  0.000  0.000  0.000  0.000  0.030
   20  0.000  0.000  0.030  0.000  0.000  0.000  0.000  0.000  0.000  0.000  0.000  0.000  0.000  0.000  0.000  0.000  0.030
   21  0.000  0.000  0.000  0.030  0.000  0.000  0.000  0.000  0.000  0.000  0.000  0.000  0.000  0.000  0.000  0.000  0.030
   22  0.000  0.000  0.000  0.030  0.000  0.000  0.000  0.000  0.000  0.000  0.000  0.000  0.000  0.000  0.000  0.000  0.030
   23  0.000  0.000  0.030  0.000  0.000  0.000  0.000  0.000  0.000  0.000  0.000  0.000  0.000  0.000  0.000  0.000  0.030
   24  0.000  0.030  0.000  0.000  0.000  0.000  0.000  0.000  0.000  0.000  0.000  0.000  0.000  0.000  0.000  0.000  0.030
   25  0.000  0.000  0.000  0.000  0.000  0.000  0.000  0.000  0.000  0.000  0.000  0.000  0.000  0.000  0.000  0.000  0.000
   26  0.000  0.000  0.000  0.000  0.000  0.000  0.000  0.000  0.000  0.000  0.000  0.000  0.000  0.000  0.000  0.000  0.000
   27  0.000  0.000  0.000  0.000  0.000  0.000  0.000  0.000  0.000  0.000  0.000  0.000  0.000  0.000  0.000  0.000  0.000
   28  0.000  0.000  0.000  0.000  0.000  0.000  0.000  0.000  0.000  0.000  0.000  0.000  0.000  0.000  0.000  0.000  0.000
   29  0.000  0.000  0.000  0.000  0.000  0.000  0.000  0.000  0.000  0.000  0.000  0.000  0.000  0.000  0.000  0.000  0.000
   30  0.000  0.000  0.000  0.000  0.000  0.000  0.000  0.000  0.000  0.000  0.000  0.000  0.000  0.000  0.000  0.000  0.000
   31  0.000  0.000  0.000  0.000  0.000  0.000  0.000  0.000  0.000  0.000  0.000  0.000  0.000  0.000  0.000  0.000  0.000
   32  0.000  0.000  0.000  0.000  0.000  0.000  0.000  0.000  0.000  0.000  0.000  0.000  0.000  0.000  0.000  0.000  0.000
   33  0.000  0.000  0.000  0.000  0.000  0.000  0.000  0.000  0.000  0.000  0.000  0.000  0.000  0.000  0.000  0.000  0.000
   34  0.000  0.000  0.000  0.000  0.000  0.000  0.000  0.000  0.000  0.000  0.000  0.000  0.000  0.000  0.000  0.000  0.000
   35  0.000  0.000  0.000  0.000  0.000  0.000  0.000  0.000  0.000  0.000  0.000  0.000  0.000  0.000  0.000  0.000  0.000
   36  0.000  0.000  0.000  0.030  0.000  0.000  0.000  0.000  0.000  0.000  0.000  0.000  0.000  0.000  0.000  0.000  0.030
   37  0.000  0.000  0.000  0.000  0.000  0.000  0.000  0.000  0.000  0.000  0.000  0.000  0.000  0.000  0.000  0.000  0.001
   38  0.000  0.000  0.000  0.000  0.000  0.000  0.000  0.000  0.000  0.000  0.000  0.000  0.000  0.000  0.000  0.000  0.001
   39  0.000  0.000  0.000  0.000  0.000  0.000  0.000  0.000  0.000  0.000  0.000  0.000  0.000  0.000  0.000  0.000  0.001
   40  0.000  0.000  0.000  0.000  0.000  0.000  0.000  0.000  0.000  0.000  0.000  0.000  0.000  0.000  0.000  0.000  0.001
   41  0.000  0.000  0.000  0.000  0.000  0.000  0.000  0.000  0.000  0.000  0.000  0.000  0.000  0.000  0.000  0.000  0.000
   42  0.000  0.000  0.000  0.000  0.000  0.000  0.000  0.000  0.000  0.000  0.000  0.000  0.000  0.000  0.000  0.000  0.000
   43  0.000  0.000  0.000  0.000  0.000  0.000  0.000  0.000  0.000  0.000  0.000  0.000  0.000  0.000  0.000  0.000  0.000
   44  0.000  0.000  0.000  0.000  0.000  0.000  0.000  0.000  0.000  0.000  0.000  0.000  0.000  0.000  0.000  0.000  0.000
   45  0.000  0.000  0.000  0.000  0.000  0.000  0.000  0.000  0.000  0.000  0.000  0.000  0.000  0.000  0.000  0.000  0.000
   46  0.000  0.000  0.000  0.000  0.000  0.000  0.000  0.000  0.000  0.000  0.000  0.000  0.000  0.000  0.000  0.000  0.000
   47  0.000  0.000  0.000  0.000  0.000  0.000  0.000  0.000  0.000  0.000  0.000  0.000  0.000  0.000  0.000  0.000  0.000
   48  0.000  0.000  0.000  0.000  0.000  0.000  0.000  0.000  0.000  0.000  0.000  0.000  0.000  0.000  0.000  0.000  0.000
   49  0.000  0.000  0.000  0.000  0.000  0.000  0.000  0.000  0.000  0.000  0.001  0.000  0.000  0.000  0.000  0.000  0.001
   50  0.000  0.000  0.000  0.000  0.000  0.000  0.000  0.000  0.000  0.000  0.001  0.000  0.000  0.000  0.000  0.000  0.001
   51  0.000  0.000  0.000  0.000  0.000  0.000  0.000  0.000  0.000  0.000  0.001  0.000  0.000  0.000  0.000  0.000  0.001
   52  0.000  0.000  0.000  0.000  0.000  0.000  0.000  0.000  0.000  0.000  0.001  0.000  0.000  0.000  0.000  0.000  0.001
   53  0.000  0.000  0.000  0.000  0.000  0.000  0.000  0.000  0.000  0.000  0.001  0.000  0.000  0.000  0.000  0.000  0.001
   54  0.000  0.000  0.000  0.000  0.000  0.000  0.000  0.000  0.000  0.000  0.001  0.000  0.000  0.000  0.000  0.000  0.001
   55  0.000  0.000  0.000  0.000  0.000  0.000  0.000  0.000  0.000  0.000  0.001  0.000  0.000  0.000  0.000  0.000  0.001
   56  0.000  0.000  0.000  0.000  0.000  0.000  0.000  0.000  0.000  0.000  0.001  0.000  0.000  0.000  0.000  0.000  0.001
   57  0.000  0.000  0.000  0.000  0.000  0.000  0.000  0.000  0.000  0.000  0.001  0.000  0.000  0.000  0.000  0.000  0.001
   58  0.000  0.000  0.000  0.000  0.000  0.000  0.000  0.000  0.000  0.000  0.001  0.000  0.000  0.000  0.000  0.000  0.001
   59  0.000  0.000  0.000  0.000  0.000  0.000  0.000  0.000  0.000  0.000  0.001  0.000  0.000  0.000  0.000  0.000  0.001
   60  0.000  0.000  0.000  0.000  0.000  0.000  0.000  0.000  0.000  0.000  0.001  0.000  0.000  0.000  0.000  0.000  0.001
tot    0.001  0.241  0.241  0.241  0.000  0.000  0.000  0.000  0.000  0.001  0.009  0.000  0.001  0.001  0.000  0.000  0.738
```

The filled states of r²SCAN, per eV and atom, summed from VASP's projections with a Gaussian of standard deviation 0.15 eV, and the two spectra in barns per eV and atom, are below. Rows with next to no filled states are left out.

| Binding energy (eV) | O s | O p | K s | K p | K d | Sb s | Sb p | Sb d | Sb f | At 1.5 keV | At 6 keV |
| --- | --- | --- | --- | --- | --- | --- | --- | --- | --- | --- | --- |
| -0.4 | 0.000 | 0.001 | 0.000 | 0.000 | 0.000 | 0.000 | 0.000 | 0.000 | 0.000 | 4.29 | 0.0398 |
| -0.2 | 0.000 | 0.042 | 0.000 | 0.000 | 0.000 | 0.000 | 0.000 | 0.000 | 0.000 | 18.1 | 0.172 |
| 0.0 | 0.000 | 0.317 | 0.000 | 0.002 | 0.002 | 0.000 | 0.001 | 0.003 | 0.004 | 47.5 | 0.469 |
| 0.2 | 0.000 | 0.643 | 0.000 | 0.004 | 0.003 | 0.001 | 0.002 | 0.008 | 0.011 | 86.4 | 0.901 |
| 0.4 | 0.001 | 0.671 | 0.000 | 0.004 | 0.004 | 0.001 | 0.003 | 0.013 | 0.015 | 129 | 1.44 |
| 0.6 | 0.002 | 0.743 | 0.000 | 0.006 | 0.005 | 0.001 | 0.004 | 0.026 | 0.017 | 178 | 2.1 |
| 0.8 | 0.002 | 0.835 | 0.001 | 0.008 | 0.006 | 0.001 | 0.006 | 0.036 | 0.023 | 222 | 2.73 |
| 1.0 | 0.002 | 0.746 | 0.001 | 0.008 | 0.005 | 0.001 | 0.007 | 0.041 | 0.021 | 250 | 3.2 |
| 1.2 | 0.002 | 0.717 | 0.002 | 0.008 | 0.005 | 0.001 | 0.008 | 0.046 | 0.020 | 260 | 3.49 |
| 1.4 | 0.003 | 0.684 | 0.002 | 0.010 | 0.005 | 0.001 | 0.014 | 0.042 | 0.019 | 247 | 3.51 |
| 1.6 | 0.005 | 0.590 | 0.002 | 0.010 | 0.005 | 0.001 | 0.023 | 0.030 | 0.016 | 209 | 3.19 |
| 1.8 | 0.004 | 0.406 | 0.002 | 0.007 | 0.003 | 0.001 | 0.019 | 0.020 | 0.010 | 163 | 2.63 |
| 2.0 | 0.003 | 0.269 | 0.002 | 0.005 | 0.002 | 0.001 | 0.012 | 0.016 | 0.005 | 131 | 2.2 |
| 2.2 | 0.003 | 0.245 | 0.003 | 0.004 | 0.001 | 0.002 | 0.014 | 0.017 | 0.004 | 118 | 2.12 |
| 2.4 | 0.005 | 0.216 | 0.002 | 0.002 | 0.001 | 0.002 | 0.020 | 0.016 | 0.003 | 111 | 2.14 |
| 2.6 | 0.005 | 0.167 | 0.001 | 0.002 | 0.001 | 0.002 | 0.021 | 0.013 | 0.002 | 97.1 | 2.03 |
| 2.8 | 0.005 | 0.117 | 0.001 | 0.001 | 0.000 | 0.002 | 0.019 | 0.008 | 0.002 | 82.8 | 1.89 |
| 3.0 | 0.005 | 0.108 | 0.000 | 0.001 | 0.000 | 0.003 | 0.022 | 0.007 | 0.002 | 81.3 | 2.02 |
| 3.2 | 0.009 | 0.153 | 0.000 | 0.002 | 0.001 | 0.004 | 0.033 | 0.009 | 0.002 | 92.1 | 2.41 |
| 3.4 | 0.009 | 0.143 | 0.000 | 0.002 | 0.001 | 0.004 | 0.034 | 0.008 | 0.002 | 109 | 2.98 |
| 3.6 | 0.009 | 0.190 | 0.000 | 0.002 | 0.001 | 0.003 | 0.054 | 0.009 | 0.003 | 136 | 3.93 |
| 3.8 | 0.012 | 0.302 | 0.001 | 0.003 | 0.001 | 0.005 | 0.095 | 0.012 | 0.007 | 164 | 4.87 |
| 4.0 | 0.012 | 0.269 | 0.000 | 0.003 | 0.001 | 0.003 | 0.090 | 0.011 | 0.006 | 165 | 4.97 |
| 4.2 | 0.012 | 0.178 | 0.000 | 0.002 | 0.001 | 0.002 | 0.064 | 0.007 | 0.003 | 147 | 4.49 |
| 4.4 | 0.019 | 0.191 | 0.000 | 0.003 | 0.001 | 0.005 | 0.072 | 0.007 | 0.002 | 128 | 3.98 |
| 4.6 | 0.012 | 0.121 | 0.000 | 0.002 | 0.001 | 0.004 | 0.047 | 0.004 | 0.001 | 106 | 3.39 |
| 4.8 | 0.003 | 0.095 | 0.000 | 0.001 | 0.000 | 0.002 | 0.044 | 0.003 | 0.002 | 93.2 | 3.12 |
| 5.0 | 0.004 | 0.163 | 0.000 | 0.002 | 0.001 | 0.002 | 0.077 | 0.005 | 0.003 | 90.2 | 3.13 |
| 5.2 | 0.002 | 0.085 | 0.000 | 0.001 | 0.000 | 0.002 | 0.041 | 0.002 | 0.002 | 80.7 | 2.93 |
| 5.4 | 0.004 | 0.094 | 0.000 | 0.002 | 0.000 | 0.008 | 0.046 | 0.001 | 0.002 | 73 | 2.85 |
| 5.6 | 0.010 | 0.076 | 0.000 | 0.001 | 0.000 | 0.021 | 0.030 | 0.001 | 0.002 | 69 | 2.86 |
| 5.8 | 0.013 | 0.039 | 0.000 | 0.001 | 0.000 | 0.028 | 0.007 | 0.002 | 0.001 | 60.9 | 2.65 |
| 6.0 | 0.010 | 0.027 | 0.000 | 0.000 | 0.000 | 0.023 | 0.004 | 0.001 | 0.001 | 53.4 | 2.41 |
| 6.2 | 0.012 | 0.035 | 0.000 | 0.000 | 0.000 | 0.031 | 0.005 | 0.001 | 0.001 | 47.5 | 2.2 |
| 6.4 | 0.008 | 0.022 | 0.000 | 0.000 | 0.000 | 0.020 | 0.003 | 0.001 | 0.001 | 35.7 | 1.67 |
| 6.6 | 0.001 | 0.004 | 0.000 | 0.000 | 0.000 | 0.004 | 0.001 | 0.000 | 0.000 | 25.4 | 1.22 |
| 6.8 | 0.004 | 0.015 | 0.000 | 0.000 | 0.000 | 0.015 | 0.003 | 0.000 | 0.001 | 29.8 | 1.47 |
| 7.0 | 0.009 | 0.032 | 0.000 | 0.000 | 0.000 | 0.032 | 0.006 | 0.001 | 0.001 | 38.5 | 1.92 |
| 7.2 | 0.006 | 0.020 | 0.000 | 0.000 | 0.000 | 0.020 | 0.004 | 0.001 | 0.001 | 38.6 | 1.94 |
| 7.4 | 0.005 | 0.017 | 0.000 | 0.000 | 0.000 | 0.019 | 0.003 | 0.000 | 0.001 | 37.4 | 1.9 |
| 7.6 | 0.007 | 0.024 | 0.000 | 0.000 | 0.000 | 0.028 | 0.004 | 0.001 | 0.001 | 41.4 | 2.13 |
| 7.8 | 0.007 | 0.024 | 0.000 | 0.000 | 0.000 | 0.028 | 0.004 | 0.001 | 0.001 | 48.8 | 2.55 |
| 8.0 | 0.006 | 0.024 | 0.000 | 0.000 | 0.000 | 0.030 | 0.004 | 0.001 | 0.000 | 68.9 | 3.67 |
| 8.2 | 0.011 | 0.060 | 0.000 | 0.001 | 0.000 | 0.076 | 0.010 | 0.002 | 0.001 | 107 | 5.76 |
| 8.4 | 0.017 | 0.087 | 0.000 | 0.002 | 0.000 | 0.113 | 0.013 | 0.003 | 0.001 | 137 | 7.4 |
| 8.6 | 0.017 | 0.077 | 0.000 | 0.002 | 0.000 | 0.105 | 0.009 | 0.003 | 0.001 | 131 | 7.06 |
| 8.8 | 0.011 | 0.047 | 0.000 | 0.001 | 0.000 | 0.066 | 0.004 | 0.002 | 0.000 | 91.6 | 4.93 |
| 9.0 | 0.003 | 0.014 | 0.000 | 0.000 | 0.000 | 0.021 | 0.001 | 0.001 | 0.000 | 45 | 2.42 |
| 9.2 | 0.000 | 0.001 | 0.000 | 0.000 | 0.000 | 0.002 | 0.000 | 0.000 | 0.000 | 14.5 | 0.783 |
| 10.4 | 0.000 | 0.000 | 0.000 | 0.013 | 0.000 | 0.000 | 0.000 | 0.000 | 0.000 | 88.9 | 1.06 |
| 10.6 | 0.002 | 0.002 | 0.000 | 0.223 | 0.000 | 0.000 | 0.000 | 0.000 | 0.000 | 259 | 3.07 |
| 10.8 | 0.006 | 0.005 | 0.000 | 0.754 | 0.000 | 0.001 | 0.000 | 0.000 | 0.000 | 434 | 5.15 |
| 11.0 | 0.003 | 0.003 | 0.000 | 0.644 | 0.000 | 0.001 | 0.000 | 0.000 | 0.000 | 475 | 5.61 |
| 11.2 | 0.001 | 0.001 | 0.000 | 0.273 | 0.000 | 0.000 | 0.000 | 0.000 | 0.000 | 513 | 6.06 |
| 11.4 | 0.003 | 0.003 | 0.000 | 0.915 | 0.000 | 0.001 | 0.000 | 0.000 | 0.000 | 718 | 8.49 |
| 11.6 | 0.005 | 0.005 | 0.000 | 1.541 | 0.000 | 0.002 | 0.000 | 0.000 | 0.000 | 820 | 9.69 |
| 11.8 | 0.002 | 0.002 | 0.000 | 0.566 | 0.000 | 0.001 | 0.000 | 0.000 | 0.000 | 608 | 7.18 |
| 12.0 | 0.001 | 0.000 | 0.000 | 0.324 | 0.000 | 0.000 | 0.000 | 0.000 | 0.000 | 338 | 3.98 |
| 12.2 | 0.000 | 0.000 | 0.000 | 0.211 | 0.000 | 0.000 | 0.000 | 0.000 | 0.000 | 172 | 2.02 |
| 12.4 | 0.000 | 0.000 | 0.000 | 0.027 | 0.000 | 0.000 | 0.000 | 0.000 | 0.000 | 69.1 | 0.812 |
| 12.6 | 0.000 | 0.000 | 0.000 | 0.001 | 0.000 | 0.000 | 0.000 | 0.000 | 0.000 | 17.3 | 0.204 |
| 16.2 | 0.006 | 0.000 | 0.000 | 0.000 | 0.000 | 0.000 | 0.000 | 0.001 | 0.000 | 71.1 | 1.31 |
| 16.4 | 0.095 | 0.000 | 0.000 | 0.000 | 0.000 | 0.000 | 0.001 | 0.009 | 0.000 | 213 | 3.93 |
| 16.6 | 0.345 | 0.002 | 0.000 | 0.001 | 0.000 | 0.001 | 0.005 | 0.031 | 0.002 | 376 | 6.98 |
| 16.8 | 0.325 | 0.002 | 0.000 | 0.001 | 0.000 | 0.002 | 0.007 | 0.028 | 0.002 | 436 | 8.2 |
| 17.0 | 0.250 | 0.002 | 0.000 | 0.001 | 0.000 | 0.003 | 0.009 | 0.018 | 0.002 | 417 | 8.03 |
| 17.2 | 0.298 | 0.003 | 0.000 | 0.001 | 0.000 | 0.003 | 0.015 | 0.017 | 0.003 | 412 | 8.17 |
| 17.4 | 0.286 | 0.003 | 0.000 | 0.001 | 0.000 | 0.003 | 0.019 | 0.013 | 0.004 | 444 | 9.07 |
| 17.6 | 0.388 | 0.003 | 0.000 | 0.002 | 0.000 | 0.005 | 0.031 | 0.011 | 0.006 | 508 | 10.7 |
| 17.8 | 0.507 | 0.004 | 0.000 | 0.003 | 0.000 | 0.005 | 0.045 | 0.010 | 0.009 | 535 | 11.4 |
| 18.0 | 0.361 | 0.003 | 0.000 | 0.002 | 0.000 | 0.007 | 0.033 | 0.004 | 0.007 | 461 | 10.1 |
| 18.2 | 0.247 | 0.003 | 0.000 | 0.001 | 0.000 | 0.016 | 0.019 | 0.003 | 0.004 | 344 | 7.85 |
| 18.4 | 0.168 | 0.002 | 0.000 | 0.001 | 0.000 | 0.016 | 0.011 | 0.002 | 0.002 | 253 | 6.04 |
| 18.6 | 0.148 | 0.002 | 0.000 | 0.001 | 0.000 | 0.018 | 0.009 | 0.001 | 0.002 | 198 | 4.93 |
| 18.8 | 0.118 | 0.002 | 0.000 | 0.001 | 0.000 | 0.018 | 0.007 | 0.001 | 0.001 | 163 | 4.23 |
| 19.0 | 0.089 | 0.002 | 0.000 | 0.000 | 0.000 | 0.017 | 0.004 | 0.001 | 0.001 | 144 | 3.9 |
| 19.2 | 0.103 | 0.002 | 0.000 | 0.001 | 0.000 | 0.023 | 0.004 | 0.001 | 0.001 | 148 | 4.13 |
| 19.4 | 0.122 | 0.003 | 0.000 | 0.001 | 0.000 | 0.030 | 0.003 | 0.001 | 0.000 | 158 | 4.53 |
| 19.6 | 0.128 | 0.003 | 0.000 | 0.001 | 0.000 | 0.035 | 0.002 | 0.000 | 0.000 | 144 | 4.18 |
| 19.8 | 0.066 | 0.001 | 0.000 | 0.000 | 0.000 | 0.019 | 0.001 | 0.000 | 0.000 | 94.6 | 2.78 |
| 20.0 | 0.011 | 0.000 | 0.000 | 0.000 | 0.000 | 0.003 | 0.000 | 0.000 | 0.000 | 40.5 | 1.2 |
| 20.2 | 0.000 | 0.000 | 0.000 | 0.000 | 0.000 | 0.000 | 0.000 | 0.000 | 0.000 | 10.6 | 0.315 |
| 27.6 | 0.000 | 0.000 | 0.001 | 0.000 | 0.000 | 0.000 | 0.000 | 0.000 | 0.000 | 56.5 | 2.22 |
| 27.8 | 0.000 | 0.000 | 0.046 | 0.000 | 0.000 | 0.000 | 0.000 | 0.000 | 0.000 | 208 | 7.77 |
| 28.0 | 0.000 | 0.000 | 0.269 | 0.000 | 0.000 | 0.000 | 0.000 | 0.001 | 0.000 | 555 | 16.7 |
| 28.2 | 0.000 | 0.000 | 0.264 | 0.000 | 0.000 | 0.000 | 0.000 | 0.016 | 0.000 | 1660 | 32.4 |
| 28.4 | 0.000 | 0.000 | 0.048 | 0.000 | 0.000 | 0.000 | 0.000 | 0.479 | 0.000 | 4920 | 75.7 |
| 28.6 | 0.002 | 0.001 | 0.104 | 0.000 | 0.000 | 0.000 | 0.000 | 2.765 | 0.000 | 9890 | 148 |
| 28.8 | 0.013 | 0.006 | 0.535 | 0.000 | 0.000 | 0.000 | 0.000 | 3.756 | 0.000 | 12200 | 187 |
| 29.0 | 0.024 | 0.007 | 0.521 | 0.000 | 0.000 | 0.000 | 0.000 | 2.184 | 0.000 | 9430 | 148 |
| 29.2 | 0.009 | 0.002 | 0.094 | 0.000 | 0.000 | 0.000 | 0.000 | 0.573 | 0.000 | 4600 | 73.1 |
| 29.4 | 0.001 | 0.000 | 0.003 | 0.000 | 0.000 | 0.000 | 0.000 | 0.038 | 0.000 | 1400 | 22.1 |
| 29.6 | 0.000 | 0.000 | 0.000 | 0.000 | 0.000 | 0.000 | 0.000 | 0.000 | 0.000 | 255 | 3.98 |

The peaks at 1.5 keV are below. A peak's place in LAK is the energy that has the same share of the electrons above it.

| Phase | Binding energy (eV) | In LAK (eV) | Height (b/eV per atom) | Made of |
| --- | --- | --- | --- | --- |
| KSbO3 | 1.2 ± <0.1 | 1.2 | 260 | Sb d 69%, O p 22% |
| KSbO3 | 3.9 ± <0.1 | 3.9 | 168 | Sb p 50%, Sb d 26%, O p 12% |
| KSbO3 | 8.5 ± 0.1 | 8.4 | 139 | Sb s 68%, O s 12% |
| KSbO3 | 11.6 ± 0.2 | 11.8 | 820 | K p 99% |
| KSbO3 | 16.8 ± 0.5 | 17.3 | 436 | O s 74%, Sb d 23% |
| KSbO3 | 17.8 ± 0.5 | 18.3 | 535 | O s 85% |
| KSbO3 | 28.8 ± 0.3 | 29.1 | 12200 | Sb d 94% |

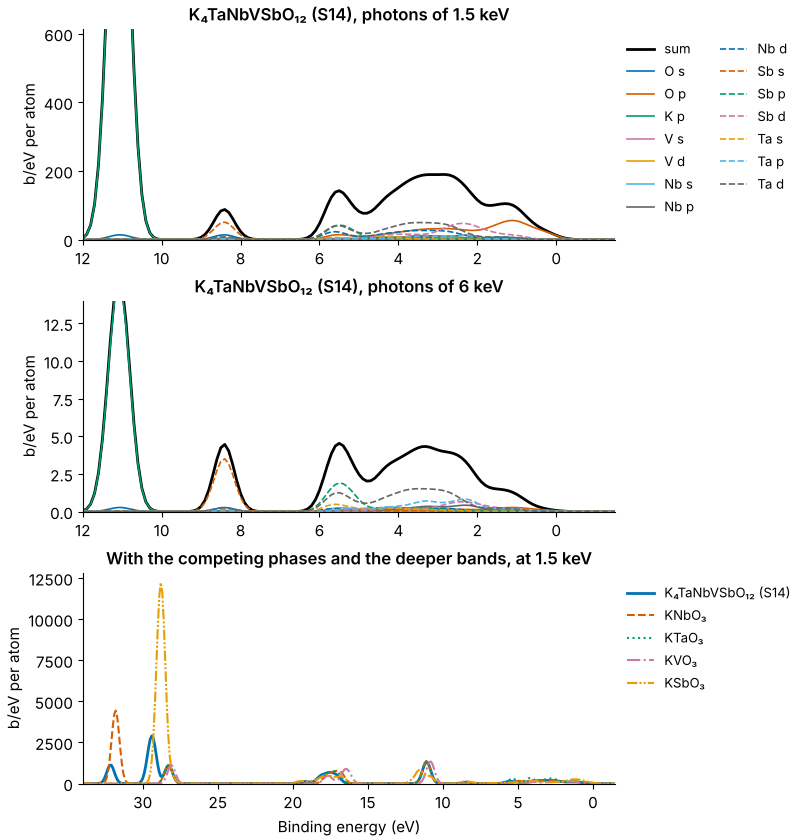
The valence photoemission of K4TaNbVSbO12 (S14) in r²SCAN without spin–orbit coupling, by orbital at two photon energies, and beside its competing phases. Each crystal's energies are counted from its own valence top, or Fermi level if it has no gap, and lines are drawn 0.6 eV wide. The first two panels are scaled to the upper band, so a deeper peak may run off them.

### Wall times

Each is the whole time from the start to the converged result. Like runs can differ several times over from one machine to another.

```
VASP, r²SCAN, valence states, K4TaNbVSbO12 (S39), 60 atoms, 500 eV, 5×3×2 k-points: 34.4 min on 16 virtual CPU cores (Intel(R) Xeon(R) Processor)
VASP, LAK, valence states, K4TaNbVSbO12 (S39), 60 atoms, 500 eV, 5×3×2 k-points: 53.6 min on 16 virtual CPU cores (AMD EPYC)
VASP, r²SCAN, valence states, KNbO3, 5 atoms, 500 eV, 7×7×7 k-points: 0.48 min on 16 virtual CPU cores (Intel(R) Xeon(R) Processor @ 2.80GHz)
VASP, LAK, valence states, KNbO3, 5 atoms, 500 eV, 7×7×7 k-points: 0.37 min on 16 virtual CPU cores (AMD EPYC)
VASP, r²SCAN, valence states, KTaO3, 5 atoms, 500 eV, 7×7×7 k-points: 0.30 min on 16 virtual CPU cores (AMD EPYC)
VASP, LAK, valence states, KTaO3, 5 atoms, 500 eV, 7×7×7 k-points: 0.42 min on 16 virtual CPU cores (Intel(R) Xeon(R) Processor)
VASP, r²SCAN, valence states, KVO3, 20 atoms, 500 eV, 5×5×3 k-points: 4.0 min on 16 virtual CPU cores (Intel(R) Xeon(R) Processor)
VASP, LAK, valence states, KVO3, 20 atoms, 500 eV, 5×5×3 k-points: 3.5 min on 16 virtual CPU cores (Intel(R) Xeon(R) Processor)
VASP, r²SCAN, valence states, KSbO3, 60 atoms, 500 eV, 3×3×3 k-points: 15.8 min on 16 virtual CPU cores (Intel(R) Xeon(R) Processor)
VASP, LAK, valence states, KSbO3, 60 atoms, 500 eV, 3×3×3 k-points: 11.9 min on 16 virtual CPU cores (AMD EPYC)
```

## X-ray absorption at the K edges of K4TaNbVSbO12, polymorph S14

At a K edge an X-ray lifts a 1s electron into the empty states that have p character at the same atom. The edge's place follows the atom's charge, and its shape the neighbours' arrangement, so it is a fingerprint of the site that needs no long-range order. An electron-loss spectrum at small angles has the same shape.

The hole pulls those states down, so it is put in. For each absorbing site a supercell is converged in r²SCAN at a cutoff of 450 eV, with the atoms held and one electron taken from that atom's 1s shell. With that density held, many more bands are found on a mesh at least as fine, and VASP sums the dipole transitions into the imaginary permittivity ε₂. It prints that multiplied by the factor CH_AMPLIFICATION, and the cross-section is σ = ωε₂V/c, with V the supercell's volume.

A transition's energy is the cost of making the hole, plus the empty level's own energy, which in a metal is counted from the Fermi level. That holds a constant of the absorber's PAW file, so only differences between crystals have meaning. The absorbing atom can have a fuller PAW file than the others, with its hole or without, so one supercell's energy and count of electrons can differ from one absorbing element to the next. The holes are made on sites that are picked to differ in the ground state's core levels and in neighbours, and each stands for the sites that are most like it in both. Quadrupole transitions, spin–orbit coupling, vibrations, multiplets and the hole's lifetime are left out.

Ordering of polymorph S14: S39, Cm, 60 atoms, standing for orderings with 100% of the polymorph's weight at 300 K.

For reference, KNbO3, KTaO3, KVO3 and KSbO3 are relaxed in the same way and put through the same calculation. They made up the lowest mixture of competing phases at 0 K in the learned potential of the structure search. DFT may favour another mixture, so a sample that split could hold other phases, with other spectra.

### K4TaNbVSbO12, polymorph S14, ordering S39

Within 0.02 Å its space group is Cm, and its cell of 60 atoms has these vectors in Å, which fix x, y and z: a₁ = (0.0000, -5.6171, 0.0000); a₂ = (-8.4731, 2.8085, 0.0001); a₃ = (0.0005, 0.0000, -15.5732). Each atom's number in VASP's tables for this cell (a supercell has its own), its site and its fractional coordinates are:

(This output is printed above, under “Field gradients at the nuclei of K4TaNbVSbO12, polymorph S14”.)

(This table is printed above, under “NMR shieldings of K4TaNbVSbO12, polymorph S14”.)

Its holes are made in a supercell of 120 atoms, in which a hole's images lie at least 8.9 Å away. The electron leaves the cell, whose charge a uniform background cancels.

With this electronic permittivity, from r²SCAN for independent particles, the images' energy is 0.327 eV.

```
  frequency dependent      REAL DIELECTRIC FUNCTION (independent particle, no local field effects) density-density
     E(ev)        X           Y           Z
  ------------------------------------------------
    0.000000    4.816292    5.160389    5.225010
```

Only the diagonal is shown and used.

A hole in O6's 1s shell, on a 2×2×1 mesh. The settings with the hole are below, and then the last cycles without it and with it.

(This output is printed above, under “Core-level photoemission of K4TaNbVSbO12, polymorph S14”.)

The transitions use 1260 bands on a 3×3×2 mesh, and are amplified 10000 times. These are VASP's rows round the strongest, with the energy in eV on its own scale and ε₂ along xx, yy and zz, cut of the off-diagonal columns, which aren't used:

```
    524.170463910053      0.276487250981      0.220161912027      0.359607865775
    524.194110358707      0.298484124664      0.297253429486      0.412819659346
    524.217756807361      0.474575865446      0.417850545188      0.461389048501
    524.241403256015      0.792261741598      0.549582488190      0.476862516290
    524.265049704669      1.098271308957      0.666963137795      0.521765380054
    524.288696153324      1.246628270248      0.746713753842      0.607904906808
    524.312342601978      1.213806741106      0.781923504564      0.634891503501
    524.335989050632      1.052265275711      0.795413765196      0.558361183796
    524.359635499286      0.834893363338      0.774803634509      0.458830907667
    524.383281947940      0.625694733688      0.661222185537      0.390434167935
    524.406928396594      0.489837570950      0.483792114044      0.336020632947
    524.430574845248      0.481209955808      0.356147136679      0.304661275410
    524.454221293902      0.554326916381      0.320006393447      0.313166773696
```

In the strongest row the mean of xx, yy and zz is 0.877, so before any further broadening σ = 524.3 eV × (0.877/10000) × 1482 Å³/(ħc = 1973.3 eV Å) = 3.45 Mb, as 1 Å² is 100 Mb. The table's scale differs from the bands' by a constant, and on theirs that row is at 9.61 eV.

With the PAW file's arbitrary constant, the hole changes the energy by (-1672.885) − (-1543.892) = -128.993 eV, and the lowest empty level is at 3.166 eV. So on the scale with that constant, which isn't the photon's energy, the transitions begin at -125.827 eV. This site stands for O1, O2, O6, O7, O8, O14, O15, O17, O18, O24.

A hole in O12's 1s shell, on a 2×2×1 mesh. The settings with the hole are below, and then the last cycles without it and with it.

(This output is printed above, under “Core-level photoemission of K4TaNbVSbO12, polymorph S14”.)

The transitions use 1260 bands on a 3×3×2 mesh, and are amplified 10000 times. These are VASP's rows round the strongest, with the energy in eV on its own scale and ε₂ along xx, yy and zz, cut of the off-diagonal columns, which aren't used:

```
    516.341870049883      0.000001743619      0.000000119351      0.001810842332
    516.365868379897      0.000021436683      0.000001461901      0.022284830525
    516.389866709912      0.000166357388      0.000011307464      0.173102830445
    516.413865039926      0.000815472431      0.000055504306      0.848716838509
    516.437863369940      0.002542584786      0.000181307055      2.626532482097
    516.461861699954      0.005389407738      0.000556809646      5.130520202102
    516.485860029968      0.012098635193      0.003282254029      6.325522372671
    516.509858359983      0.054741362501      0.024054793044      4.922554759056
    516.533856689997      0.273221825739      0.128256500640      2.418257194141
    516.557855020011      0.963474015215      0.453529338936      0.751117781496
    516.581853350025      2.246831078508      1.053823799897      0.150134171947
    516.605851680040      3.435171991310      1.604330640394      0.023167552951
    516.629850010054      3.426892858049      1.593651397946      0.006248198806
```

In the strongest row the mean of xx, yy and zz is 2.11, so before any further broadening σ = 516.5 eV × (2.11/10000) × 1482 Å³/(ħc = 1973.3 eV Å) = 8.2 Mb, as 1 Å² is 100 Mb. The table's scale differs from the bands' by a constant, and on theirs that row is at 1.78 eV.

With the PAW file's arbitrary constant, the hole changes the energy by (-1672.906) − (-1543.907) = -128.999 eV, and the lowest empty level is at 1.779 eV. So on the scale with that constant, which isn't the photon's energy, the transitions begin at -127.221 eV. This site stands for O4, O12, O20.

A hole in O16's 1s shell, on a 2×2×1 mesh. The settings with the hole are below, and then the last cycles without it and with it.

(This output is printed above, under “Core-level photoemission of K4TaNbVSbO12, polymorph S14”.)

The transitions use 1260 bands on a 3×3×2 mesh, and are amplified 10000 times. These are VASP's rows round the strongest, with the energy in eV on its own scale and ε₂ along xx, yy and zz, cut of the off-diagonal columns, which aren't used:

```
    524.607436475390      0.320900224434      0.296926697344      0.412849234186
    524.631032734809      0.412520081700      0.296953467289      0.485696486896
    524.654628994227      0.488554446150      0.266960203259      0.526745611004
    524.678225253645      0.580513522863      0.252870961925      0.590355158133
    524.701821513064      0.744729666595      0.317763160587      0.706893766084
    524.725417772482      0.943626940846      0.453946375579      0.793839024964
    524.749014031900      1.054670037749      0.600595690705      0.762640915976
    524.772610291319      0.982799012285      0.712789519175      0.658207823006
    524.796206550737      0.761142334714      0.773867136860      0.606522482743
    524.819802810155      0.539654217425      0.766641610197      0.647686460447
    524.843399069573      0.438262195575      0.702544508874      0.702933770347
    524.866995328992      0.440531537326      0.659382641527      0.711493908725
    524.890591588410      0.451287391056      0.693741639914      0.690956418223
```

In the strongest row the mean of xx, yy and zz is 0.806, so before any further broadening σ = 524.7 eV × (0.806/10000) × 1482 Å³/(ħc = 1973.3 eV Å) = 3.18 Mb, as 1 Å² is 100 Mb. The table's scale differs from the bands' by a constant, and on theirs that row is at 10.05 eV.

With the PAW file's arbitrary constant, the hole changes the energy by (-1673.208) − (-1543.892) = -129.316 eV, and the lowest empty level is at 3.218 eV. So on the scale with that constant, which isn't the photon's energy, the transitions begin at -126.098 eV. This site stands for O9, O10, O16, O22, O23.

A hole in O21's 1s shell, on a 2×2×1 mesh. The settings with the hole are below, and then the last cycles without it and with it.

(This output is printed above, under “Core-level photoemission of K4TaNbVSbO12, polymorph S14”.)

The transitions use 1260 bands on a 3×3×2 mesh, and are amplified 10000 times. These are VASP's rows round the strongest, with the energy in eV on its own scale and ε₂ along xx, yy and zz, cut of the off-diagonal columns, which aren't used:

```
    518.502495752897      0.081318471340      0.007673110541      0.560551778471
    518.526298048342      0.123846156750      0.006943819511      0.864584808221
    518.550100343788      0.145781315832      0.006005218306      0.993649177151
    518.573902639233      0.161522605855      0.005648523761      1.034108522327
    518.597704934679      0.211946960377      0.005954710184      1.293016145574
    518.621507230124      0.299895747423      0.006127276237      1.813897497720
    518.645309525570      0.362161091571      0.005191894295      2.182302419541
    518.669111821015      0.332198910622      0.003324882456      1.965423211521
    518.692914116461      0.238797553322      0.001732845319      1.329717635886
    518.716716411906      0.166240533849      0.001121004184      0.802766432154
    518.740518707352      0.129060347171      0.001164411400      0.535643758068
    518.764321002797      0.090467517949      0.001286020616      0.351142351172
    518.788123298243      0.048162351293      0.001345984357      0.194693540081
```

In the strongest row the mean of xx, yy and zz is 0.85, so before any further broadening σ = 518.6 eV × (0.85/10000) × 1482 Å³/(ħc = 1973.3 eV Å) = 3.31 Mb, as 1 Å² is 100 Mb. The table's scale differs from the bands' by a constant, and on theirs that row is at 3.94 eV.

With the PAW file's arbitrary constant, the hole changes the energy by (-1673.106) − (-1543.893) = -129.213 eV, and the lowest empty level is at 2.554 eV. So on the scale with that constant, which isn't the photon's energy, the transitions begin at -126.659 eV. This site stands for O3, O5, O11, O13, O19, O21.

A hole in K1's 1s shell, on a 2×2×1 mesh. The settings with the hole are below, and then the last cycles without it and with it.

```
ENCUT = 450
LREAL = Auto
NBANDS = 433
ISMEAR = 0
SIGMA = 0.03
NELECT = 830.0
METAGGA = R2SCAN
ICORELEVEL = 2
CLNT = 2
CLN = 1
CLL = 0
CLZ = 1

       N       E                     dE             d eps       ncg     rms          rms(c)
DAV:   9    -0.154651026282E+04    0.15147E-04   -0.32426E-03  4695   0.127E-01    0.107E-01
DAV:  10    -0.154651028781E+04   -0.24997E-04   -0.56227E-04  3315   0.656E-02
   1 F= -.15465103E+04 E0= -.15465103E+04  d E =-.171083E-23
the core state eigenenergies are
  73-  1s  -3551.3041  2s   -355.8488  2p   -282.7985

       N       E                     dE             d eps       ncg     rms          rms(c)
DAV:  16    -0.156594546120E+04    0.29392E-03   -0.11278E-03  3945   0.841E-02    0.768E-02
DAV:  17    -0.156594542034E+04    0.40862E-04   -0.48213E-04  2940   0.573E-02
   1 F= -.15659454E+04 E0= -.15659454E+04  d E =-.694082E-31
```

The transitions use 1260 bands on a 3×3×2 mesh, and are amplified 500000 times. These are VASP's rows round the strongest, with the energy in eV on its own scale and ε₂ along xx, yy and zz, cut of the off-diagonal columns, which aren't used:

```
   3538.945624396507      0.508247808790      0.704201324821      0.144990994374
   3538.970085130962      0.588303720199      0.588233207366      0.232913309665
   3538.994545865417      0.587123151409      0.458652623187      0.337530505265
   3539.019006599871      0.506135553874      0.359230714208      0.457044760445
   3539.043467334326      0.412987730485      0.295384777541      0.683440278686
   3539.067928068780      0.345523294881      0.255529925398      1.020923602463
   3539.092388803235      0.296574727325      0.219392731165      1.240027843358
   3539.116849537689      0.279010705248      0.204670878295      1.211725399702
   3539.141310272144      0.286223130771      0.228522272739      1.059446150630
   3539.165771006598      0.265379655074      0.249950864944      0.860775836545
   3539.190231741053      0.200201303868      0.235022827230      0.626622186428
   3539.214692475507      0.139894379550      0.217711339717      0.437103712916
   3539.239153209962      0.129250502107      0.237308524960      0.376744565247
```

In the strongest row the mean of xx, yy and zz is 0.585, so before any further broadening σ = 3539.1 eV × (0.585/500000) × 1482 Å³/(ħc = 1973.3 eV Å) = 0.311 Mb, as 1 Å² is 100 Mb. The table's scale differs from the bands' by a constant, and on theirs that row is at 14.88 eV.

With the PAW file's arbitrary constant, the hole changes the energy by (-1565.945) − (-1546.510) = -19.435 eV, and the lowest empty level is at 3.495 eV. So on the scale with that constant, which isn't the photon's energy, the transitions begin at -15.940 eV. This site stands for K1.

A hole in K9's 1s shell, on a 2×2×1 mesh. The settings with the hole are below, and then the last cycles without it and with it.

```
ENCUT = 450
LREAL = Auto
NBANDS = 433
ISMEAR = 0
SIGMA = 0.03
NELECT = 830.0
METAGGA = R2SCAN
ICORELEVEL = 2
CLNT = 2
CLN = 1
CLL = 0
CLZ = 1

       N       E                     dE             d eps       ncg     rms          rms(c)
DAV:   9    -0.154651048812E+04   -0.30954E-04   -0.26968E-03  4635   0.116E-01    0.122E-01
DAV:  10    -0.154651050331E+04   -0.15187E-04   -0.61902E-04  3510   0.726E-02
   1 F= -.15465105E+04 E0= -.15465105E+04  d E =-.679524E-26
the core state eigenenergies are
  73-  1s  -3551.3020  2s   -355.8464  2p   -282.7962

       N       E                     dE             d eps       ncg     rms          rms(c)
DAV:  19    -0.156595768383E+04    0.15245E-03   -0.93434E-04  4215   0.867E-02    0.904E-02
DAV:  20    -0.156595764662E+04    0.37210E-04   -0.22428E-04  2220   0.446E-02
   1 F= -.15659576E+04 E0= -.15659576E+04  d E =-.402220E-24
```

The transitions use 1260 bands on a 3×3×2 mesh, and are amplified 500000 times. These are VASP's rows round the strongest, with the energy in eV on its own scale and ε₂ along xx, yy and zz, cut of the off-diagonal columns, which aren't used:

```
   3538.826812314374      0.462423483130      0.316899192715      0.251221537725
   3538.851268391938      0.360275354841      0.283492840920      0.278995013801
   3538.875724469502      0.367182037575      0.283749830070      0.314661930683
   3538.900180547066      0.504197979509      0.359059933878      0.320473257064
   3538.924636624630      0.742341739093      0.505421289849      0.277216816776
   3538.949092702194      0.945226983779      0.639288046535      0.272553974064
   3538.973548779758      0.968776884703      0.667002555742      0.379252320958
   3538.998004857322      0.798348298491      0.572649937736      0.511784092078
   3539.022460934886      0.536007355573      0.411997457578      0.540501752332
   3539.046917012450      0.320711166997      0.269530258544      0.502669295883
   3539.071373090014      0.233437688772      0.196184020284      0.527122697229
   3539.095829167578      0.238044984672      0.175075307516      0.674702766427
   3539.120285245142      0.244949447431      0.175832610719      0.938249426886
```

In the strongest row the mean of xx, yy and zz is 0.672, so before any further broadening σ = 3539.0 eV × (0.672/500000) × 1482 Å³/(ħc = 1973.3 eV Å) = 0.357 Mb, as 1 Å² is 100 Mb. The table's scale differs from the bands' by a constant, and on theirs that row is at 14.76 eV.

With the PAW file's arbitrary constant, the hole changes the energy by (-1565.958) − (-1546.511) = -19.447 eV, and the lowest empty level is at 3.495 eV. So on the scale with that constant, which isn't the photon's energy, the transitions begin at -15.952 eV. This site stands for K4, K5, K8, K9.

A hole in K11's 1s shell, on a 2×2×1 mesh. The settings with the hole are below, and then the last cycles without it and with it.

```
ENCUT = 450
LREAL = Auto
NBANDS = 433
ISMEAR = 0
SIGMA = 0.03
NELECT = 830.0
METAGGA = R2SCAN
ICORELEVEL = 2
CLNT = 2
CLN = 1
CLL = 0
CLZ = 1

       N       E                     dE             d eps       ncg     rms          rms(c)
DAV:  10    -0.154652969947E+04   -0.98160E-04   -0.15312E-03  4965   0.958E-02    0.113E-01
DAV:  11    -0.154652960282E+04    0.96649E-04   -0.30403E-04  2580   0.580E-02
   1 F= -.15465296E+04 E0= -.15465296E+04  d E =-.587900E-24
the core state eigenenergies are
  73-  1s  -3551.1708  2s   -355.7221  2p   -282.6712

       N       E                     dE             d eps       ncg     rms          rms(c)
DAV:  17    -0.156612084972E+04    0.15275E-03   -0.25199E-03  4770   0.112E-01    0.116E-01
DAV:  18    -0.156612073661E+04    0.11311E-03   -0.30330E-04  2505   0.632E-02
   1 F= -.15661207E+04 E0= -.15661207E+04  d E =-.782906E-28
```

The transitions use 1260 bands on a 3×3×2 mesh, and are amplified 500000 times. These are VASP's rows round the strongest, with the energy in eV on its own scale and ε₂ along xx, yy and zz, cut of the off-diagonal columns, which aren't used:

```
   3538.827587153125      0.878186071631      0.533563235806      0.137805304886
   3538.852038394677      0.876254847025      0.715589957322      0.169096875724
   3538.876489636227      0.684123195353      0.809559143632      0.208198561881
   3538.900940877778      0.502145081453      0.747734795603      0.275668227395
   3538.925392119329      0.517881949733      0.677727428839      0.387676556053
   3538.949843360880      0.680890942638      0.671989584321      0.495626341754
   3538.974294602430      0.804647338966      0.645687331268      0.518086581797
   3538.998745843981      0.805181774193      0.591466344879      0.424421603058
   3539.023197085532      0.779334195032      0.603080960814      0.273181816744
   3539.047648327083      0.822009080285      0.670308399305      0.173596099215
   3539.072099568634      0.876691532628      0.670260439183      0.184507681242
   3539.096550810184      0.820577204050      0.558777183431      0.275579248659
   3539.121002051736      0.619055262522      0.398786572406      0.400388113628
```

In the strongest row the mean of xx, yy and zz is 0.656, so before any further broadening σ = 3539.0 eV × (0.656/500000) × 1482 Å³/(ħc = 1973.3 eV Å) = 0.349 Mb, as 1 Å² is 100 Mb. The table's scale differs from the bands' by a constant, and on theirs that row is at 14.76 eV.

With the PAW file's arbitrary constant, the hole changes the energy by (-1566.121) − (-1546.530) = -19.591 eV, and the lowest empty level is at 3.143 eV. So on the scale with that constant, which isn't the photon's energy, the transitions begin at -16.448 eV. This site stands for K2, K3, K6, K7, K10, K11.

A hole in K12's 1s shell, on a 2×2×1 mesh. The settings with the hole are below, and then the last cycles without it and with it.

```
ENCUT = 450
LREAL = Auto
NBANDS = 433
ISMEAR = 0
SIGMA = 0.03
NELECT = 830.0
METAGGA = R2SCAN
ICORELEVEL = 2
CLNT = 2
CLN = 1
CLL = 0
CLZ = 1

       N       E                     dE             d eps       ncg     rms          rms(c)
DAV:   9    -0.154651011903E+04   -0.50137E-04   -0.29804E-03  4755   0.122E-01    0.108E-01
DAV:  10    -0.154651013068E+04   -0.11649E-04   -0.43432E-04  3165   0.633E-02
   1 F= -.15465101E+04 E0= -.15465101E+04  d E =-.958174E-24
the core state eigenenergies are
  73-  1s  -3551.3127  2s   -355.8574  2p   -282.8072

       N       E                     dE             d eps       ncg     rms          rms(c)
DAV:  17    -0.156593651483E+04    0.15491E-03   -0.52317E-04  3255   0.554E-02    0.664E-02
DAV:  18    -0.156593647215E+04    0.42673E-04   -0.17213E-04  2100   0.465E-02
   1 F= -.15659365E+04 E0= -.15659365E+04  d E =-.129783E-36
```

The transitions use 1260 bands on a 3×3×2 mesh, and are amplified 500000 times. These are VASP's rows round the strongest, with the energy in eV on its own scale and ε₂ along xx, yy and zz, cut of the off-diagonal columns, which aren't used:

```
   3538.906238446568      0.456158518774      0.655378066573      0.365657095710
   3538.930699816385      0.566956049473      0.772813880980      0.322643445379
   3538.955161186202      0.617763395641      0.790500708483      0.342354348629
   3538.979622556019      0.596923727094      0.755131962586      0.424198068229
   3539.004083925836      0.499197127208      0.666157206215      0.619720633921
   3539.028545295653      0.356150706213      0.506706986893      0.973284817174
   3539.053006665470      0.257539841034      0.344870357710      1.285453480537
   3539.077468035287      0.218155317998      0.240500410115      1.282612930112
   3539.101929405104      0.205035940577      0.202246148633      1.040996825519
   3539.126390774921      0.233988161538      0.228539930261      0.838538061326
   3539.150852144738      0.286831234396      0.271765216365      0.696986796275
   3539.175313514555      0.285605781273      0.264781845957      0.508740602293
   3539.199774884371      0.226143434217      0.225879562337      0.337723152283
```

In the strongest row the mean of xx, yy and zz is 0.629, so before any further broadening σ = 3539.1 eV × (0.629/500000) × 1482 Å³/(ħc = 1973.3 eV Å) = 0.335 Mb, as 1 Å² is 100 Mb. The table's scale differs from the bands' by a constant, and on theirs that row is at 14.84 eV.

With the PAW file's arbitrary constant, the hole changes the energy by (-1565.936) − (-1546.510) = -19.426 eV, and the lowest empty level is at 3.492 eV. So on the scale with that constant, which isn't the photon's energy, the transitions begin at -15.935 eV. This site stands for K12.

A hole in V2's 1s shell, on a 2×2×1 mesh. The settings with the hole are below, and then the last cycles without it and with it.

```
ENCUT = 450
LREAL = Auto
NBANDS = 433
ISMEAR = 0
SIGMA = 0.03
NELECT = 830.0
METAGGA = R2SCAN
ICORELEVEL = 2
CLNT = 3
CLN = 1
CLL = 0
CLZ = 1

       N       E                     dE             d eps       ncg     rms          rms(c)
DAV:   9    -0.154615656073E+04    0.67851E-04   -0.19080E-03  4905   0.122E-01    0.913E-02
DAV:  10    -0.154615656465E+04   -0.39193E-05   -0.42858E-04  3120   0.601E-02
   1 F= -.15461566E+04 E0= -.15461566E+04  d E =-.197181E-12
the core state eigenenergies are
  97-  1s  -5405.9065  2s   -612.1578  2p   -513.3113

       N       E                     dE             d eps       ncg     rms          rms(c)
DAV:  16    -0.169324130993E+04    0.21970E-03   -0.80569E-04  3990   0.143E-01    0.940E-02
DAV:  17    -0.169324121456E+04    0.95370E-04   -0.46291E-04  2970   0.751E-02
   1 F= -.16932412E+04 E0= -.16932412E+04  d E =-.558667E-11
```

The transitions use 1260 bands on a 3×3×2 mesh, and are amplified 1e+06 times. These are VASP's rows round the strongest, with the energy in eV on its own scale and ε₂ along xx, yy and zz, cut of the off-diagonal columns, which aren't used:

```
   5374.193771345158      0.283680514150      0.019148388830      0.003137739561
   5374.219924195441      0.431080190582      0.026282964829      0.003546247588
   5374.246077045726      0.579464957610      0.032456235736      0.004534907321
   5374.272229896010      0.718272787945      0.034687929734      0.005547876916
   5374.298382746293      0.896160319467      0.035061169252      0.006239403070
   5374.324535596577      1.111600966677      0.036991201730      0.006828392418
   5374.350688446862      1.180116634144      0.042500456506      0.007566277181
   5374.376841297145      0.973202405715      0.047897445583      0.008592381786
   5374.402994147429      0.636038547422      0.046152146865      0.010939784603
   5374.429146997713      0.377425902086      0.039749650260      0.017758177504
   5374.455299847998      0.270133840638      0.036388544887      0.029218138624
   5374.481452698281      0.287448409315      0.034698147276      0.037587571294
   5374.507605548565      0.401713949691      0.031379971012      0.036849896682
```

In the strongest row the mean of xx, yy and zz is 0.41, so before any further broadening σ = 5374.4 eV × (0.41/1e+06) × 1482 Å³/(ħc = 1973.3 eV Å) = 0.166 Mb, as 1 Å² is 100 Mb. The table's scale differs from the bands' by a constant, and on theirs that row is at 15.03 eV.

With the PAW file's arbitrary constant, the hole changes the energy by (-1693.241) − (-1546.157) = -147.085 eV, and the lowest empty level is at 1.177 eV. So on the scale with that constant, which isn't the photon's energy, the transitions begin at -145.907 eV. This site stands for V1, V2, V3.

A hole in Nb2's 1s shell, on a 2×2×1 mesh. The settings with the hole are below, and then the last cycles without it and with it.

```
ENCUT = 450
LREAL = Auto
NBANDS = 433
ISMEAR = 0
SIGMA = 0.03
NELECT = 830.0
METAGGA = R2SCAN
ICORELEVEL = 2
CLNT = 4
CLN = 1
CLL = 0
CLZ = 1

       N       E                     dE             d eps       ncg     rms          rms(c)
DAV:  10    -0.154600558012E+04    0.18675E-03   -0.95851E-04  3885   0.913E-02    0.516E-02
DAV:  11    -0.154600558526E+04   -0.51429E-05   -0.38225E-04  2970   0.452E-02
   1 F= -.15460056E+04 E0= -.15460056E+04  d E =-.139849E-19
the core state eigenenergies are
 103-  1s -18895.4483  2s  -2660.3922  2p  -2380.4639  3s   -450.3830  3p   -357.5982
       3d   -205.6705

       N       E                     dE             d eps       ncg     rms          rms(c)
DAV:  18    -0.134720521575E+04   -0.16807E-03   -0.13133E-02  5160   0.213E-01    0.568E-01
DAV:  19    -0.134720521110E+04    0.46569E-05   -0.98367E-04  3555   0.710E-02
   1 F= -.13472052E+04 E0= -.13472052E+04  d E =-.247896E-15
```

The transitions use 1260 bands on a 3×3×2 mesh, and are amplified 1e+07 times. These are VASP's rows round the strongest, with the energy in eV on its own scale and ε₂ along xx, yy and zz, cut of the off-diagonal columns, which aren't used:

```
  18821.580569095484      0.202385889307      0.353473094887      0.204441414495
  18821.605716895549      0.171392953329      0.323477835416      0.196759828433
  18821.630864695613      0.175482512068      0.225301302403      0.187247908055
  18821.656012495681      0.203298432803      0.152991038220      0.203981093945
  18821.681160295746      0.248111940833      0.148142673695      0.260533933990
  18821.706308095811      0.310169124485      0.192351316963      0.323638895401
  18821.731455895879      0.351541431962      0.244758487332      0.342768970118
  18821.756603695943      0.336672103292      0.274412469908      0.314217453637
  18821.781751496008      0.298121729215      0.280890430440      0.287260235287
  18821.806899296076      0.277547693456      0.269963709240      0.282571658922
  18821.832047096141      0.267155196668      0.236800455829      0.268160337530
  18821.857194896205      0.255249985983      0.188240666368      0.232793026313
  18821.882342696274      0.255781370769      0.149295614298      0.200548780724
```

In the strongest row the mean of xx, yy and zz is 0.313, so before any further broadening σ = 18821.7 eV × (0.313/1e+07) × 1482 Å³/(ħc = 1973.3 eV Å) = 0.0443 Mb, as 1 Å² is 100 Mb. The table's scale differs from the bands' by a constant, and on theirs that row is at 17.95 eV.

With the PAW file's arbitrary constant, the hole changes the energy by (-1347.205) − (-1546.006) = 198.800 eV, and the lowest empty level is at 1.782 eV. So on the scale with that constant, which isn't the photon's energy, the transitions begin at 200.583 eV. This site stands for Nb2.

A hole in Nb3's 1s shell, on a 2×2×1 mesh. The settings with the hole are below, and then the last cycles without it and with it.

```
ENCUT = 450
LREAL = Auto
NBANDS = 433
ISMEAR = 0
SIGMA = 0.03
NELECT = 830.0
METAGGA = R2SCAN
ICORELEVEL = 2
CLNT = 4
CLN = 1
CLL = 0
CLZ = 1

       N       E                     dE             d eps       ncg     rms          rms(c)
DAV:  10    -0.154600047097E+04    0.14223E-03   -0.89803E-04  3705   0.892E-02    0.555E-02
DAV:  11    -0.154600046845E+04    0.25214E-05   -0.23858E-04  2490   0.434E-02
   1 F= -.15460005E+04 E0= -.15460005E+04  d E =-.113841E-29
the core state eigenenergies are
 103-  1s -18895.4164  2s  -2660.3599  2p  -2380.4315  3s   -450.3542  3p   -357.5694
       3d   -205.6413

       N       E                     dE             d eps       ncg     rms          rms(c)
DAV:  21    -0.134726537976E+04    0.26272E-03   -0.68597E-03  5130   0.175E-01    0.360E-01
DAV:  22    -0.134726536012E+04    0.19646E-04   -0.90202E-04  3765   0.705E-02
   1 F= -.13472654E+04 E0= -.13472654E+04  d E =-.924226E-13
```

The transitions use 1260 bands on a 3×3×2 mesh, and are amplified 1e+07 times. These are VASP's rows round the strongest, with the energy in eV on its own scale and ε₂ along xx, yy and zz, cut of the off-diagonal columns, which aren't used:

```
  18821.406111193020      0.165497789928      0.166767437548      0.156392645912
  18821.431258014421      0.155593591892      0.210045190935      0.155188720272
  18821.456404835822      0.169076664175      0.254085730822      0.178046301559
  18821.481551657223      0.209722006452      0.311729565391      0.206588522417
  18821.506698478624      0.260473252860      0.394370671877      0.201804408070
  18821.531845300025      0.316689023270      0.464695627225      0.174533695147
  18821.556992121426      0.356475556069      0.458324409158      0.163939313817
  18821.582138942827      0.342753908299      0.361534465419      0.174747253639
  18821.607285764228      0.287043483936      0.243943864591      0.190987508790
  18821.632432585626      0.239348756899      0.174578280166      0.205861831787
  18821.657579407027      0.228056908999      0.167083166332      0.218888108176
  18821.682726228428      0.234546453509      0.211305125156      0.235493254068
  18821.707873049829      0.228700061987      0.282803750688      0.264800095812
```

In the strongest row the mean of xx, yy and zz is 0.326, so before any further broadening σ = 18821.6 eV × (0.326/1e+07) × 1482 Å³/(ħc = 1973.3 eV Å) = 0.0461 Mb, as 1 Å² is 100 Mb. The table's scale differs from the bands' by a constant, and on theirs that row is at 17.78 eV.

With the PAW file's arbitrary constant, the hole changes the energy by (-1347.265) − (-1546.000) = 198.735 eV, and the lowest empty level is at 1.847 eV. So on the scale with that constant, which isn't the photon's energy, the transitions begin at 200.582 eV. This site stands for Nb1, Nb3.

A hole in Sb2's 1s shell, on a 2×2×1 mesh. The settings with the hole are below, and then the last cycles without it and with it.

```
ENCUT = 450
LREAL = Auto
NBANDS = 437
ISMEAR = 0
SIGMA = 0.03
NELECT = 838.0
METAGGA = R2SCAN
ICORELEVEL = 2
CLNT = 5
CLN = 1
CLL = 0
CLZ = 1

       N       E                     dE             d eps       ncg     rms          rms(c)
DAV:   9    -0.154380710415E+04    0.11401E-03   -0.44339E-03  5280   0.158E-01    0.109E-01
DAV:  10    -0.154380711969E+04   -0.15538E-04   -0.81282E-04  4155   0.863E-02
   1 F= -.15438071E+04 E0= -.15438071E+04  d E =-.217587E-31
the core state eigenenergies are
 109-  1s -30413.9612  2s  -4649.2398  2p  -4179.5620  3s   -918.2328  3p   -763.9212
       3d   -528.5565  4s   -151.4185  4p   -103.6692

       N       E                     dE             d eps       ncg     rms          rms(c)
DAV:  16    -0.130784159861E+04   -0.10665E-04   -0.17878E-03  5595   0.126E-01    0.745E-02
DAV:  17    -0.130784155206E+04    0.46553E-04   -0.25580E-04  3075   0.436E-02
   1 F= -.13078416E+04 E0= -.13078416E+04  d E =-.101753E-10
```

The transitions use 1260 bands on a 3×3×2 mesh, and are amplified 4e+07 times. These are VASP's rows round the strongest, with the energy in eV on its own scale and ε₂ along xx, yy and zz, cut of the off-diagonal columns, which aren't used:

```
  30305.775280231192      0.151312548753      0.139961707039      0.532227000090
  30305.800148131482      0.201631443499      0.168291651360      1.252310796130
  30305.825016031769      0.356152893799      0.328047551814      2.877917704593
  30305.849883932060      1.009361170773      1.021858850134      5.469237564114
  30305.874751832347      2.410760452293      2.438583177584      8.714245152728
  30305.899619732638      3.804216382001      3.711597406115     12.538008091215
  30305.924487632929      3.933745586683      3.598023556734     15.427870182423
  30305.949355533216      2.856599489464      2.338920827656     14.555298370289
  30305.974223433506      1.642701510590      1.148863651089     10.133533458924
  30305.999091333793      0.797736833019      0.495858408318      5.459617055574
  30306.023959234084      0.302038660059      0.193061797372      2.484972572870
  30306.048827134375      0.079378782521      0.061487739567      0.965930163194
  30306.073695034662      0.013630458502      0.014790212378      0.288228293858
```

In the strongest row the mean of xx, yy and zz is 7.65, so before any further broadening σ = 30305.9 eV × (7.65/4e+07) × 1482 Å³/(ħc = 1973.3 eV Å) = 0.436 Mb, as 1 Å² is 100 Mb. The table's scale differs from the bands' by a constant, and on theirs that row is at 7.50 eV.

With the PAW file's arbitrary constant, the hole changes the energy by (-1307.842) − (-1543.807) = 235.966 eV, and the lowest empty level is at 2.365 eV. So on the scale with that constant, which isn't the photon's energy, the transitions begin at 238.331 eV. This site stands for Sb2.

A hole in Sb3's 1s shell, on a 2×2×1 mesh. The settings with the hole are below, and then the last cycles without it and with it.

```
ENCUT = 450
LREAL = Auto
NBANDS = 437
ISMEAR = 0
SIGMA = 0.03
NELECT = 838.0
METAGGA = R2SCAN
ICORELEVEL = 2
CLNT = 5
CLN = 1
CLL = 0
CLZ = 1

       N       E                     dE             d eps       ncg     rms          rms(c)
DAV:   9    -0.154380761575E+04   -0.63711E-05   -0.32850E-03  5205   0.128E-01    0.865E-02
DAV:  10    -0.154380762507E+04   -0.93203E-05   -0.40084E-04  3240   0.714E-02
   1 F= -.15438076E+04 E0= -.15438076E+04  d E =-.650427E-30
the core state eigenenergies are
 109-  1s -30413.9851  2s  -4649.2639  2p  -4179.5861  3s   -918.2561  3p   -763.9445
       3d   -528.5799  4s   -151.4403  4p   -103.6908

       N       E                     dE             d eps       ncg     rms          rms(c)
DAV:  15    -0.130784478841E+04   -0.25806E-04   -0.56658E-03  5730   0.189E-01    0.131E-01
DAV:  16    -0.130784469017E+04    0.98237E-04   -0.10940E-03  4650   0.814E-02
   1 F= -.13078447E+04 E0= -.13078447E+04  d E =-.252840E-30
```

The transitions use 1260 bands on a 3×3×2 mesh, and are amplified 4e+07 times. These are VASP's rows round the strongest, with the energy in eV on its own scale and ε₂ along xx, yy and zz, cut of the off-diagonal columns, which aren't used:

```
  30305.334098737345      1.119397552198      1.330205671918      0.253900784607
  30305.358966690375      1.110223286149      1.111417538331      0.204866389649
  30305.383834643410      1.652942220964      1.450554579273      0.196564585616
  30305.408702596440      2.731033931829      2.362816959780      0.226322969506
  30305.433570549474      4.226368576969      3.424739121445      0.262330887448
  30305.458438502505      5.979178662498      4.028606589932      0.297609589240
  30305.483306455539      7.187526734707      3.847008102783      0.329331490454
  30305.508174408569      6.953065296551      3.409036077965      0.347453587800
  30305.533042361603      5.551425723681      3.692281990897      0.354375877279
  30305.557910314634      3.862888307200      4.536148060334      0.345679731933
  30305.582778267668      2.366300429955      4.477270235355      0.309317420305
  30305.607646220698      1.250583405961      3.016351434422      0.244153090723
  30305.632514173732      0.561982529110      1.330315458774      0.156187920022
```

In the strongest row the mean of xx, yy and zz is 3.79, so before any further broadening σ = 30305.5 eV × (3.79/4e+07) × 1482 Å³/(ħc = 1973.3 eV Å) = 0.216 Mb, as 1 Å² is 100 Mb. The table's scale differs from the bands' by a constant, and on theirs that row is at 7.06 eV.

With the PAW file's arbitrary constant, the hole changes the energy by (-1307.845) − (-1543.808) = 235.963 eV, and the lowest empty level is at 2.240 eV. So on the scale with that constant, which isn't the photon's energy, the transitions begin at 238.203 eV. This site stands for Sb1, Sb3.

### KNbO3, a competing phase

Within 0.02 Å its space group is R3m, and its cell of 5 atoms has these vectors in Å, which fix x, y and z: a₁ = (2.8305, 1.6342, 2.3186); a₂ = (-2.8305, 1.6342, 2.3186); a₃ = (0.0000, -3.2684, 2.3186). Each atom's number in VASP's tables for this cell (a supercell has its own), its site and its fractional coordinates are:

```
  1 O1    0.03088 0.52898 0.52898
  2 O1    0.52898 0.52898 0.03088
  3 O1    0.52898 0.03088 0.52898
  4 K1    0.01464 0.01463 0.01463
  5 Nb1   0.50303 0.50303 0.50303
```

(This table is printed above, under “NMR shieldings of K4TaNbVSbO12, polymorph S14”.)

Its holes are made in a supercell of 45 atoms, in which a hole's images lie at least 9.0 Å away. The electron leaves the cell, whose charge a uniform background cancels.

With this electronic permittivity, from r²SCAN for independent particles, the images' energy is 0.473 eV.

```
  frequency dependent      REAL DIELECTRIC FUNCTION (independent particle, no local field effects) density-density
     E(ev)        X           Y           Z
  ------------------------------------------------
    0.000000    5.415247    5.415247    4.982142
```

Only the diagonal is shown and used.

A hole in O1's 1s shell, on a 2×2×2 mesh. The settings with the hole are below, and then the last cycles without it and with it.

(This output is printed above, under “Core-level photoemission of K4TaNbVSbO12, polymorph S14”.)

The transitions use 496 bands on a 3×3×3 mesh, and are amplified 10000 times. These are VASP's rows round the strongest, with the energy in eV on its own scale and ε₂ along xx, yy and zz, cut of the off-diagonal columns, which aren't used:

```
    517.420471935304      0.027965728559      0.024165682653      0.124158614901
    517.442891011104      0.060032205837      0.048286377390      0.211276385232
    517.465310086903      0.174710976052      0.153147336958      0.567006284258
    517.487729162702      0.406489037797      0.390356985244      1.313692411295
    517.510148238502      0.715054250572      0.756410153488      2.268831923445
    517.532567314301      0.964925658570      1.151071906504      2.890143371029
    517.554986390100      1.022476875106      1.455013623121      2.770447662643
    517.577405465899      0.877578684881      1.611198261974      2.109188799850
    517.599824541699      0.634429146085      1.570927453828      1.394477234932
    517.622243617498      0.398139638044      1.294962782915      0.856579269613
    517.644662693297      0.218674288968      0.884936148639      0.488487537442
    517.667081769097      0.111884455256      0.552457767515      0.276827031594
    517.689500844896      0.074101043908      0.407293431207      0.204279091427
```

In the strongest row the mean of xx, yy and zz is 1.75, so before any further broadening σ = 517.6 eV × (1.75/10000) × 579 Å³/(ħc = 1973.3 eV Å) = 2.66 Mb, as 1 Å² is 100 Mb. The table's scale differs from the bands' by a constant, and on theirs that row is at 2.85 eV.

With the PAW file's arbitrary constant, the hole changes the energy by (-685.733) − (-556.913) = -128.820 eV, and the lowest empty level is at 2.416 eV. So on the scale with that constant, which isn't the photon's energy, the transitions begin at -126.404 eV. This site stands for O1.

A hole in K1's 1s shell, on a 2×2×2 mesh. The settings with the hole are below, and then the last cycles without it and with it.

```
ENCUT = 450
LREAL = Auto
NBANDS = 171
ISMEAR = 0
SIGMA = 0.03
NELECT = 326.0
METAGGA = R2SCAN
ICORELEVEL = 2
CLNT = 2
CLN = 1
CLL = 0
CLZ = 1

       N       E                     dE             d eps       ncg     rms          rms(c)
DAV:   6    -0.559519680489E+03   -0.33294E-04   -0.20285E-03  1912   0.179E-01    0.561E-02
DAV:   7    -0.559519666558E+03    0.13931E-04   -0.38224E-04  1464   0.724E-02
   1 F= -.55951967E+03 E0= -.55951967E+03  d E =-.466992E-23
the core state eigenenergies are
  28-  1s  -3551.9754  2s   -356.5141  2p   -283.4645

       N       E                     dE             d eps       ncg     rms          rms(c)
DAV:  15    -0.578483628861E+03    0.36630E-03   -0.11230E-03  1688   0.116E-01    0.487E-01
DAV:  16    -0.578483608428E+03    0.20433E-04   -0.35470E-04  1624   0.599E-02
   1 F= -.57848361E+03 E0= -.57848361E+03  d E =-.145332E-17
```

The transitions use 496 bands on a 3×3×3 mesh, and are amplified 500000 times. These are VASP's rows round the strongest, with the energy in eV on its own scale and ε₂ along xx, yy and zz, cut of the off-diagonal columns, which aren't used:

```
   3538.288261622560      1.021358152154      1.021358152151      2.134360941239
   3538.312747075619      1.262708639611      1.262708639607      1.738620514451
   3538.337232528678      1.281810139298      1.281810139294      1.064811855455
   3538.361717981737      1.185965839623      1.185965839619      0.737586886317
   3538.386203434796      1.441643868841      1.441643868837      1.181173309352
   3538.410688887855      2.138381403743      2.138381403736      2.209705521296
   3538.435174340914      2.504050381788      2.504050381779      2.874221341228
   3538.459659793974      2.022990236178      2.022990236172      2.578008371553
   3538.484145247033      1.302077133030      1.302077133026      2.002999149015
   3538.508630700092      0.935004079893      0.935004079890      1.749493992828
   3538.533116153151      0.739352615803      0.739352615800      1.443530067291
   3538.557601606210      0.548422817302      0.548422817301      0.885022182873
   3538.582087059269      0.591731087747      0.591731087745      0.467501433956
```

In the strongest row the mean of xx, yy and zz is 2.63, so before any further broadening σ = 3538.4 eV × (2.63/500000) × 579 Å³/(ħc = 1973.3 eV Å) = 0.546 Mb, as 1 Å² is 100 Mb. The table's scale differs from the bands' by a constant, and on theirs that row is at 14.22 eV.

With the PAW file's arbitrary constant, the hole changes the energy by (-578.484) − (-559.520) = -18.964 eV, and the lowest empty level is at 2.893 eV. So on the scale with that constant, which isn't the photon's energy, the transitions begin at -16.070 eV. This site stands for K1.

A hole in Nb1's 1s shell, on a 2×2×2 mesh. The settings with the hole are below, and then the last cycles without it and with it.

```
ENCUT = 450
LREAL = Auto
NBANDS = 171
ISMEAR = 0
SIGMA = 0.03
NELECT = 326.0
METAGGA = R2SCAN
ICORELEVEL = 2
CLNT = 3
CLN = 1
CLL = 0
CLZ = 1

       N       E                     dE             d eps       ncg     rms          rms(c)
DAV:   8    -0.559019427972E+03    0.10287E-03   -0.65594E-04  1528   0.112E-01    0.244E-01
DAV:   9    -0.559019465201E+03   -0.37229E-04   -0.39368E-04  1640   0.745E-02
   1 F= -.55901947E+03 E0= -.55901947E+03  d E =-.249563E-12
the core state eigenenergies are
  37-  1s -18895.6164  2s  -2660.5551  2p  -2380.6255  3s   -450.5814  3p   -357.7967
       3d   -205.8661

       N       E                     dE             d eps       ncg     rms          rms(c)
DAV:  18    -0.360076200257E+03    0.88328E-04   -0.17555E-04  1160   0.465E-02    0.175E-01
DAV:  19    -0.360076212885E+03   -0.12628E-04   -0.47381E-05   832   0.370E-02
   1 F= -.36007621E+03 E0= -.36007621E+03  d E =-.705548E-53
```

The transitions use 496 bands on a 3×3×3 mesh, and are amplified 1e+07 times. These are VASP's rows round the strongest, with the energy in eV on its own scale and ε₂ along xx, yy and zz, cut of the off-diagonal columns, which aren't used:

```
  18820.726973218585      0.621994475884      0.621994475882      1.225965935961
  18820.752123704420      0.538440014368      0.538440014366      1.249640015374
  18820.777274190252      0.570855029179      0.570855029177      1.164044858218
  18820.802424676087      0.685995122537      0.685995122535      1.062530461368
  18820.827575161922      0.871431582676      0.871431582674      0.976986221133
  18820.852725647757      1.080092250229      1.080092250226      0.895578336331
  18820.877876133593      1.175569457242      1.175569457238      0.852948141897
  18820.903026619428      1.012742542165      1.012742542161      0.879562419882
  18820.928177105263      0.669608033878      0.669608033876      0.887726129330
  18820.953327591098      0.407930818785      0.407930818783      0.798671681834
  18820.978478076930      0.350598979200      0.350598979199      0.740025569979
  18821.003628562765      0.404800567263      0.404800567262      0.816118599594
  18821.028779048600      0.434605005709      0.434605005707      0.892757312286
```

In the strongest row the mean of xx, yy and zz is 1.07, so before any further broadening σ = 18820.9 eV × (1.07/1e+07) × 579 Å³/(ħc = 1973.3 eV Å) = 0.059 Mb, as 1 Å² is 100 Mb. The table's scale differs from the bands' by a constant, and on theirs that row is at 17.10 eV.

With the PAW file's arbitrary constant, the hole changes the energy by (-360.076) − (-559.019) = 198.943 eV, and the lowest empty level is at 1.541 eV. So on the scale with that constant, which isn't the photon's energy, the transitions begin at 200.484 eV. This site stands for Nb1.

### KTaO3, a competing phase

Within 0.02 Å its space group is Pm-3m, and its cell of 5 atoms has these vectors in Å, which fix x, y and z: a₁ = (2.8156, 1.6256, 2.2987); a₂ = (-2.8156, 1.6256, 2.2987); a₃ = (0.0000, -3.2511, 2.2987). Each atom's number in VASP's tables for this cell (a supercell has its own), its site and its fractional coordinates are:

```
  1 O1    0.49718 0.99724 0.99724
  2 O1    0.99724 0.99724 0.49718
  3 O1    0.99724 0.49718 0.99724
  4 K1    0.49751 0.49751 0.49751
  5 Ta1   0.99752 0.99752 0.99752
```

(This table is printed above, under “NMR shieldings of K4TaNbVSbO12, polymorph S14”.)

Its holes are made in a supercell of 45 atoms, in which a hole's images lie at least 8.9 Å away. The electron leaves the cell, whose charge a uniform background cancels.

With this electronic permittivity, from r²SCAN for independent particles, the images' energy is 0.507 eV.

```
  frequency dependent      REAL DIELECTRIC FUNCTION (independent particle, no local field effects) density-density
     E(ev)        X           Y           Z
  ------------------------------------------------
    0.000000    4.939375    4.939375    4.939142
```

Only the diagonal is shown and used.

A hole in O1's 1s shell, on a 2×2×2 mesh. The settings with the hole are below, and then the last cycles without it and with it.

(This output is printed above, under “Core-level photoemission of K4TaNbVSbO12, polymorph S14”.)

The transitions use 496 bands on a 3×3×3 mesh, and are amplified 10000 times. These are VASP's rows round the strongest, with the energy in eV on its own scale and ε₂ along xx, yy and zz, cut of the off-diagonal columns, which aren't used:

```
    524.649916445514      0.765292836369      0.856444416412      0.649734735246
    524.672961980492      0.618849078986      0.802612650013      0.756934563870
    524.696007515470      0.526905309664      0.728229145969      0.863273651190
    524.719053050448      0.529589732512      0.770950209558      0.950665917154
    524.742098585427      0.743051850303      1.152441861102      1.154152247241
    524.765144120405      1.249118748315      1.905340572952      1.512856829173
    524.788189655383      1.812184282425      2.502911486347      1.746921131705
    524.811235190361      2.033193530504      2.332639478880      1.573246474908
    524.834280725340      1.879580573635      1.583148352463      1.184994110088
    524.857326260318      1.623819042984      1.001796024510      1.048481093971
    524.880371795296      1.412052467951      0.971539010094      1.273092359307
    524.903417330275      1.306225880533      1.309638836835      1.514374063694
    524.926462865253      1.362996976443      1.662114634150      1.478275476476
```

In the strongest row the mean of xx, yy and zz is 2.02, so before any further broadening σ = 524.8 eV × (2.02/10000) × 568 Å³/(ħc = 1973.3 eV Å) = 3.05 Mb, as 1 Å² is 100 Mb. The table's scale differs from the bands' by a constant, and on theirs that row is at 10.08 eV.

With the PAW file's arbitrary constant, the hole changes the energy by (-912.285) − (-783.346) = -128.939 eV, and the lowest empty level is at 2.747 eV. So on the scale with that constant, which isn't the photon's energy, the transitions begin at -126.192 eV. This site stands for O1.

A hole in K1's 1s shell, on a 2×2×2 mesh. The settings with the hole are below, and then the last cycles without it and with it.

```
ENCUT = 450
LREAL = Auto
NBANDS = 171
ISMEAR = 0
SIGMA = 0.03
NELECT = 326.0
METAGGA = R2SCAN
ICORELEVEL = 2
CLNT = 2
CLN = 1
CLL = 0
CLZ = 1

       N       E                     dE             d eps       ncg     rms          rms(c)
DAV:   6    -0.785962142383E+03    0.51076E-04   -0.15380E-03  3768   0.134E-01    0.845E-02
DAV:   7    -0.785962177469E+03   -0.35086E-04   -0.15066E-04  1950   0.422E-02
   1 F= -.78596218E+03 E0= -.78596218E+03  d E =-.864198E-17
the core state eigenenergies are
  28-  1s  -3551.6565  2s   -356.2009  2p   -283.1507

       N       E                     dE             d eps       ncg     rms          rms(c)
DAV:  26    -0.805256115261E+03    0.22871E-03   -0.87852E-04  3341   0.809E-02    0.108E+00
DAV:  27    -0.805256150356E+03   -0.35095E-04   -0.43512E-04  3176   0.725E-02
   1 F= -.80525615E+03 E0= -.80525615E+03  d E =-.128901E-32
```

The transitions use 496 bands on a 3×3×3 mesh, and are amplified 500000 times. These are VASP's rows round the strongest, with the energy in eV on its own scale and ε₂ along xx, yy and zz, cut of the off-diagonal columns, which aren't used:

```
   3538.757571552709      0.572564395206      0.476246483562      0.451827076059
   3538.782052378014      0.523617927963      0.401320618626      0.370598221463
   3538.806533203319      0.678962024216      0.596353923430      0.575833928200
   3538.831014028623      1.107754916047      1.116734274559      1.119036466786
   3538.855494853928      1.995564148533      2.099290180469      2.124719378036
   3538.879975679233      2.861210639482      3.059049288501      3.107898307831
   3538.904456504538      2.887807194064      3.148945045626      3.214695508097
   3538.928937329842      2.093820313550      2.336173046133      2.398326639092
   3538.953418155148      1.143929677113      1.303736488024      1.345096748485
   3538.977898980452      0.480164822244      0.567006404530      0.589225583661
   3539.002379805757      0.184582878772      0.264663131651      0.284472883571
   3539.026860631062      0.153822319683      0.285810097203      0.318421789274
   3539.051341456367      0.257974094990      0.418021751404      0.457996202277
```

In the strongest row the mean of xx, yy and zz is 3.08, so before any further broadening σ = 3538.9 eV × (3.08/500000) × 568 Å³/(ħc = 1973.3 eV Å) = 0.628 Mb, as 1 Å² is 100 Mb. The table's scale differs from the bands' by a constant, and on theirs that row is at 14.69 eV.

With the PAW file's arbitrary constant, the hole changes the energy by (-805.256) − (-785.962) = -19.294 eV, and the lowest empty level is at 3.166 eV. So on the scale with that constant, which isn't the photon's energy, the transitions begin at -16.128 eV. This site stands for K1.

### KVO3, a competing phase

Within 0.02 Å its space group is Pbcm, and its cell of 20 atoms has these vectors in Å, which fix x, y and z: a₁ = (-5.1106, 0.0000, 0.0000); a₂ = (0.0000, 0.0000, -5.6149); a₃ = (0.0000, -10.5763, 0.0000). Each atom's number in VASP's tables for this cell (a supercell has its own), its site and its fractional coordinates are:

(This output is printed above, under “NMR shieldings of K4TaNbVSbO12, polymorph S14”.)

(This table is printed above, under “NMR shieldings of K4TaNbVSbO12, polymorph S14”.)

Its holes are made in a supercell of 80 atoms, in which a hole's images lie at least 11.2 Å away. The electron leaves the cell, whose charge a uniform background cancels.

With this electronic permittivity, from r²SCAN for independent particles, the images' energy is 0.487 eV.

(This output is printed above, under “Core-level photoemission of K4TaNbVSbO12, polymorph S14”.)

A hole in O1's 1s shell, on a 2×2×2 mesh. The settings with the hole are below, and then the last cycles without it and with it.

(This output is printed above, under “Core-level photoemission of K4TaNbVSbO12, polymorph S14”.)

The transitions use 1020 bands on a 3×3×3 mesh, and are amplified 10000 times. These are VASP's rows round the strongest, with the energy in eV on its own scale and ε₂ along xx, yy and zz, cut of the off-diagonal columns, which aren't used:

```
    514.439291762099      0.000075247625      0.000000555001      0.004414923915
    514.463663835413      0.001186906348      0.000008105069      0.051223165785
    514.488035908728      0.012952909632      0.000081666138      0.371460551368
    514.512407982042      0.096764888830      0.000567888605      1.685016550679
    514.536780055357      0.485684479011      0.002688667173      4.785835892573
    514.561152128671      1.608227774148      0.008504439156      8.521987702972
    514.585524201986      3.464387367872      0.017669398920      9.533357301858
    514.609896275300      4.807808539832      0.023814377279      6.724692820117
    514.634268348614      4.268655590161      0.020640845280      3.012354442283
    514.658640421929      2.411795640308      0.011432801022      0.868789950820
    514.683012495243      0.863342602968      0.004026741063      0.165354726581
    514.707384568558      0.195069609386      0.000898059914      0.021551120915
    514.731756641872      0.027731575282      0.000126366302      0.001998453911
```

In the strongest row the mean of xx, yy and zz is 4.34, so before any further broadening σ = 514.6 eV × (4.34/10000) × 1214 Å³/(ħc = 1973.3 eV Å) = 13.7 Mb, as 1 Å² is 100 Mb. The table's scale differs from the bands' by a constant, and on theirs that row is at -0.12 eV.

With the PAW file's arbitrary constant, the hole changes the energy by (-934.555) − (-807.508) = -127.047 eV, and the lowest empty level is at -0.129 eV. So on the scale with that constant, which isn't the photon's energy, the transitions begin at -127.176 eV. This site stands for O1.

A hole in O2's 1s shell, on a 2×2×2 mesh. The settings with the hole are below, and then the last cycles without it and with it.

(This output is printed above, under “Core-level photoemission of K4TaNbVSbO12, polymorph S14”.)

The transitions use 1020 bands on a 3×3×3 mesh, and are amplified 10000 times. These are VASP's rows round the strongest, with the energy in eV on its own scale and ε₂ along xx, yy and zz, cut of the off-diagonal columns, which aren't used:

```
    514.362770197370      0.000000031483      0.000000066188      0.001474920377
    514.387129037040      0.000000445489      0.000000936512      0.021091941415
    514.411487876711      0.000003922589      0.000008245281      0.187684652493
    514.435846716382      0.000021556786      0.000045292629      1.039218454134
    514.460205556053      0.000076617392      0.000160284027      3.580572397930
    514.484564395723      0.000245013160      0.000495451580      7.676569653646
    514.508923235394      0.001668043356      0.003187598906     10.241243039751
    514.533282075065      0.015091742997      0.028461854747      8.501803380918
    514.557640914736      0.095497245406      0.179803502723      4.391899259662
    514.581999754407      0.382478077693      0.719730875639      1.412190656047
    514.606358594077      0.961066455467      1.807659370130      0.283654294055
    514.630717433748      1.513628974484      2.845725492389      0.037293735937
    514.655076273419      1.493586027752      2.806883940205      0.004968541345
```

In the strongest row the mean of xx, yy and zz is 3.42, so before any further broadening σ = 514.5 eV × (3.42/10000) × 1214 Å³/(ħc = 1973.3 eV Å) = 10.8 Mb, as 1 Å² is 100 Mb. The table's scale differs from the bands' by a constant, and on theirs that row is at -0.20 eV.

With the PAW file's arbitrary constant, the hole changes the energy by (-934.408) − (-807.506) = -126.901 eV, and the lowest empty level is at -0.193 eV. So on the scale with that constant, which isn't the photon's energy, the transitions begin at -127.095 eV. This site stands for O2.

A hole in O3's 1s shell, on a 2×2×2 mesh. The settings with the hole are below, and then the last cycles without it and with it.

(This output is printed above, under “Core-level photoemission of K4TaNbVSbO12, polymorph S14”.)

The transitions use 1020 bands on a 3×3×3 mesh, and are amplified 10000 times. These are VASP's rows round the strongest, with the energy in eV on its own scale and ε₂ along xx, yy and zz, cut of the off-diagonal columns, which aren't used:

```
    517.286233200530      0.075176837191      0.209934130696      0.244109450002
    517.310374633076      0.070583773148      0.299105272479      0.268130839926
    517.334516065623      0.053484769059      0.474260431414      0.343531030411
    517.358657498170      0.032400023893      0.883413305223      0.576270125675
    517.382798930717      0.018055909443      1.653649394572      1.049760555262
    517.406940363263      0.013538141739      2.597142602935      1.634245896987
    517.431081795810      0.015909510350      3.060915656910      1.913234007308
    517.455223228357      0.028104512988      2.529612490765      1.575413574111
    517.479364660903      0.070003434048      1.408819589520      0.889976164307
    517.503506093450      0.154742819453      0.531491578399      0.384187748582
    517.527647525997      0.238019998776      0.165629604454      0.210612972788
    517.551788958544      0.245884580712      0.075962155797      0.178392676284
    517.575930391090      0.176533579823      0.047137449972      0.129169917129
```

In the strongest row the mean of xx, yy and zz is 1.66, so before any further broadening σ = 517.4 eV × (1.66/10000) × 1214 Å³/(ħc = 1973.3 eV Å) = 5.29 Mb, as 1 Å² is 100 Mb. The table's scale differs from the bands' by a constant, and on theirs that row is at 2.73 eV.

With the PAW file's arbitrary constant, the hole changes the energy by (-933.803) − (-807.486) = -126.317 eV, and the lowest empty level is at 0.412 eV. So on the scale with that constant, which isn't the photon's energy, the transitions begin at -125.904 eV. This site stands for O3.

A hole in K1's 1s shell, on a 2×2×2 mesh. The settings with the hole are below, and then the last cycles without it and with it.

```
ENCUT = 450
LREAL = Auto
NBANDS = 301
ISMEAR = 0
SIGMA = 0.03
NELECT = 578.0
METAGGA = R2SCAN
ICORELEVEL = 2
CLNT = 2
CLN = 1
CLL = 0
CLZ = 1

       N       E                     dE             d eps       ncg     rms          rms(c)
DAV:   9    -0.810039169304E+03   -0.98718E-04   -0.15944E-03  5160   0.122E-01    0.967E-02
DAV:  10    -0.810039176997E+03   -0.76924E-05   -0.13510E-04  2625   0.418E-02
   1 F= -.81003918E+03 E0= -.81003918E+03  d E =-.262488E-16
the core state eigenenergies are
  49-  1s  -3553.9472  2s   -358.4592  2p   -285.4124

       N       E                     dE             d eps       ncg     rms          rms(c)
DAV:  15    -0.826670548247E+03   -0.29118E-03   -0.24763E-03  4935   0.118E-01    0.869E-01
DAV:  16    -0.826670509925E+03    0.38322E-04   -0.58873E-04  4155   0.608E-02
   1 F= -.82667051E+03 E0= -.82667051E+03  d E =-.155335E-15
```

The transitions use 1020 bands on a 3×3×3 mesh, and are amplified 500000 times. These are VASP's rows round the strongest, with the energy in eV on its own scale and ε₂ along xx, yy and zz, cut of the off-diagonal columns, which aren't used:

```
   3531.437562214536      0.290803307757      0.200849726113      0.222154162469
   3531.462187175986      0.284056162854      0.112397758284      0.195452584775
   3531.486812137437      0.226969030477      0.075819597101      0.197364614795
   3531.511437098887      0.204670922434      0.083577638770      0.358144270184
   3531.536062060337      0.261777794650      0.132672518438      0.676426195803
   3531.560687021787      0.340324482677      0.196799612322      0.955821012003
   3531.585311983237      0.367082786035      0.218069396109      1.063764174282
   3531.609936944688      0.336492087745      0.181838038399      1.052335769646
   3531.634561906138      0.275437429646      0.139929940575      0.968171913084
   3531.659186867588      0.211006376884      0.124137515967      0.927628916049
   3531.683811829038      0.170476905775      0.122132385435      1.050279129839
   3531.708436790489      0.153407720361      0.132659882564      1.199184614803
   3531.733061751939      0.131493384574      0.172080411611      1.249698591325
```

In the strongest row the mean of xx, yy and zz is 0.55, so before any further broadening σ = 3531.6 eV × (0.55/500000) × 1214 Å³/(ħc = 1973.3 eV Å) = 0.239 Mb, as 1 Å² is 100 Mb. The table's scale differs from the bands' by a constant, and on theirs that row is at 7.37 eV.

With the PAW file's arbitrary constant, the hole changes the energy by (-826.671) − (-810.039) = -16.631 eV, and the lowest empty level is at 1.455 eV. So on the scale with that constant, which isn't the photon's energy, the transitions begin at -15.176 eV. This site stands for K1.

A hole in V1's 1s shell, on a 2×2×2 mesh. The settings with the hole are below, and then the last cycles without it and with it.

```
ENCUT = 450
LREAL = Auto
NBANDS = 301
ISMEAR = 0
SIGMA = 0.03
NELECT = 578.0
METAGGA = R2SCAN
ICORELEVEL = 2
CLNT = 3
CLN = 1
CLL = 0
CLZ = 1

       N       E                     dE             d eps       ncg     rms          rms(c)
DAV:   8    -0.809775939194E+03    0.32986E-03   -0.53271E-03  6060   0.278E-01    0.973E-02
DAV:   9    -0.809775993456E+03   -0.54262E-04   -0.61039E-04  4245   0.827E-02
   1 F= -.80977599E+03 E0= -.80977599E+03  d E =-.513624E-11
the core state eigenenergies are
  65-  1s  -5407.1791  2s   -613.4225  2p   -514.5745

       N       E                     dE             d eps       ncg     rms          rms(c)
DAV:  15    -0.955187910884E+03    0.81410E-04   -0.12586E-04  2700   0.548E-02    0.591E-02
DAV:  16    -0.955187898853E+03    0.12030E-04   -0.18248E-04  3180   0.492E-02
   1 F= -.95518790E+03 E0= -.95518790E+03  d E =-.389291E-23
```

The transitions use 1020 bands on a 3×3×3 mesh, and are amplified 1e+06 times. These are VASP's rows round the strongest, with the energy in eV on its own scale and ε₂ along xx, yy and zz, cut of the off-diagonal columns, which aren't used:

```
   5359.954359208999      0.000240246476      0.000083378655      0.000000000699
   5359.980608696191      0.004207789132      0.001454505462      0.000000019766
   5360.006858183383      0.043880488441      0.015118532868      0.000000322224
   5360.033107670575      0.276085409805      0.094707316951      0.000003027709
   5360.059357157767      1.062359629743      0.362490579565      0.000016397506
   5360.085606644960      2.523949975489      0.856242021670      0.000051185873
   5360.111856132152      3.707080854857      1.250731481505      0.000092094106
   5360.138105619344      3.340686614058      1.121953490402      0.000095504501
   5360.164355106535      1.823142657547      0.610188258786      0.000057085660
   5360.190604593728      0.594210978576      0.198402579625      0.000019667190
   5360.216854080920      0.114315110048      0.038109077488      0.000003905446
   5360.243103568112      0.012870137444      0.004286191938      0.000000447006
   5360.269353055304      0.000843097393      0.000280600662      0.000000029490
```

In the strongest row the mean of xx, yy and zz is 1.65, so before any further broadening σ = 5360.1 eV × (1.65/1e+06) × 1214 Å³/(ħc = 1973.3 eV Å) = 0.545 Mb, as 1 Å² is 100 Mb. The table's scale differs from the bands' by a constant, and on theirs that row is at 0.79 eV.

With the PAW file's arbitrary constant, the hole changes the energy by (-955.188) − (-809.776) = -145.412 eV, and the lowest empty level is at -1.115 eV. So on the scale with that constant, which isn't the photon's energy, the transitions begin at -146.527 eV. This site stands for V1.

### KSbO3, a competing phase

Within 0.02 Å its space group is Pn-3, and its cell of 60 atoms has these vectors in Å, which fix x, y and z: a₁ = (9.5922, 0.0000, 0.0000); a₂ = (0.0000, 9.5922, 0.0000); a₃ = (0.0000, 0.0000, 9.5922). Each atom's number in VASP's tables for this cell (a supercell has its own), its site and its fractional coordinates are:

(This output is printed above, under “NMR shieldings of K4TaNbVSbO12, polymorph S14”.)

(This table is printed above, under “NMR shieldings of K4TaNbVSbO12, polymorph S14”.)

Its holes are made in a supercell of 60 atoms, in which a hole's images lie at least 9.6 Å away. The electron leaves the cell, whose charge a uniform background cancels.

With this electronic permittivity, from r²SCAN for independent particles, the images' energy is 0.645 eV.

(This output is printed above, under “Core-level photoemission of K4TaNbVSbO12, polymorph S14”.)

A hole in O2's 1s shell, on a 2×2×2 mesh. The settings with the hole are below, and then the last cycles without it and with it.

(This output is printed above, under “Core-level photoemission of K4TaNbVSbO12, polymorph S14”.)

The transitions use 688 bands on a 3×3×3 mesh, and are amplified 10000 times. These are VASP's rows round the strongest, with the energy in eV on its own scale and ε₂ along xx, yy and zz, cut of the off-diagonal columns, which aren't used:

```
    519.997701181701      0.412078015709      1.670466467692      0.008743007891
    520.018327684410      0.342178584629      1.024179984175      0.004692932845
    520.038954187118      0.264483471037      0.720799607752      0.008536106583
    520.059580689826      0.265154297486      1.078330332519      0.021894095587
    520.080207192535      0.382641425501      2.255297370980      0.042892219529
    520.100833695243      0.528253750617      3.838507663291      0.060304956661
    520.121460197951      0.557868066672      4.747176260537      0.060577074746
    520.142086700660      0.429113225489      4.202187922014      0.043463838219
    520.162713203368      0.238442684887      2.656728429334      0.022277566663
    520.183339706076      0.095574406373      1.199036480036      0.008159574668
    520.203966208784      0.027626909098      0.386200282200      0.002148266295
    520.224592711493      0.005837125850      0.088759417592      0.000511553080
    520.245219214201      0.001427140991      0.014620763557      0.000744865718
```

In the strongest row the mean of xx, yy and zz is 1.79, so before any further broadening σ = 520.1 eV × (1.79/10000) × 883 Å³/(ħc = 1973.3 eV Å) = 4.16 Mb, as 1 Å² is 100 Mb. The table's scale differs from the bands' by a constant, and on theirs that row is at 5.42 eV.

With the PAW file's arbitrary constant, the hole changes the energy by (-833.636) − (-703.784) = -129.852 eV, and the lowest empty level is at 3.717 eV. So on the scale with that constant, which isn't the photon's energy, the transitions begin at -126.135 eV. This site stands for O1, O2.

A hole in K1's 1s shell, on a 2×2×2 mesh. The settings with the hole are below, and then the last cycles without it and with it.

```
ENCUT = 450
LREAL = Auto
NBANDS = 190
ISMEAR = 0
SIGMA = 0.03
NELECT = 362.0
METAGGA = R2SCAN
ICORELEVEL = 2
CLNT = 2
CLN = 1
CLL = 0
CLZ = 1

       N       E                     dE             d eps       ncg     rms          rms(c)
DAV:   7    -0.706410630000E+03   -0.13150E-03   -0.50404E-04  1376   0.687E-02    0.238E-02
DAV:   8    -0.706410667237E+03   -0.37237E-04   -0.51110E-05   960   0.367E-02
   1 F= -.70641067E+03 E0= -.70641067E+03  d E =-.692141E-23
the core state eigenenergies are
  37-  1s  -3550.5241  2s   -355.0793  2p   -282.0280

       N       E                     dE             d eps       ncg     rms          rms(c)
DAV:  14    -0.726599054827E+03    0.62114E-03   -0.18576E-03  1888   0.138E-01    0.138E-01
DAV:  15    -0.726599072933E+03   -0.18106E-04   -0.55955E-04  1696   0.672E-02
   1 F= -.72659907E+03 E0= -.72659907E+03  d E =-.102045E-22
```

The transitions use 688 bands on a 3×3×3 mesh, and are amplified 500000 times. These are VASP's rows round the strongest, with the energy in eV on its own scale and ε₂ along xx, yy and zz, cut of the off-diagonal columns, which aren't used:

```
   3532.229578618962      0.074449835920      0.074449835920      0.074449835920
   3532.254038416627      0.181970518264      0.181970518264      0.181970518264
   3532.278498214291      0.381305464339      0.381305464339      0.381305464339
   3532.302958011956      0.617599184969      0.617599184969      0.617599184969
   3532.327417809620      0.865347263077      0.865347263077      0.865347263077
   3532.351877607285      1.132611451787      1.132611451787      1.132611451787
   3532.376337404949      1.244352412526      1.244352412526      1.244352412526
   3532.400797202614      1.010181487152      1.010181487152      1.010181487152
   3532.425257000279      0.593837405252      0.593837405252      0.593837405252
   3532.449716797943      0.287581633915      0.287581633915      0.287581633915
   3532.474176595608      0.149651075534      0.149651075534      0.149651075534
   3532.498636393273      0.086741249520      0.086741249520      0.086741249520
   3532.523096190937      0.043004466407      0.043004466407      0.043004466407
```

In the strongest row the mean of xx, yy and zz is 1.24, so before any further broadening σ = 3532.4 eV × (1.24/500000) × 883 Å³/(ħc = 1973.3 eV Å) = 0.393 Mb, as 1 Å² is 100 Mb. The table's scale differs from the bands' by a constant, and on theirs that row is at 8.17 eV.

With the PAW file's arbitrary constant, the hole changes the energy by (-726.599) − (-706.411) = -20.188 eV, and the lowest empty level is at 4.068 eV. So on the scale with that constant, which isn't the photon's energy, the transitions begin at -16.120 eV. This site stands for K1.

A hole in K2's 1s shell, on a 2×2×2 mesh. The settings with the hole are below, and then the last cycles without it and with it.

```
ENCUT = 450
LREAL = Auto
NBANDS = 190
ISMEAR = 0
SIGMA = 0.03
NELECT = 362.0
METAGGA = R2SCAN
ICORELEVEL = 2
CLNT = 2
CLN = 1
CLL = 0
CLZ = 1

       N       E                     dE             d eps       ncg     rms          rms(c)
DAV:   7    -0.706337523606E+03   -0.67613E-04   -0.35575E-04  1360   0.698E-02    0.177E-02
DAV:   8    -0.706337566530E+03   -0.42924E-04   -0.86491E-05   960   0.437E-02
   1 F= -.70633757E+03 E0= -.70633757E+03  d E =-.376465E-20
the core state eigenenergies are
  37-  1s  -3551.4964  2s   -356.0159  2p   -282.9682

       N       E                     dE             d eps       ncg     rms          rms(c)
DAV:  15    -0.725445980688E+03   -0.50796E-04   -0.13321E-03  1752   0.124E-01    0.770E-02
DAV:  16    -0.725446005575E+03   -0.24887E-04   -0.28548E-04  1520   0.476E-02
   1 F= -.72544601E+03 E0= -.72544601E+03  d E =-.991900E-12
```

The transitions use 688 bands on a 3×3×3 mesh, and are amplified 500000 times. These are VASP's rows round the strongest, with the energy in eV on its own scale and ε₂ along xx, yy and zz, cut of the off-diagonal columns, which aren't used:

```
   3533.422294886774      0.087702457788      0.087702457788      0.087702457788
   3533.446822307735      0.209553498894      0.209553498894      0.209553498894
   3533.471349728696      0.362644287448      0.362644287448      0.362644287448
   3533.495877149658      0.465161977106      0.465161977106      0.465161977106
   3533.520404570619      0.543708776056      0.543708776056      0.543708776056
   3533.544931991580      0.675687561510      0.675687561510      0.675687561510
   3533.569459412542      0.783581565060      0.783581565060      0.783581565060
   3533.593986833503      0.695797876609      0.695797876609      0.695797876609
   3533.618514254464      0.427360119695      0.427360119695      0.427360119695
   3533.643041675425      0.176664793104      0.176664793104      0.176664793104
   3533.667569096387      0.056217805037      0.056217805037      0.056217805037
   3533.692096517348      0.028044639018      0.028044639018      0.028044639018
   3533.716623938309      0.029859768004      0.029859768004      0.029859768004
```

In the strongest row the mean of xx, yy and zz is 0.784, so before any further broadening σ = 3533.6 eV × (0.784/500000) × 883 Å³/(ħc = 1973.3 eV Å) = 0.248 Mb, as 1 Å² is 100 Mb. The table's scale differs from the bands' by a constant, and on theirs that row is at 9.36 eV.

With the PAW file's arbitrary constant, the hole changes the energy by (-725.446) − (-706.338) = -19.108 eV, and the lowest empty level is at 4.017 eV. So on the scale with that constant, which isn't the photon's energy, the transitions begin at -15.092 eV. This site stands for K2.

A hole in Sb1's 1s shell, on a 2×2×2 mesh. The settings with the hole are below, and then the last cycles without it and with it.

```
ENCUT = 450
LREAL = Auto
NBANDS = 194
ISMEAR = 0
SIGMA = 0.03
NELECT = 370.0
METAGGA = R2SCAN
ICORELEVEL = 2
CLNT = 3
CLN = 1
CLL = 0
CLZ = 1

       N       E                     dE             d eps       ncg     rms          rms(c)
DAV:   7    -0.703665978544E+03   -0.79731E-04   -0.21507E-04  2448   0.479E-02    0.311E-02
DAV:   8    -0.703665986483E+03   -0.79389E-05   -0.36880E-05  1776   0.669E-02
   1 F= -.70366599E+03 E0= -.70366599E+03  d E =-.534455E-11
the core state eigenenergies are
  49-  1s -30412.9367  2s  -4648.2318  2p  -4178.5530  3s   -917.2303  3p   -762.9188
       3d   -527.5540  4s   -150.4259  4p   -102.6789

       N       E                     dE             d eps       ncg     rms          rms(c)
DAV:  14    -0.468756207111E+03    0.16628E-03   -0.12702E-03  3912   0.146E-01    0.827E-02
DAV:  15    -0.468756224823E+03   -0.17712E-04   -0.35149E-04  3408   0.624E-02
   1 F= -.46875622E+03 E0= -.46875622E+03  d E =-.601100E-22
```

The transitions use 688 bands on a 3×3×3 mesh, and are amplified 4e+07 times. These are VASP's rows round the strongest, with the energy in eV on its own scale and ε₂ along xx, yy and zz, cut of the off-diagonal columns, which aren't used:

```
  30306.344843964122      5.336609970233      4.000901844411      4.257684354580
  30306.369707163441      4.655928648823      3.468093662038      2.949129412112
  30306.394570362761      4.423398510617      3.319980377721      1.504814621683
  30306.419433562081      5.753809820269      4.365451163897      0.906072532702
  30306.444296761405      8.913063012941      6.192003202944      1.157728874427
  30306.469159960725     12.257606512515      7.759513880236      1.991960283541
  30306.494023160045     12.551289992677      7.664566203201      3.009919561829
  30306.518886359365      9.076609102813      5.751515643461      3.987373253302
  30306.543749558685      5.244711188405      3.943432744005      5.292375292811
  30306.568612758005      3.602437784908      3.385783915690      6.614655805000
  30306.593475957325      3.544643360676      3.438342711118      6.808343102027
  30306.618339156645      3.965541224772      3.817993723386      5.666425117804
  30306.643202355968      4.443158500905      4.893982989010      3.937031633526
```

In the strongest row the mean of xx, yy and zz is 7.74, so before any further broadening σ = 30306.5 eV × (7.74/4e+07) × 883 Å³/(ħc = 1973.3 eV Å) = 0.262 Mb, as 1 Å² is 100 Mb. The table's scale differs from the bands' by a constant, and on theirs that row is at 8.07 eV.

With the PAW file's arbitrary constant, the hole changes the energy by (-468.756) − (-703.666) = 234.910 eV, and the lowest empty level is at 3.123 eV. So on the scale with that constant, which isn't the photon's energy, the transitions begin at 238.033 eV. This site stands for Sb1.

### The spectra

Each is the mean over directions and sites, broadened by a Gaussian of 0.7 eV and a Lorentzian of 0.4 eV. Energies are counted from where the reference's curve first reaches half its greatest height. Two crystals' maxima need not be the same features. So the reference's whole curve is moved, in steps of 0.01 eV up to 4 either way, and scaled, until it fits the other best by least squares, leaving out the last 4 eV. The misfit is the root mean square of what is left, as a share of the curve's own, and the shift is given only where that is under 15%. Transitions are kept up to 20 eV above the lowest empty level, or until bands run out, so an edge with weak low states ends soon after its main peak. A charged cell's images would raise a tightly bound final state by their energy and lower a free one by as much, so they aren't corrected for. The error bar is the largest of the difference between two crystals' image energies, the fit's own uncertainty, taken as half the range of shifts whose misfit is within a tenth of the best, and the spectra's step of 0.05 eV. Ta's edge in K4TaNbVSbO12 wasn't calculated. In S39 these sites' edges stand in for their element's other sites: O6, O12, O16 and O21 (of 24 sites); K1, K9, K11 and K12 (of 12 sites); V2 (of 3 sites); Nb2 and Nb3 (of 3 sites); Sb2 and Sb3 (of 3 sites). Transitions were kept up to at most 20 eV above the lowest empty level, and these curves end within 1 eV of their highest point: V's in K4TaNbVSbO12 (S14). So their main peak may be missing from the maxima, and a zero that one of them sets is only at half the height that it had reached.

#### O

The curves' zero, the half height of KNbO3's, lies at -125.97 eV on the scale with the file's constant. The cross-sections are in Mb per atom.

| Energy (eV) | K4TaNbVSbO12 (S14) | KNbO3 | KTaO3 | KVO3 | KSbO3 |
| --- | --- | --- | --- | --- | --- |
| -4.25 | 0.00491 | 0.00406 | 0.00188 | 0.0118 | 0.00332 |
| -4.00 | 0.00585 | 0.00469 | 0.00249 | 0.014 | 0.00409 |
| -3.75 | 0.00701 | 0.00535 | 0.0032 | 0.0165 | 0.00467 |
| -3.50 | 0.00833 | 0.00614 | 0.00374 | 0.02 | 0.00539 |
| -3.25 | 0.00994 | 0.00705 | 0.00438 | 0.0244 | 0.00624 |
| -3.00 | 0.0121 | 0.00821 | 0.00502 | 0.0306 | 0.00727 |
| -2.75 | 0.0151 | 0.0097 | 0.00572 | 0.0394 | 0.00838 |
| -2.50 | 0.02 | 0.0117 | 0.00656 | 0.0539 | 0.00967 |
| -2.25 | 0.029 | 0.0143 | 0.00759 | 0.0813 | 0.0112 |
| -2.00 | 0.0488 | 0.018 | 0.00884 | 0.144 | 0.0132 |
| -1.75 | 0.0927 | 0.0233 | 0.0105 | 0.289 | 0.0158 |
| -1.50 | 0.165 | 0.0316 | 0.0125 | 0.548 | 0.0193 |
| -1.25 | 0.228 | 0.0465 | 0.0154 | 0.8 | 0.0241 |
| -1.00 | 0.238 | 0.0781 | 0.0196 | 0.827 | 0.0315 |
| -0.75 | 0.21 | 0.146 | 0.0264 | 0.653 | 0.044 |
| -0.50 | 0.198 | 0.268 | 0.0384 | 0.548 | 0.0679 |
| -0.25 | 0.234 | 0.424 | 0.0621 | 0.667 | 0.115 |
| +0.00 | 0.329 | 0.547 | 0.109 | 0.906 | 0.198 |
| +0.25 | 0.461 | 0.607 | 0.186 | 1.04 | 0.318 |
| +0.50 | 0.599 | 0.648 | 0.283 | 1 | 0.464 |
| +0.75 | 0.696 | 0.679 | 0.397 | 0.916 | 0.655 |
| +1.00 | 0.71 | 0.655 | 0.541 | 0.848 | 0.904 |
| +1.25 | 0.655 | 0.567 | 0.685 | 0.777 | 1.1 |
| +1.50 | 0.584 | 0.454 | 0.761 | 0.689 | 1.08 |
| +1.75 | 0.525 | 0.347 | 0.743 | 0.609 | 0.866 |
| +2.00 | 0.464 | 0.265 | 0.656 | 0.569 | 0.631 |
| +2.25 | 0.384 | 0.214 | 0.534 | 0.558 | 0.494 |
| +2.50 | 0.296 | 0.198 | 0.412 | 0.53 | 0.442 |
| +2.75 | 0.224 | 0.216 | 0.309 | 0.45 | 0.41 |
| +3.00 | 0.18 | 0.267 | 0.234 | 0.336 | 0.357 |
| +3.25 | 0.164 | 0.342 | 0.188 | 0.235 | 0.292 |
| +3.50 | 0.166 | 0.429 | 0.165 | 0.171 | 0.249 |
| +3.75 | 0.182 | 0.51 | 0.152 | 0.133 | 0.254 |
| +4.00 | 0.212 | 0.554 | 0.147 | 0.108 | 0.296 |
| +4.25 | 0.258 | 0.562 | 0.164 | 0.101 | 0.336 |
| +4.50 | 0.316 | 0.575 | 0.224 | 0.113 | 0.366 |
| +4.75 | 0.38 | 0.612 | 0.337 | 0.142 | 0.428 |
| +5.00 | 0.438 | 0.634 | 0.464 | 0.186 | 0.557 |
| +5.25 | 0.48 | 0.626 | 0.549 | 0.25 | 0.769 |
| +5.50 | 0.52 | 0.621 | 0.601 | 0.328 | 1.06 |
| +5.75 | 0.598 | 0.644 | 0.683 | 0.412 | 1.35 |
| +6.00 | 0.744 | 0.707 | 0.817 | 0.497 | 1.52 |
| +6.25 | 0.943 | 0.808 | 0.961 | 0.575 | 1.5 |
| +6.50 | 1.14 | 0.932 | 1.09 | 0.615 | 1.37 |
| +6.75 | 1.27 | 1.05 | 1.24 | 0.605 | 1.23 |
| +7.00 | 1.3 | 1.09 | 1.39 | 0.58 | 1.1 |
| +7.25 | 1.27 | 1.03 | 1.46 | 0.575 | 0.994 |
| +7.50 | 1.2 | 0.909 | 1.39 | 0.589 | 0.924 |
| +7.75 | 1.1 | 0.79 | 1.23 | 0.606 | 0.91 |
| +8.00 | 0.995 | 0.707 | 1.07 | 0.613 | 0.94 |
| +8.25 | 0.923 | 0.667 | 0.956 | 0.612 | 0.977 |
| +8.50 | 0.887 | 0.683 | 0.913 | 0.609 | 0.99 |
| +8.75 | 0.862 | 0.742 | 0.937 | 0.603 | 0.953 |
| +9.00 | 0.818 | 0.771 | 0.964 | 0.587 | 0.856 |
| +9.25 | 0.75 | 0.709 | 0.921 | 0.562 | 0.741 |
| +9.50 | 0.672 | 0.576 | 0.802 | 0.531 | 0.657 |
| +9.75 | 0.599 | 0.445 | 0.653 | 0.498 | 0.612 |
| +10.00 | 0.542 | 0.351 | 0.528 | 0.463 | 0.574 |
| +10.25 | 0.504 | 0.283 | 0.439 | 0.433 | 0.516 |
| +10.50 | 0.473 | 0.232 | 0.362 | 0.424 | 0.445 |
| +10.75 | 0.435 | 0.215 | 0.292 | 0.44 | 0.385 |
| +11.00 | 0.393 | 0.249 | 0.264 | 0.472 | 0.344 |
| +11.25 | 0.367 | 0.314 | 0.3 | 0.506 | 0.316 |
| +11.50 | 0.383 | 0.376 | 0.39 | 0.532 | 0.291 |
| +11.75 | 0.444 | 0.428 | 0.508 | 0.554 | 0.269 |
| +12.00 | 0.526 | 0.482 | 0.629 | 0.585 | 0.255 |
| +12.25 | 0.592 | 0.536 | 0.705 | 0.604 | 0.25 |
| +12.50 | 0.624 | 0.581 | 0.7 | 0.588 | 0.246 |
| +12.75 | 0.618 | 0.629 | 0.66 | 0.556 | 0.234 |
| +13.00 | 0.589 | 0.701 | 0.656 | 0.534 | 0.219 |
| +13.25 | 0.549 | 0.796 | 0.684 | 0.517 | 0.203 |
| +13.50 | 0.51 | 0.865 | 0.686 | 0.496 | 0.189 |
| +13.75 | 0.476 | 0.862 | 0.638 | 0.473 | 0.179 |
| +14.00 | 0.443 | 0.789 | 0.568 | 0.451 | 0.174 |
| +14.25 | 0.415 | 0.684 | 0.518 | 0.429 | 0.173 |
| +14.50 | 0.397 | 0.58 | 0.497 | 0.407 | 0.175 |
| +14.75 | 0.389 | 0.485 | 0.475 | 0.386 | 0.178 |
| +15.00 | 0.38 | 0.398 | 0.424 | 0.367 | 0.189 |
| +15.25 | 0.364 | 0.322 | 0.356 | 0.345 | 0.21 |
| +15.50 | 0.341 | 0.263 | 0.29 | 0.32 | 0.237 |
| +15.75 | 0.314 | 0.224 | 0.233 | 0.295 | 0.266 |
| +16.00 | 0.286 | 0.209 | 0.191 | 0.274 | 0.301 |
| +16.25 | 0.26 | 0.208 | 0.166 | 0.259 | 0.346 |
| +16.50 | 0.238 | 0.209 | 0.155 | 0.249 | 0.387 |
| +16.75 | 0.224 | 0.207 | 0.15 | 0.241 | 0.413 |
| +17.00 | 0.22 | 0.197 | 0.142 | 0.232 | 0.435 |
| +17.25 | 0.228 | 0.181 | 0.13 | 0.219 | 0.481 |
| +17.50 | 0.248 | 0.167 | 0.121 | 0.209 | 0.566 |
| +17.75 |  | 0.164 | 0.119 |  | 0.664 |
| +18.00 |  | 0.174 | 0.124 |  | 0.717 |
| +18.25 |  | 0.194 | 0.135 |  | 0.697 |
| +18.50 |  |  | 0.155 |  | 0.627 |

#### K

The curves' zero, the half height of KNbO3's, lies at -9.07 eV on the scale with the file's constant. The cross-sections are in Mb per atom.

| Energy (eV) | K4TaNbVSbO12 (S14) | KNbO3 | KTaO3 | KVO3 | KSbO3 |
| --- | --- | --- | --- | --- | --- |
| -10.40 | 0 | 0 | 0 | 0 | 0 |
| -10.15 | 0 | 0 | 0 | 0 | 0 |
| -9.90 | 0 | 0 | 0 | 0 | 0 |
| -9.65 | 0 | 0 | 0 | 0 | 0 |
| -9.40 | 0 | 0 | 0 | 0 | 0 |
| -9.15 | 0 | 0 | 0 | 0 | 0.000127 |
| -8.90 | 0 | 0 | 0 | 0 | 0.000177 |
| -8.65 | 0 | 0 | 0 | 0 | 0.000219 |
| -8.40 | 0 | 0 | 0 | 0.000123 | 0.000256 |
| -8.15 | 0.000215 | 0 | 0 | 0.000146 | 0.000298 |
| -7.90 | 0.000392 | 0 | 0 | 0.000174 | 0.000348 |
| -7.65 | 0.000763 | 0 | 0 | 0.000216 | 0.000415 |
| -7.40 | 0.00134 | 0 | 0 | 0.00029 | 0.000525 |
| -7.15 | 0.00186 | 0.000209 | 0 | 0.000396 | 0.000666 |
| -6.90 | 0.00203 | 0.000325 | 0 | 0.000614 | 0.000891 |
| -6.65 | 0.00186 | 0.00051 | 0.000254 | 0.00106 | 0.00124 |
| -6.40 | 0.00165 | 0.000762 | 0.000395 | 0.00187 | 0.00182 |
| -6.15 | 0.00159 | 0.0011 | 0.000574 | 0.00309 | 0.00288 |
| -5.90 | 0.00169 | 0.0016 | 0.000806 | 0.00441 | 0.00489 |
| -5.65 | 0.00186 | 0.00228 | 0.00115 | 0.00545 | 0.00817 |
| -5.40 | 0.0021 | 0.00303 | 0.00167 | 0.00607 | 0.0121 |
| -5.15 | 0.00251 | 0.00382 | 0.00229 | 0.00622 | 0.0154 |
| -4.90 | 0.00316 | 0.00454 | 0.00287 | 0.00618 | 0.0168 |
| -4.65 | 0.00366 | 0.00492 | 0.00349 | 0.00654 | 0.0163 |
| -4.40 | 0.00355 | 0.00474 | 0.0043 | 0.00742 | 0.0152 |
| -4.15 | 0.00297 | 0.00419 | 0.00512 | 0.00853 | 0.0153 |
| -3.90 | 0.0025 | 0.00359 | 0.00555 | 0.00987 | 0.0177 |
| -3.65 | 0.00246 | 0.00326 | 0.00541 | 0.0113 | 0.0227 |
| -3.40 | 0.00282 | 0.00355 | 0.00491 | 0.0123 | 0.0298 |
| -3.15 | 0.00332 | 0.00443 | 0.00446 | 0.0129 | 0.0354 |
| -2.90 | 0.00378 | 0.00544 | 0.00427 | 0.013 | 0.0342 |
| -2.65 | 0.00438 | 0.00634 | 0.00452 | 0.0126 | 0.027 |
| -2.40 | 0.00547 | 0.00758 | 0.00547 | 0.0127 | 0.0209 |
| -2.15 | 0.00726 | 0.00946 | 0.00723 | 0.0154 | 0.0204 |
| -1.90 | 0.00978 | 0.012 | 0.00992 | 0.0225 | 0.0261 |
| -1.65 | 0.0132 | 0.0158 | 0.014 | 0.0341 | 0.0358 |
| -1.40 | 0.0186 | 0.0218 | 0.0208 | 0.0499 | 0.046 |
| -1.15 | 0.0282 | 0.0316 | 0.0316 | 0.0695 | 0.0542 |
| -0.90 | 0.0436 | 0.0454 | 0.0469 | 0.0882 | 0.0588 |
| -0.65 | 0.0635 | 0.0611 | 0.0644 | 0.103 | 0.0578 |
| -0.40 | 0.085 | 0.0769 | 0.0802 | 0.116 | 0.0536 |
| -0.15 | 0.104 | 0.0935 | 0.0927 | 0.123 | 0.0521 |
| +0.10 | 0.118 | 0.11 | 0.103 | 0.119 | 0.0556 |
| +0.35 | 0.124 | 0.122 | 0.112 | 0.11 | 0.0611 |
| +0.60 | 0.121 | 0.126 | 0.115 | 0.1 | 0.0644 |
| +0.85 | 0.114 | 0.121 | 0.108 | 0.0934 | 0.064 |
| +1.10 | 0.104 | 0.108 | 0.096 | 0.0877 | 0.0618 |
| +1.35 | 0.0942 | 0.0907 | 0.087 | 0.0822 | 0.0616 |
| +1.60 | 0.0855 | 0.0746 | 0.0847 | 0.0768 | 0.0656 |
| +1.85 | 0.0799 | 0.0677 | 0.0874 | 0.0719 | 0.072 |
| +2.10 | 0.0796 | 0.0714 | 0.0908 | 0.0689 | 0.078 |
| +2.35 | 0.0846 | 0.0805 | 0.0918 | 0.0693 | 0.0835 |
| +2.60 | 0.0924 | 0.0887 | 0.0907 | 0.0724 | 0.0916 |
| +2.85 | 0.101 | 0.0946 | 0.0907 | 0.0748 | 0.103 |
| +3.10 | 0.113 | 0.101 | 0.0944 | 0.0742 | 0.114 |
| +3.35 | 0.129 | 0.109 | 0.102 | 0.0707 | 0.122 |
| +3.60 | 0.148 | 0.122 | 0.115 | 0.0656 | 0.125 |
| +3.85 | 0.168 | 0.151 | 0.14 | 0.0605 | 0.124 |
| +4.10 | 0.182 | 0.186 | 0.176 | 0.0585 | 0.116 |
| +4.35 | 0.183 | 0.205 | 0.199 | 0.062 | 0.108 |
| +4.60 | 0.169 | 0.197 | 0.197 | 0.0718 | 0.105 |
| +4.85 | 0.148 | 0.173 | 0.176 | 0.0845 | 0.108 |
| +5.10 | 0.13 | 0.143 | 0.146 | 0.0934 | 0.108 |
| +5.35 | 0.116 | 0.118 | 0.119 | 0.0942 | 0.1 |
| +5.60 | 0.109 | 0.101 | 0.101 | 0.0886 | 0.0897 |
| +5.85 | 0.105 | 0.0914 | 0.0946 | 0.0825 | 0.0809 |
| +6.10 | 0.102 | 0.0882 | 0.1 | 0.0802 | 0.0749 |
| +6.35 | 0.0981 | 0.0908 | 0.111 | 0.0825 | 0.0705 |
| +6.60 | 0.0923 | 0.0944 | 0.115 | 0.088 | 0.0667 |
| +6.85 | 0.0859 | 0.0933 | 0.107 | 0.0923 | 0.063 |
| +7.10 | 0.079 | 0.0853 | 0.0934 | 0.0925 | 0.0594 |
| +7.35 | 0.0712 | 0.0723 | 0.0794 | 0.0909 | 0.0556 |
| +7.60 | 0.0628 | 0.0585 | 0.0677 | 0.0903 | 0.0525 |
| +7.85 | 0.0544 | 0.0477 | 0.0573 | 0.0898 | 0.0506 |
| +8.10 | 0.0467 | 0.0401 | 0.047 | 0.0873 | 0.0501 |
| +8.35 | 0.0401 | 0.0343 | 0.0373 | 0.083 | 0.0515 |
| +8.60 | 0.035 | 0.0293 | 0.0296 | 0.0788 | 0.0542 |
| +8.85 | 0.0315 | 0.025 | 0.0248 | 0.0752 | 0.0572 |
| +9.10 | 0.0293 | 0.021 | 0.0219 | 0.0707 | 0.0601 |
| +9.35 | 0.0276 | 0.0174 | 0.0197 | 0.0651 | 0.0624 |
| +9.60 | 0.0261 | 0.0151 | 0.0181 | 0.0595 | 0.0633 |
| +9.85 | 0.025 | 0.0147 | 0.0177 | 0.0551 | 0.0621 |
| +10.10 | 0.0245 | 0.015 | 0.018 | 0.0521 | 0.0589 |
| +10.35 | 0.0244 | 0.0153 | 0.0183 | 0.0491 | 0.0553 |
| +10.60 | 0.0243 | 0.0158 | 0.0185 | 0.0452 | 0.0537 |
| +10.85 | 0.0243 | 0.0166 | 0.0184 | 0.0422 | 0.0548 |
| +11.10 | 0.024 | 0.0174 | 0.0179 | 0.0414 | 0.0566 |
| +11.35 | 0.0234 | 0.0181 | 0.0177 | 0.0413 | 0.0565 |
| +11.60 |  | 0.0188 | 0.0185 | 0.0409 | 0.0544 |
| +11.85 |  | 0.0195 |  | 0.0405 | 0.0517 |
| +12.10 |  |  |  | 0.0399 |  |
| +12.35 |  |  |  | 0.0389 |  |
| +12.60 |  |  |  | 0.0381 |  |

#### V

The curves' zero, the half height of KVO3's, lies at -145.34 eV on the scale with the file's constant. The cross-sections are in Mb per atom.

| Energy (eV) | K4TaNbVSbO12 (S14) | KVO3 |
| --- | --- | --- |
| -4.20 | 0.000102 | 0.000317 |
| -3.95 | 0.000128 | 0.000364 |
| -3.70 | 0.000155 | 0.000421 |
| -3.45 | 0.000177 | 0.000487 |
| -3.20 | 0.0002 | 0.000572 |
| -2.95 | 0.000228 | 0.000681 |
| -2.70 | 0.000263 | 0.000835 |
| -2.45 | 0.000306 | 0.00107 |
| -2.20 | 0.000364 | 0.00147 |
| -1.95 | 0.000442 | 0.00227 |
| -1.70 | 0.000553 | 0.00391 |
| -1.45 | 0.000743 | 0.0064 |
| -1.20 | 0.00111 | 0.00849 |
| -0.95 | 0.00175 | 0.00926 |
| -0.70 | 0.00246 | 0.0106 |
| -0.45 | 0.00284 | 0.015 |
| -0.20 | 0.00298 | 0.023 |
| +0.05 | 0.00372 | 0.0348 |
| +0.30 | 0.00631 | 0.0497 |
| +0.55 | 0.0127 | 0.0607 |
| +0.80 | 0.0235 | 0.0573 |
| +1.05 | 0.0335 | 0.0415 |
| +1.30 | 0.0355 | 0.0265 |
| +1.55 | 0.0309 | 0.0185 |
| +1.80 | 0.0256 | 0.0146 |
| +2.05 | 0.0206 | 0.0121 |
| +2.30 | 0.0146 | 0.00999 |
| +2.55 | 0.00952 | 0.00854 |
| +2.80 | 0.00691 | 0.00828 |
| +3.05 | 0.0064 | 0.0094 |
| +3.30 | 0.00695 | 0.0108 |
| +3.55 | 0.0077 | 0.0107 |
| +3.80 | 0.00791 | 0.00861 |
| +4.05 | 0.0073 | 0.00581 |
| +4.30 | 0.00644 | 0.00375 |
| +4.55 | 0.00586 | 0.0026 |
| +4.80 | 0.00536 | 0.00195 |
| +5.05 | 0.00454 | 0.0016 |
| +5.30 | 0.00348 | 0.00154 |
| +5.55 | 0.00258 | 0.00176 |
| +5.80 | 0.00221 | 0.00217 |
| +6.05 | 0.00258 | 0.0027 |
| +6.30 | 0.00361 | 0.00332 |
| +6.55 | 0.00483 | 0.00399 |
| +6.80 | 0.00562 | 0.00471 |
| +7.05 | 0.00554 | 0.00573 |
| +7.30 | 0.00488 | 0.00707 |
| +7.55 | 0.00442 | 0.00847 |
| +7.80 | 0.00466 | 0.00963 |
| +8.05 | 0.0055 | 0.0106 |
| +8.30 | 0.00665 | 0.0112 |
| +8.55 | 0.00813 | 0.0115 |
| +8.80 | 0.00987 | 0.0113 |
| +9.05 | 0.0114 | 0.0108 |
| +9.30 | 0.0125 | 0.01 |
| +9.55 | 0.0132 | 0.0092 |
| +9.80 | 0.0132 | 0.00867 |
| +10.05 | 0.0126 | 0.00833 |
| +10.30 | 0.0121 | 0.00791 |
| +10.55 | 0.012 | 0.00747 |
| +10.80 | 0.0121 | 0.00748 |
| +11.05 | 0.0121 | 0.0083 |
| +11.30 | 0.012 | 0.0101 |
| +11.55 | 0.0119 | 0.0128 |
| +11.80 | 0.0117 | 0.0165 |
| +12.05 | 0.0121 | 0.0205 |
| +12.30 | 0.0135 | 0.0238 |
| +12.55 | 0.0173 | 0.0263 |
| +12.80 | 0.0253 | 0.0291 |
| +13.05 | 0.0376 | 0.0328 |
| +13.30 | 0.0479 | 0.0358 |
| +13.55 | 0.0502 | 0.037 |
| +13.80 | 0.0464 | 0.0388 |
| +14.05 | 0.0423 | 0.0437 |
| +14.30 | 0.0407 | 0.0502 |
| +14.55 | 0.0412 | 0.0541 |
| +14.80 | 0.0424 | 0.0533 |
| +15.05 | 0.0426 | 0.0501 |
| +15.30 | 0.0415 | 0.0476 |
| +15.55 | 0.0403 | 0.0458 |
| +15.80 | 0.0417 | 0.0428 |
| +16.05 | 0.0475 | 0.038 |
| +16.30 | 0.0564 | 0.0331 |
| +16.55 | 0.0646 | 0.0294 |
| +16.80 | 0.0688 | 0.0269 |
| +17.05 | 0.0695 | 0.0253 |
| +17.30 | 0.0689 | 0.0245 |
| +17.55 | 0.0691 | 0.0248 |
| +17.80 | 0.0716 |  |
| +18.05 | 0.0754 |  |
| +18.30 | 0.0761 |  |

#### Nb

The curves' zero, the half height of KNbO3's, lies at 215.27 eV on the scale with the file's constant. The cross-sections are in Mb per atom.

| Energy (eV) | K4TaNbVSbO12 (S14) | KNbO3 |
| --- | --- | --- |
| -17.80 | 0 | 0 |
| -17.55 | 0 | 0 |
| -17.30 | 0 | 0 |
| -17.05 | 0 | 0 |
| -16.80 | 0 | 0 |
| -16.55 | 0 | 0 |
| -16.30 | 0 | 0 |
| -16.05 | 0 | 0.0000281 |
| -15.80 | 0 | 0.0000345 |
| -15.55 | 0 | 0.0000469 |
| -15.30 | 0 | 0.000071 |
| -15.05 | 0.0000349 | 0.000111 |
| -14.80 | 0.0000447 | 0.00015 |
| -14.55 | 0.0000569 | 0.000162 |
| -14.30 | 0.0000747 | 0.000155 |
| -14.05 | 0.000111 | 0.000165 |
| -13.80 | 0.000196 | 0.00023 |
| -13.55 | 0.000357 | 0.000371 |
| -13.30 | 0.00056 | 0.000592 |
| -13.05 | 0.000706 | 0.000872 |
| -12.80 | 0.000772 | 0.00116 |
| -12.55 | 0.000866 | 0.00142 |
| -12.30 | 0.00106 | 0.00169 |
| -12.05 | 0.00128 | 0.00205 |
| -11.80 | 0.00141 | 0.00257 |
| -11.55 | 0.00143 | 0.00316 |
| -11.30 | 0.00139 | 0.00343 |
| -11.05 | 0.00135 | 0.00299 |
| -10.80 | 0.00133 | 0.00205 |
| -10.55 | 0.00126 | 0.00123 |
| -10.30 | 0.00113 | 0.000856 |
| -10.05 | 0.00099 | 0.000887 |
| -9.80 | 0.000889 | 0.00119 |
| -9.55 | 0.000785 | 0.00163 |
| -9.30 | 0.000647 | 0.00207 |
| -9.05 | 0.00053 | 0.00243 |
| -8.80 | 0.000514 | 0.00269 |
| -8.55 | 0.000604 | 0.00284 |
| -8.30 | 0.000756 | 0.00293 |
| -8.05 | 0.000961 | 0.00306 |
| -7.80 | 0.00129 | 0.0032 |
| -7.55 | 0.00189 | 0.00334 |
| -7.30 | 0.00282 | 0.00363 |
| -7.05 | 0.00389 | 0.00408 |
| -6.80 | 0.00473 | 0.00452 |
| -6.55 | 0.00514 | 0.00478 |
| -6.30 | 0.00521 | 0.00467 |
| -6.05 | 0.0051 | 0.00427 |
| -5.80 | 0.00497 | 0.00385 |
| -5.55 | 0.00488 | 0.00353 |
| -5.30 | 0.00471 | 0.00324 |
| -5.05 | 0.0043 | 0.00296 |
| -4.80 | 0.00381 | 0.00282 |
| -4.55 | 0.00359 | 0.00298 |
| -4.30 | 0.0038 | 0.00332 |
| -4.05 | 0.00423 | 0.00344 |
| -3.80 | 0.00448 | 0.00312 |
| -3.55 | 0.00435 | 0.00255 |
| -3.30 | 0.00394 | 0.00205 |
| -3.05 | 0.00351 | 0.00172 |
| -2.80 | 0.00319 | 0.00155 |
| -2.55 | 0.00295 | 0.00167 |
| -2.30 | 0.00272 | 0.00218 |
| -2.05 | 0.0026 | 0.00296 |
| -1.80 | 0.00284 | 0.00375 |
| -1.55 | 0.0035 | 0.0045 |
| -1.30 | 0.00438 | 0.00544 |
| -1.05 | 0.00533 | 0.00651 |
| -0.80 | 0.00643 | 0.00752 |
| -0.55 | 0.00773 | 0.0086 |
| -0.30 | 0.00907 | 0.0103 |
| -0.05 | 0.0103 | 0.0135 |
| +0.20 | 0.0118 | 0.0184 |
| +0.45 | 0.0139 | 0.0239 |
| +0.70 | 0.017 | 0.0274 |
| +0.95 | 0.0212 | 0.0272 |
| +1.20 | 0.0256 | 0.0242 |
| +1.45 | 0.0283 | 0.0209 |
| +1.70 | 0.0279 | 0.0187 |
| +1.95 | 0.0252 | 0.0174 |
| +2.20 | 0.0219 | 0.0164 |
| +2.45 | 0.0192 | 0.0163 |
| +2.70 | 0.0171 | 0.0176 |
| +2.95 | 0.0155 | 0.0198 |
| +3.20 | 0.0144 | 0.0213 |
| +3.45 | 0.0137 | 0.0209 |
| +3.70 | 0.0135 | 0.0187 |
| +3.95 | 0.0138 | 0.0159 |

#### Sb

The curves' zero, the half height of KSbO3's, lies at 242.48 eV on the scale with the file's constant. The cross-sections are in Mb per atom.

| Energy (eV) | K4TaNbVSbO12 (S14) | KSbO3 |
| --- | --- | --- |
| -7.45 | 0 | 0 |
| -7.20 | 0 | 0 |
| -6.95 | 0 | 0 |
| -6.70 | 0 | 0 |
| -6.45 | 0 | 0 |
| -6.20 | 0 | 0 |
| -5.95 | 0.0000767 | 0 |
| -5.70 | 0.000111 | 0.000111 |
| -5.45 | 0.000169 | 0.00019 |
| -5.20 | 0.000251 | 0.00029 |
| -4.95 | 0.000349 | 0.000389 |
| -4.70 | 0.000476 | 0.000501 |
| -4.45 | 0.000623 | 0.000642 |
| -4.20 | 0.000783 | 0.000771 |
| -3.95 | 0.000957 | 0.000858 |
| -3.70 | 0.00125 | 0.000932 |
| -3.45 | 0.00181 | 0.00109 |
| -3.20 | 0.00252 | 0.00141 |
| -2.95 | 0.00312 | 0.00197 |
| -2.70 | 0.00355 | 0.00281 |
| -2.45 | 0.00407 | 0.004 |
| -2.20 | 0.00488 | 0.00561 |
| -1.95 | 0.00597 | 0.00794 |
| -1.70 | 0.00742 | 0.0111 |
| -1.45 | 0.00945 | 0.0142 |
| -1.20 | 0.0117 | 0.016 |
| -0.95 | 0.0135 | 0.0166 |
| -0.70 | 0.0152 | 0.0175 |
| -0.45 | 0.0192 | 0.0211 |
| -0.20 | 0.0286 | 0.0308 |
| +0.05 | 0.0445 | 0.0502 |
| +0.30 | 0.0618 | 0.0747 |
| +0.55 | 0.072 | 0.0894 |
| +0.80 | 0.0714 | 0.0842 |
| +1.05 | 0.0623 | 0.0656 |
| +1.30 | 0.0484 | 0.0456 |
| +1.55 | 0.0362 | 0.0299 |
| +1.80 | 0.0303 | 0.0199 |
| +2.05 | 0.0298 | 0.0157 |
| +2.30 | 0.031 | 0.0153 |
| +2.55 | 0.03 | 0.0164 |
| +2.80 | 0.0255 | 0.0178 |
| +3.05 | 0.0198 | 0.0193 |
| +3.30 | 0.0154 | 0.0207 |
| +3.55 | 0.0128 | 0.0214 |
| +3.80 | 0.0116 | 0.0211 |
| +4.05 | 0.0113 | 0.0199 |
| +4.30 | 0.012 | 0.018 |
| +4.55 | 0.0138 | 0.0161 |
| +4.80 | 0.0165 | 0.0145 |
| +5.05 | 0.019 | 0.0131 |
| +5.30 | 0.02 | 0.0117 |
| +5.55 | 0.019 | 0.0104 |
| +5.80 | 0.0176 | 0.00931 |
| +6.05 | 0.0173 | 0.0086 |
| +6.30 | 0.0181 | 0.00839 |
| +6.55 | 0.0185 | 0.00845 |
| +6.80 | 0.0171 | 0.00848 |
| +7.05 | 0.0142 | 0.00824 |
| +7.30 | 0.0106 | 0.00766 |
| +7.55 | 0.00745 | 0.00684 |
| +7.80 | 0.00513 | 0.00608 |
| +8.05 | 0.0038 | 0.00566 |
| +8.30 | 0.00325 | 0.00569 |
| +8.55 | 0.00312 | 0.00598 |
| +8.80 | 0.00313 | 0.00628 |
| +9.05 | 0.00312 | 0.00643 |
| +9.30 | 0.00307 | 0.00641 |
| +9.55 | 0.003 | 0.00634 |
| +9.80 | 0.00292 | 0.00633 |
| +10.05 | 0.0029 | 0.00638 |
| +10.30 | 0.00292 | 0.00643 |
| +10.55 | 0.00299 | 0.0064 |
| +10.80 | 0.0031 | 0.0062 |
| +11.05 | 0.00329 | 0.00583 |
| +11.30 | 0.00363 | 0.00542 |
| +11.55 | 0.00415 | 0.00515 |
| +11.80 | 0.00472 | 0.005 |
| +12.05 | 0.00518 | 0.00492 |
| +12.30 | 0.00552 | 0.0049 |
| +12.55 | 0.00579 | 0.00489 |
| +12.80 | 0.00608 | 0.00472 |
| +13.05 | 0.00649 | 0.00442 |
| +13.30 | 0.00704 | 0.00424 |
| +13.55 | 0.00768 | 0.00448 |
| +13.80 | 0.00824 | 0.00519 |
| +14.05 | 0.00865 | 0.00608 |
| +14.30 | 0.00898 | 0.00676 |
| +14.55 | 0.00928 |  |

| Element | Phase | Fitted shift (eV) | The fit's uncertainty (eV) | Difference of image energies (eV) |
| --- | --- | --- | --- | --- |
| K | K4TaNbVSbO12 (S14) | -0.12 | 0.08 | 0.15 |
| K | KTaO3 | +0.03 | 0.07 | 0.03 |

| Element | Phase | Reference | Up to five most prominent maxima, in eV (height in Mb) | Misfit to the reference (%) | Shift that aligns them (eV) |
| --- | --- | --- | --- | --- | --- |
| O | K4TaNbVSbO12 (S14) | KNbO3 | -1.1 (0.241), +0.9 (0.715), +7.0 (1.3), +12.6 (0.625) | 28.3 | shapes differ |
| O | KNbO3 | KNbO3 | +0.8 (0.68), +7.0 (1.09), +8.9 (0.772), +13.6 (0.874) | the reference |  |
| O | KTaO3 | KNbO3 | +1.5 (0.765), +7.2 (1.46), +9.0 (0.964), +12.3 (0.712) | 28.7 | shapes differ |
| O | KVO3 | KNbO3 | -1.1 (0.851), +0.3 (1.05), +6.5 (0.616), +8.0 (0.613), +12.2 (0.604) | 51.4 | shapes differ |
| O | KSbO3 | KNbO3 | +1.3 (1.12), +6.1 (1.53), +8.4 (0.99), +18.0 (0.719) | 43.9 | shapes differ |
| K | K4TaNbVSbO12 (S14) | KNbO3 | +0.4 (0.124), +4.2 (0.185) | 8.7 | -0.12 ± 0.15 |
| K | KNbO3 | KNbO3 | +0.5 (0.126), +4.4 (0.205), +6.7 (0.0947) | the reference |  |
| K | KTaO3 | KNbO3 | +0.5 (0.115), +4.4 (0.201), +6.5 (0.115) | 8.6 | +0.03 ± 0.07 |
| K | KVO3 | KNbO3 | -0.1 (0.123), +2.9 (0.075), +5.2 (0.0949), +7.0 (0.0928) | 43.8 | shapes differ |
| K | KSbO3 | KNbO3 | -3.0 (0.0359), -0.8 (0.0591), +3.6 (0.125), +9.6 (0.0633) | 27.0 | shapes differ |
| V | K4TaNbVSbO12 (S14) | KVO3 | +1.2 (0.0358), +13.5 (0.0504) | 42.5 | shapes differ |
| V | KVO3 | KVO3 | +0.7 (0.0613), +3.4 (0.0111), +8.6 (0.0115), +14.6 (0.0543) | the reference |  |
| Nb | K4TaNbVSbO12 (S14) | KNbO3 | -11.6 (0.00143), -6.3 (0.00522), -3.7 (0.00449), +1.6 (0.0285) | 26.4 | shapes differ |
| Nb | KNbO3 | KNbO3 | -11.3 (0.00343), -6.5 (0.00479), +0.8 (0.0278), +3.3 (0.0214) | the reference |  |
| Sb | K4TaNbVSbO12 (S14) | KSbO3 | +0.7 (0.073), +5.3 (0.02) | 25.1 | shapes differ |
| Sb | KSbO3 | KSbO3 | +0.6 (0.09), +3.6 (0.0214) | the reference |  |

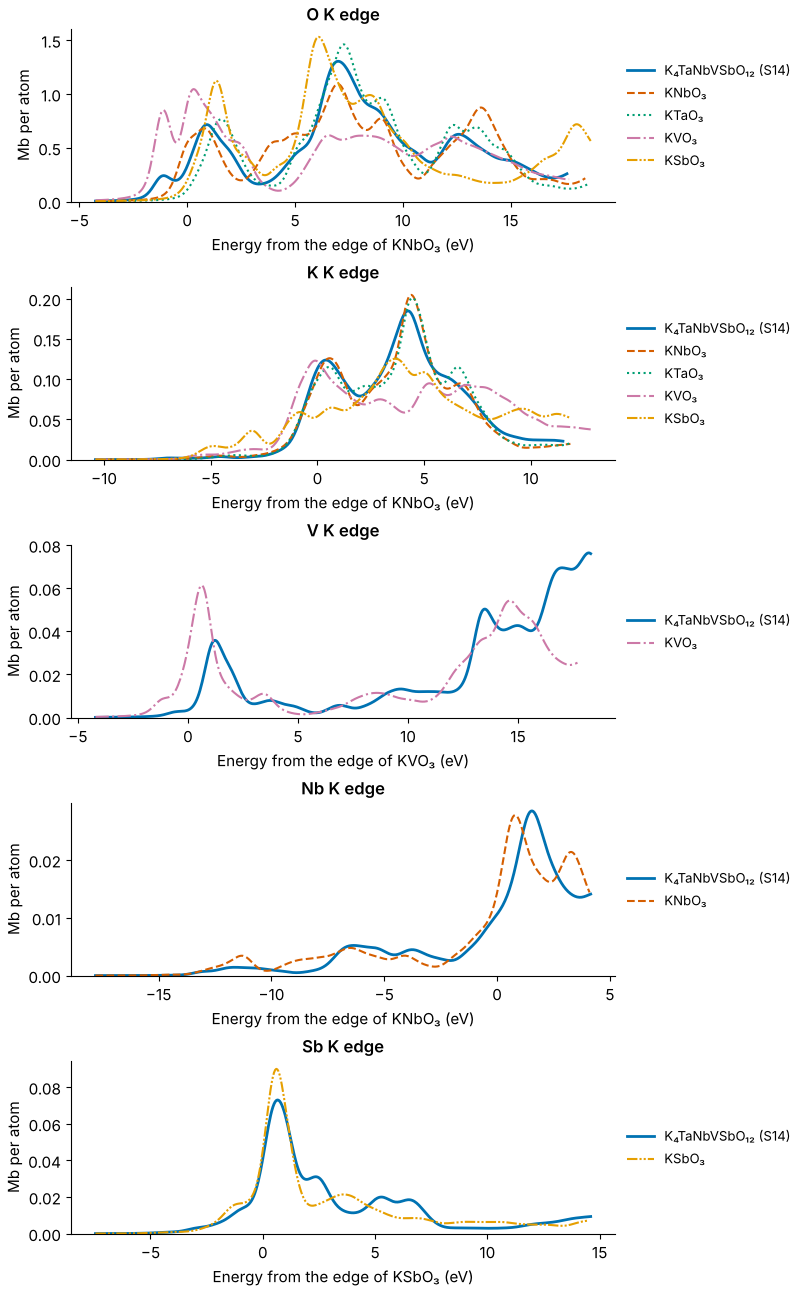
The K edges of a powder of K4TaNbVSbO12 (S14) and of its competing phases, with a whole core hole, in r²SCAN. Lines are broadened by a Gaussian of 0.7 eV and a Lorentzian of 0.4 eV. The hole's lifetime isn't included, and would blur a heavy element's edge much more.

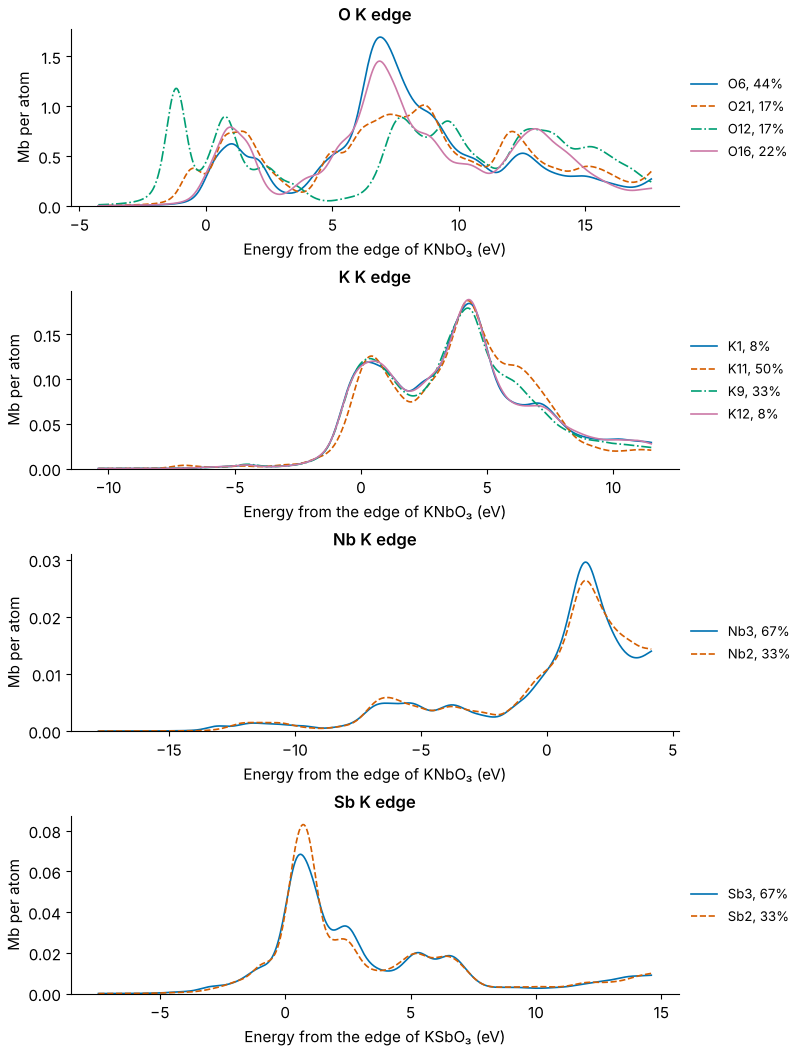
The K edges of single sites of K4TaNbVSbO12 (S39), each with the share of the element's atoms that it stands for.

### Wall times

Each is the whole time from the start to the converged result. Like runs can differ several times over from one machine to another.

```
VASP, r²SCAN, ground state, a hole in O6's 1s and its K edge, K4TaNbVSbO12 (S39), 120 atoms, 450 eV, 2×2×1 k-points, then 1260 bands on 3×3×2: 13.1 min on 60 virtual CPU cores (AMD EPYC)
VASP, r²SCAN, ground state, a hole in O12's 1s and its K edge, K4TaNbVSbO12 (S39), 120 atoms, 450 eV, 2×2×1 k-points, then 1260 bands on 3×3×2: 31.9 min on 60 virtual CPU cores (Intel(R) Xeon(R) Processor)
VASP, r²SCAN, ground state, a hole in O16's 1s and its K edge, K4TaNbVSbO12 (S39), 120 atoms, 450 eV, 2×2×1 k-points, then 1260 bands on 3×3×2: 13.7 min on 60 virtual CPU cores (AMD EPYC)
VASP, r²SCAN, ground state, a hole in O21's 1s and its K edge, K4TaNbVSbO12 (S39), 120 atoms, 450 eV, 2×2×1 k-points, then 1260 bands on 3×3×2: 24.3 min on 60 virtual CPU cores (Intel(R) Xeon(R) Processor)
VASP, r²SCAN, ground state, a hole in K1's 1s and its K edge, K4TaNbVSbO12 (S39), 120 atoms, 450 eV, 2×2×1 k-points, then 1260 bands on 3×3×2: 25.6 min on 60 virtual CPU cores (Intel(R) Xeon(R) Processor)
VASP, r²SCAN, ground state, a hole in K9's 1s and its K edge, K4TaNbVSbO12 (S39), 120 atoms, 450 eV, 2×2×1 k-points, then 1260 bands on 3×3×2: 21.4 min on 60 virtual CPU cores (AMD EPYC)
VASP, r²SCAN, ground state, a hole in K11's 1s and its K edge, K4TaNbVSbO12 (S39), 120 atoms, 450 eV, 2×2×1 k-points, then 1260 bands on 3×3×2: 12.9 min on 60 virtual CPU cores (AMD EPYC)
VASP, r²SCAN, ground state, a hole in K12's 1s and its K edge, K4TaNbVSbO12 (S39), 120 atoms, 450 eV, 2×2×1 k-points, then 1260 bands on 3×3×2: 15.7 min on 60 virtual CPU cores (AMD EPYC)
VASP, r²SCAN, ground state, a hole in V2's 1s and its K edge, K4TaNbVSbO12 (S39), 120 atoms, 450 eV, 2×2×1 k-points, then 1260 bands on 3×3×2: 37.1 min on 60 virtual CPU cores (AMD EPYC)
VASP, r²SCAN, ground state, a hole in Nb2's 1s and its K edge, K4TaNbVSbO12 (S39), 120 atoms, 450 eV, 2×2×1 k-points, then 1260 bands on 3×3×2: 27.9 min on 60 virtual CPU cores (AMD EPYC)
VASP, r²SCAN, ground state, a hole in Nb3's 1s and its K edge, K4TaNbVSbO12 (S39), 120 atoms, 450 eV, 2×2×1 k-points, then 1260 bands on 3×3×2: 36.7 min on 60 virtual CPU cores (Intel(R) Xeon(R) Processor)
VASP, r²SCAN, ground state, a hole in Sb2's 1s and its K edge, K4TaNbVSbO12 (S39), 120 atoms, 450 eV, 2×2×1 k-points, then 1260 bands on 3×3×2: 48.9 min on 60 virtual CPU cores (Intel(R) Xeon(R) Processor)
VASP, r²SCAN, ground state, a hole in Sb3's 1s and its K edge, K4TaNbVSbO12 (S39), 120 atoms, 450 eV, 2×2×1 k-points, then 1260 bands on 3×3×2: 20.4 min on 60 virtual CPU cores (AMD EPYC)
VASP, r²SCAN, ground state, a hole in O1's 1s and its K edge, KNbO3, 45 atoms, 450 eV, 2×2×2 k-points, then 496 bands on 3×3×3: 9.4 min on 16 virtual CPU cores (AMD EPYC)
VASP, r²SCAN, ground state, a hole in K1's 1s and its K edge, KNbO3, 45 atoms, 450 eV, 2×2×2 k-points, then 496 bands on 3×3×3: 21.2 min on 16 virtual CPU cores (Intel(R) Xeon(R) Processor)
VASP, r²SCAN, ground state, a hole in Nb1's 1s and its K edge, KNbO3, 45 atoms, 450 eV, 2×2×2 k-points, then 496 bands on 3×3×3: 7.7 min on 16 virtual CPU cores (Intel(R) Xeon(R) Processor)
VASP, r²SCAN, ground state, a hole in O1's 1s and its K edge, KTaO3, 45 atoms, 450 eV, 2×2×2 k-points, then 496 bands on 3×3×3: 9.9 min on 16 virtual CPU cores (Intel(R) Xeon(R) Processor)
VASP, r²SCAN, ground state, a hole in K1's 1s and its K edge, KTaO3, 45 atoms, 450 eV, 2×2×2 k-points, then 496 bands on 3×3×3: 11.8 min on 16 virtual CPU cores (Intel(R) Xeon(R) Processor)
VASP, r²SCAN, ground state, a hole in O1's 1s and its K edge, KVO3, 80 atoms, 450 eV, 2×2×2 k-points, then 1020 bands on 3×3×3: 11.9 min on 60 virtual CPU cores (AMD EPYC)
VASP, r²SCAN, ground state, a hole in O2's 1s and its K edge, KVO3, 80 atoms, 450 eV, 2×2×2 k-points, then 1020 bands on 3×3×3: 23.6 min on 60 virtual CPU cores (AMD EPYC)
VASP, r²SCAN, ground state, a hole in O3's 1s and its K edge, KVO3, 80 atoms, 450 eV, 2×2×2 k-points, then 1020 bands on 3×3×3: 12.1 min on 60 virtual CPU cores (AMD EPYC)
VASP, r²SCAN, ground state, a hole in K1's 1s and its K edge, KVO3, 80 atoms, 450 eV, 2×2×2 k-points, then 1020 bands on 3×3×3: 11.5 min on 60 virtual CPU cores (AMD EPYC)
VASP, r²SCAN, ground state, a hole in V1's 1s and its K edge, KVO3, 80 atoms, 450 eV, 2×2×2 k-points, then 1020 bands on 3×3×3: 10.6 min on 60 virtual CPU cores (AMD EPYC)
VASP, r²SCAN, ground state, a hole in O2's 1s and its K edge, KSbO3, 60 atoms, 450 eV, 2×2×2 k-points, then 688 bands on 3×3×3: 4.3 min on 16 virtual CPU cores (AMD EPYC)
VASP, r²SCAN, ground state, a hole in K1's 1s and its K edge, KSbO3, 60 atoms, 450 eV, 2×2×2 k-points, then 688 bands on 3×3×3: 2.9 min on 16 virtual CPU cores (AMD EPYC)
VASP, r²SCAN, ground state, a hole in K2's 1s and its K edge, KSbO3, 60 atoms, 450 eV, 2×2×2 k-points, then 688 bands on 3×3×3: 13.5 min on 16 virtual CPU cores (Intel(R) Xeon(R) Processor)
VASP, r²SCAN, ground state, a hole in Sb1's 1s and its K edge, KSbO3, 60 atoms, 450 eV, 2×2×2 k-points, then 688 bands on 3×3×3: 15.3 min on 16 virtual CPU cores (AMD EPYC)
```

Further known sources of error: forms, sites, paths or phases that the search missed.

## Surface energies, cleavage and equilibrium shape of K₄TaNbVSbO₁₂, polymorph S14

### Set-up

The slabs are cut from polymorph S14, in its state S39, as DFT relaxed it. Miller indices refer to the conventional Cm cell with a = 16.946, b = 5.617 and c = 15.573 Å, α = 90.0°, β = 90.0° and γ = 90.0°.

A face's energy γ is what it costs to make a unit of its area, found from a slab with two faces: γ = (E_slab − N e_crystal)/2A, where the slab has N atoms and A is the area of one side. It sets which faces a crystal shows, where it cleaves, and how much small particles or thin films pay for their surface.

The many faces and cuts are ranked first in PET-MAD, an open machine-learned potential trained on r²SCAN, with the D3 dispersion correction added. The faces tried are the lattice's densest planes and those whose planes of atoms lie furthest apart. Each is cut between every two planes of atoms, through a plane whose atoms can be shared between the two sides, and along the path that breaks the weakest bonds, which needn't be flat. Every slab has the crystal's own composition. The lowest cuts are relaxed with their middle held, first in their own symmetry and then after a random shake of 0.1 Å.

### The ranking in PET-MAD

| Face | Spacing of lattice planes (Å) | Widest empty space between planes of atoms (Å) | Faces of its kind, with their opposites |
| --- | --- | --- | --- |
| (001) | 15.57 | 1.98 | 2 |
| (100) | 8.47 | 1.36 | 2 |
| (201) | 7.44 | 0.34 | 2 |
| (2 0 −1) | 7.44 | 0.35 | 2 |
| (101) | 5.73 | 0.40 | 2 |
| (1 0 −1) | 5.73 | 0.40 | 2 |
| (110) | 5.33 | 0.78 | 4 |
| (111) | 5.04 | 0.20 | 4 |
| (1 1 −1) | 5.04 | 0.20 | 4 |
| (2 0 −3) | 4.43 | 0.22 | 2 |
| (310) | 3.98 | 1.88 | 4 |
| (010) | 2.81 | 1.31 | 2 |
| (314) | 2.78 | 1.27 | 4 |

(010) and (314) gave no usable slab, being too large or rejected as below.

For the cuts that were relaxed the program returned the following, with energies in J/m². Each relaxation has at most 90 steps, and a shake is kept only if it gains over 0.02 J/m² and 4%. A result is rejected if an atom moves over 3 Å, atoms come too close, the slab swells by 2.4 Å or its surface energy falls below −0.03 J/m², which may also drop a real reconstruction. Broken bonds are counted for one surface cell, whose area is given. A bond's cutoff is put in the widest gap among that pair's distances in the crystal, between 1.15 and 1.4 times the shortest, which gives 3.43 Å for K–O, 2.52 Å for Nb–O, 2.52 Å for Ta–O, 2.53 Å for Sb–O and 2.12 Å for V–O.

| Face | Atoms | Area (Å²) | Like sides | Broken bonds | Largest move (Å) | As cut | Relaxed | Shaken |
| --- | --- | --- | --- | --- | --- | --- | --- | --- |
| (310) | 180 | 186.1 | no | 48 K–O, 3 Nb–O, 3 Ta–O, 3 Sb–O | 0.83 | 1.526 | 1.140 | 1.140 |
| (1 1 −1) | 120 | 146.9 | no | 40 K–O, 4 Nb–O, 8 Sb–O | 2.75 | 2.220 | 1.338 | 1.262 |
| (310) | 180 | 186.1 | no | 60 K–O, 3 Ta–O, 3 Nb–O, 3 Sb–O | 0.35 | 1.784 | 1.266 | 1.266 |
| (001) | 60 | 47.6 | no | 12 K–O, 3 V–O | 1.70 | 1.805 | 1.464 | 1.309 |
| (111) | 120 | 146.9 | no | 40 K–O, 3 Nb–O, 2 Ta–O, 1 V–O, 6 Sb–O | 1.64 | 2.232 | 1.324 (cut to 40 steps, as more were rejected) | rejected |
| (1 1 −1) | 120 | 146.9 | no | 40 K–O, 3 Nb–O, 8 Sb–O, 1 V–O | 2.36 | 2.223 | 1.326 | 1.323 |
| (001) | 60 | 47.6 | no | 3 V–O, 12 K–O | 1.78 | 1.840 | 1.489 | 1.330 |
| (100) | 120 | 87.5 | no | 2 Sb–O, 24 K–O, 2 Nb–O, 2 Ta–O | 0.64 | 2.137 | 1.346 | 1.346 |
| (100) | 120 | 87.5 | no | 24 K–O, 2 Nb–O, 2 Ta–O, 2 Sb–O | 0.62 | 2.139 | 1.347 | 1.347 |
| (110) | 120 | 139.0 | no | 5 Sb–O, 40 K–O, 1 Ta–O, 3 Nb–O | 2.14 | 2.159 | 1.360 | 1.358 |
| (110) | 120 | 139.0 | no | 40 K–O, 3 Sb–O, 1 Ta–O, 5 Nb–O | 2.18 | 2.179 | 1.385 | 1.385 |
| (110) | 120 | 139.0 | no | 6 Sb–O, 44 K–O, 3 Nb–O | 2.59 | 2.190 | 1.395 | 1.395 |
| (001) | 60 | 47.6 | no | 12 K–O, 1 Ta–O, 1 Sb–O, 1 Nb–O | 0.20 | 1.865 | 1.415 | 1.415 |
| (110) | 120 | 139.0 | no | 40 K–O, 1 Sb–O, 5 Nb–O, 3 Ta–O | 1.96 | 2.381 | 1.448 | 1.448 |
| (201) | 120 | 99.6 | no | 9 Sb–O, 24 K–O | 1.29 | 2.160 | 1.466 | 1.456 |
| (2 0 −3) | 180 | 167.4 | no | 44 K–O, 1 Ta–O, 3 Nb–O, 9 Sb–O, 2 V–O | 1.01 | 2.374 | 1.474 | 1.452 |
| (201) | 120 | 99.6 | no | 9 Sb–O, 24 K–O | 1.07 | 2.254 | 1.493 | 1.463 |
| (1 0 −1) | 120 | 129.3 | no | 9 Sb–O, 32 K–O, 2 Nb–O, 1 V–O | 1.41 | 2.381 | 1.544 (cut to 40 steps, as more were rejected) | rejected |
| (001) | 60 | 47.6 | no | 12 K–O, 1 Ta–O, 1 Sb–O, 1 Nb–O | 0.20 | 1.893 | 1.555 | 1.555 |
| (2 0 −1) | 120 | 99.6 | no | 24 K–O, 1 Nb–O, 1 Ta–O, 6 Sb–O, 1 V–O | 0.88 | 2.407 | 1.559 | 1.559 |
| (101) | 120 | 129.3 | no | 32 K–O, 9 Sb–O, 1 Ta–O, 1 Nb–O, 1 V–O | 1.17 | 2.448 | 1.609 (cut to 40 steps, as more were rejected) | rejected |
| (2 0 −3) | 180 | 167.4 | no | 44 K–O, 10 Sb–O, 1 Ta–O, 1 V–O, 3 Nb–O | 1.00 | 2.347 | 1.631 | 1.627 |
| (1 0 −1) | 120 | 129.3 | no | 32 K–O, 2 Ta–O, 8 Sb–O, 1 Nb–O, 1 V–O | 1.73 | 2.479 | 1.662 (cut to 40 steps, as more were rejected) | rejected |
| (111) | 120 | 146.9 | no | 46 K–O, 8 Sb–O, 3 Nb–O, 1 V–O | 2.26 | 2.579 | 1.687 (cut to 40 steps, as more were rejected) | rejected |
| (100) | 120 | 87.5 | no | 24 K–O, 2 Sb–O, 4 Nb–O | 2.16 | 2.937 | 1.709 | 1.709 |
| (2 0 −1) | 120 | 99.6 | no | 28 K–O, 7 Sb–O, 1 Nb–O, 1 V–O | 1.66 | 2.646 | 1.853 (cut to 40 steps, as more were rejected) | rejected |
| (111) | 120 | 146.9 | no | 40 K–O, 4 Ta–O, 4 Sb–O, 4 Nb–O | 2.35 | 2.865 | 1.916 | 1.915 |
| (111) | 120 | 146.9 | no | 3 Nb–O, 5 Ta–O, 42 K–O, 4 Sb–O | 1.82 | 2.696 | 1.921 | 1.921 |
| (1 1 −1) | 120 | 146.9 | no | 42 K–O, 2 Sb–O, 2 Ta–O, 8 Nb–O | 2.08 | 2.930 | 1.962 | 1.962 |
| (2 0 −3) | 180 | 167.4 | no | 44 K–O, 5 Sb–O, 2 Ta–O, 1 V–O, 7 Nb–O | 1.30 | 2.911 | 2.032 | rejected |
| (101) | 120 | 129.3 | no | 42 K–O, 10 Sb–O, 1 Nb–O, 1 V–O | 0.84 | 2.721 | 2.126 | 2.113 |
| (100) | 120 | 87.5 | no | 2 Nb–O, 4 Ta–O, 24 K–O | 2.15 | 3.348 | 2.171 | 2.171 |
| (1 1 −1) | 120 | 146.9 | no | 40 K–O, 3 Sb–O, 9 Nb–O | 2.43 | 3.129 | 2.177 | 2.177 |
| (2 0 −1) | 120 | 99.6 | no | 3 Nb–O, 24 K–O, 3 Sb–O, 3 Ta–O | 2.77 | 3.380 | 2.362 | 2.218 |
| (1 0 −1) | 120 | 129.3 | no | 5 Nb–O, 34 K–O, 7 Ta–O | 1.57 | 3.503 | 2.394 | 2.394 |
| (101) | 120 | 129.3 | no | 34 K–O, 2 Sb–O, 7 Nb–O, 3 Ta–O | 1.06 | 3.441 | 2.500 | 2.463 |
| (2 0 −3) | 180 | 167.4 | no | 6 Nb–O, 46 K–O, 8 Ta–O, 1 Sb–O | 1.47 | 3.207 | 2.514 | 2.514 |
| (1 0 −1) | 120 | 129.3 | no | 7 Nb–O, 32 K–O, 4 Ta–O, 1 V–O | 1.04 | 3.573 | 2.536 (cut to 40 steps, as more were rejected) | rejected |
| (101) | 120 | 129.3 | no | 1 Sb–O, 32 K–O, 7 Nb–O, 3 Ta–O, 1 V–O | 2.24 | 3.705 | 2.698 | 2.687 |
| (201) | 120 | 99.6 | no | 24 K–O, 9 Ta–O | 2.10 | 4.418 | 3.039 | rejected |

A face's best cut is its lowest, though a tie within 5% goes to one with like sides, and then to the one with fewest atoms. The whole ranking took 22 minutes on a machine with 16 CPU cores.

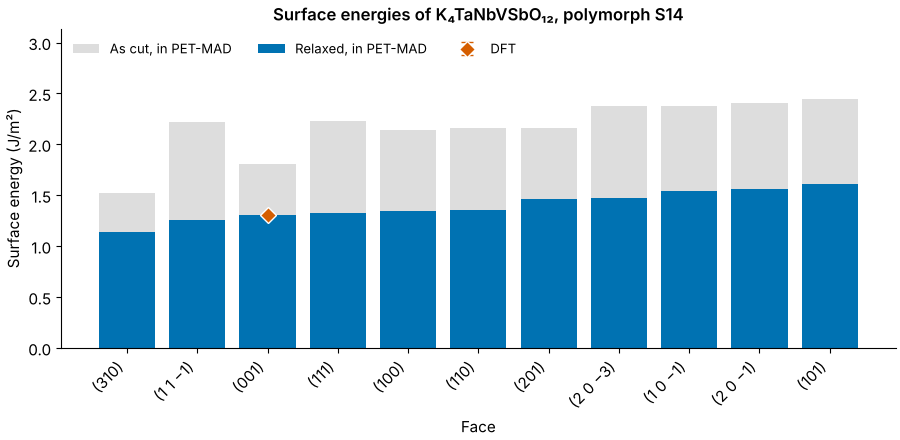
The energy of each face's best cut, before and after relaxing in PET-MAD, and in DFT for the faces that were run there, with their numerical errors where those are larger than the markers.

### The equilibrium shape

By Wulff's construction, the shape of least surface energy for its volume has each face at a distance from the centre in proportion to its γ. A face whose plane lies outside the others' doesn't appear. Where a slab's sides differ, both get their mean energy.

| Face | γ (J/m²) | Share of the area |
| --- | --- | --- |
| (310) | 1.140 | 35% |
| (1 1 −1) | 1.262 | 17% |
| (001) | 1.309 | 20% |
| (111) | 1.324 | 10% |
| (100) | 1.346 | 6% |
| (110) | 1.360 | under 1% |
| (201) | 1.466 | 6% |
| (2 0 −3) | 1.474 | 6% |
| (1 0 −1) | 1.544 | 1% |
| (2 0 −1) | 1.559 | 1% |
| (101) | 1.609 | under 1% |

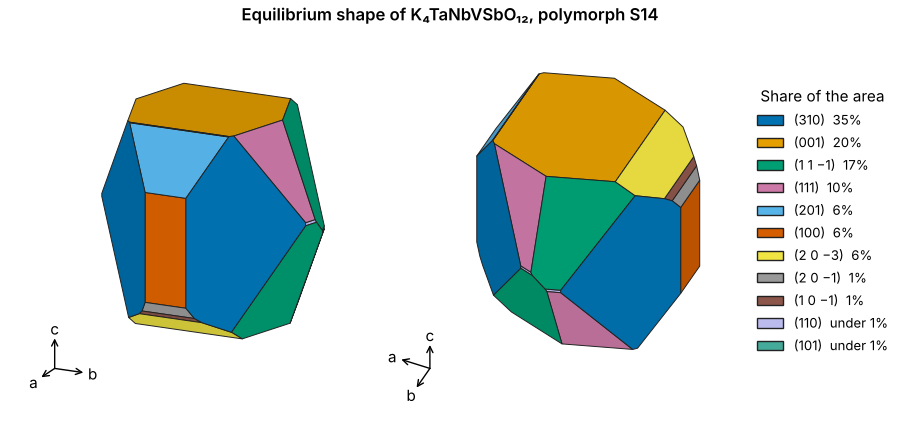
The equilibrium shape by Wulff's construction from PET-MAD's surface energies, seen from two directions. Faces that symmetry makes equal share a colour with their opposites, and the arrows are the cell's edges. It lacks (010), (314), which gave no usable slab.

The mean over the area is Σ share × γ = 1.266 J/m², and the faces' spread about it is 9% of that. With the distances in units of γ, the shape has an area of 26.71 and a volume of 11.27, so its shape factor A/V^(2/3) is 5.31, against (36π)^(1/3) = 4.84 for a sphere. The crystal has 12.35 Å³ an atom, so a particle whose volume is that of a cube of side L has a surface energy per atom of 79.03 meV/Å² × 5.31 × 12.35 Å³/L, which is 104 meV for 5 nm, 26 meV for 20 nm and 5 meV for 100 nm.

### Slabs in DFT

The face (001) is calculated in r²SCAN+rVV10, in VASP with a 600 eV cutoff. Each run starts from PET-MAD's slab. After each DFT point, the next geometry is the least of PET-MAD's energy with its slope corrected to DFT's forces, within 0.2 Å.

#### The (001) face

The slab has 60 atoms in 1 repeat of the crystal, and as cut is 13.8 Å thick between its outermost atoms, with 15.6 Å of vacuum. Its surface cell is 5.617 by 8.926 Å at 108.3°, with an area of 47.59 Å², and its k-mesh is 4×2×1. The cut breaks 12 K–O bonds and 3 V–O bonds in each surface cell. For speed the projectors are applied in real space, here and in the crystal's run. In PET-MAD the shake rearranged it, from 1.464 to 1.309 J/m², and DFT starts from that. Its two sides differ, so a dipole correction is applied, and the energy is the mean of the two. The 30 atoms nearest the middle are held.

The crystal itself is calculated first, in a cell with the same surface vectors and a 4×2×2 mesh, so that errors of the mesh cancel. VASP printed:

```
  FREE ENERGIE OF THE ION-ELECTRON SYSTEM (eV)
  ---------------------------------------------------
  free  energy   TOTEN  =      -811.32219340 eV

  energy  without entropy=     -811.32219340  energy(sigma->0) =     -811.32219340

 POSITION                                       TOTAL-FORCE (eV/Angst)
 -----------------------------------------------------------------------------------
      0.00000      5.64432      0.99388         0.000000      0.004357     -0.013970
      1.41272      7.05774     14.58013        -0.005251     -0.007631      0.001025
     -1.41271      7.05774     14.58013         0.005251     -0.007631      0.001025
     -0.00000      0.06381     12.58974         0.000000      0.000938      0.006682
      1.49272      7.09688     10.77026        -0.006507     -0.004017     -0.001362
     -1.49272      7.09688     10.77026         0.006507     -0.004017     -0.001362
     -0.00000      0.02396      8.94718         0.000000      0.001203     -0.002469
      4.21364      4.22894      6.94400         0.004257      0.005215     -0.001071
      1.40344      4.22894      6.94400        -0.004257      0.005215     -0.001071
      0.00000      5.65374      4.96512         0.000000      0.003385      0.010099
     -1.40067      4.23604      2.98101        -0.006048     -0.008394     -0.001104
      1.40067      4.23604      2.98101         0.006048     -0.008394     -0.001104
      2.80854      2.82201      0.99669         0.000000      0.002844     -0.008638
      4.21445      4.22545     14.58382         0.001241      0.000874      0.000530
      1.40263      4.22545     14.58382        -0.001241      0.000874      0.000530
      0.00000      5.67963     12.60596         0.000000      0.000264     -0.000457
     -1.31007      4.28804     10.76607        -0.006711     -0.005310      0.001053
      1.31007      4.28804     10.76607         0.006711     -0.005310      0.001053
     -0.00000      5.69003      8.92318        -0.000000     -0.001505     -0.000502
      1.41050      1.40598      6.95616        -0.004176     -0.006953      0.000420
      4.20658      1.40598      6.95616         0.004176     -0.006953      0.000420
      2.80854      2.81626      4.96940         0.000000      0.004862     -0.003614
      1.40312      1.40760      2.97727         0.001117      0.000507     -0.001960
      4.21396      1.40760      2.97727        -0.001117      0.000507     -0.001960
      0.00000      0.00366      0.98870         0.000000      0.005085      0.000995
      1.40599      1.40594     14.58453         0.003683      0.004970      0.001183
      4.21108      1.40594     14.58453        -0.003683      0.004970      0.001183
      2.80854      2.86139     12.58733         0.000000      0.001117     -0.000642
      1.49705      1.45231     10.75894        -0.005512     -0.002941      0.001191
      4.12003      1.45231     10.75894         0.005512     -0.002941      0.001191
      2.80854      2.89362      8.94045        -0.000000     -0.002606     -0.002947
      1.40979      7.05353      6.94493        -0.000084     -0.000446     -0.000834
     -1.40979      7.05353      6.94493         0.000084     -0.000446     -0.000834
     -0.00000      0.00091      4.95730         0.000000      0.003771      0.004260
      1.40188      7.05871      2.97903         0.002750      0.004770     -0.001836
     -1.40189      7.05871      2.97903        -0.002750      0.004770     -0.001836
     -0.00000      8.46774      0.99432         0.000000      0.000224     -0.002318
      0.00000      2.75597     12.62416         0.000000      0.003986     -0.015232
      0.00000      2.74174      8.90264         0.000000      0.004176      0.015063
      0.00000      2.80966      4.95822         0.000000      0.000514      0.002084
      2.80854      5.64013      0.99046         0.000000      0.001570     -0.000863
      0.00000      8.39368     12.62833         0.000000      0.003377     -0.014730
     -0.00000      8.39207      8.89741         0.000000      0.004061      0.014919
      2.80854      0.00086      4.96542        -0.000000     -0.001042      0.001141
      0.00000      2.82496      0.99904        -0.000000     -0.000464     -0.003557
      2.80854      5.57047     12.63628         0.000000      0.004264     -0.015898
      2.80854      5.58095      8.89962         0.000000      0.004251      0.013286
      2.80854      5.64470      4.95813        -0.000000     -0.000908      0.001128
      2.80854      8.13081     10.77599         0.000000      0.002306      0.001951
      0.00000      5.32080     10.76020         0.000000      0.005755      0.000725
      2.80854      2.48553     10.75349         0.000000      0.002833      0.002836
      0.00000      5.64253     14.57963         0.000000      0.004660     -0.002802
      2.80854      2.82567      2.97908         0.000000      0.004936      0.012408
      2.80854      8.45925      6.95339         0.000000      0.005800      0.004691
      2.80854      8.46767     14.57977        -0.000000     -0.003797      0.005006
      0.00000      5.64887      2.97922        -0.000000     -0.001438      0.002963
      2.80854      2.81452      6.95178        -0.000000     -0.002618     -0.006825
     -0.00000      5.62523      6.94526        -0.000000     -0.007700     -0.001333
      2.80854      2.80717     14.57113        -0.000000     -0.010226      0.004217
      2.80854      8.46431      2.97231        -0.000000     -0.009523     -0.002128
 -----------------------------------------------------------------------------------
    total drift:                                0.022084      0.016361      0.013257
```

Its 60 atoms have −811.3222 eV, or −13.52204 eV each, and its largest force is 0.016 eV/Å. Those leftover forces are taken off the slab's, and the work that they do is added back to its energy, so that only the face moves the atoms.

The slab's point 1:

```
       N       E                     dE             d eps       ncg     rms          rms(c)
DAV:   1    -0.196216304451E+04   -0.19622E+04   -0.14132E+03  6828   0.152E+02    0.165E+02
DAV:   2    -0.486808418865E+04   -0.29059E+04   -0.38314E+04  6992   0.660E+02    0.181E+03
DAV:   3    -0.570391977460E+04   -0.83584E+03   -0.13601E+04  7352   0.604E+02    0.898E+02
DAV:   4    -0.347019259517E+04    0.22337E+04   -0.60767E+03  7300   0.468E+02    0.335E+02
DAV:   5    -0.636820254878E+03    0.28334E+04   -0.23561E+03  7296   0.293E+02    0.117E+02
DAV:   6    -0.434998627963E+03    0.20182E+03   -0.18751E+03  7392   0.207E+02    0.786E+01
DAV:   7    -0.546467218300E+03   -0.11147E+03   -0.18756E+03  7392   0.205E+02    0.370E+01
DAV:   8    -0.765909881302E+03   -0.21944E+03   -0.20148E+03  7392   0.209E+02    0.304E+01
DAV:   9    -0.820296155583E+03   -0.54386E+02   -0.59293E+02  7296   0.141E+02    0.315E+01
DAV:  10    -0.831941980329E+03   -0.11646E+02   -0.16214E+02  7384   0.632E+01    0.336E+01
DAV:  11    -0.832405315409E+03   -0.46334E+00   -0.59075E+01  7392   0.390E+01    0.370E+01
DAV:  12    -0.830218818505E+03    0.21865E+01   -0.12315E+01  7392   0.180E+01    0.368E+01
DAV:  13    -0.825874792213E+03    0.43440E+01   -0.76597E+00  7328   0.150E+01    0.339E+01
DAV:  14    -0.821227311704E+03    0.46475E+01   -0.11024E+01  7112   0.290E+01    0.281E+01
DAV:  15    -0.865908172135E+03   -0.44681E+02   -0.23041E+02  7088   0.446E+01    0.628E+01
DAV:  16    -0.838030411884E+03    0.27878E+02   -0.51129E+01  7352   0.199E+01    0.445E+01
DAV:  17    -0.837291560850E+03    0.73885E+00   -0.43013E+00  7392   0.103E+01    0.460E+01
DAV:  18    -0.822018894199E+03    0.15273E+02   -0.47120E+01  7280   0.925E+00    0.223E+01
DAV:  19    -0.816900685554E+03    0.51182E+01   -0.11881E+01  7080   0.850E+00    0.209E+01
DAV:  20    -0.815003344750E+03    0.18973E+01   -0.18697E+00  7240   0.802E+00    0.183E+01
DAV:  21    -0.812494515367E+03    0.25088E+01   -0.12915E+00  7176   0.923E+00    0.151E+01
DAV:  22    -0.811168632370E+03    0.13259E+01   -0.10763E+00  7328   0.760E+00    0.129E+01
DAV:  23    -0.810167482951E+03    0.10011E+01   -0.32738E-01  7336   0.672E+00    0.130E+01
DAV:  24    -0.808583493453E+03    0.15840E+01   -0.86133E-01  7200   0.810E+00    0.105E+01
DAV:  25    -0.807266390416E+03    0.13171E+01   -0.43954E-01  7328   0.712E+00    0.932E+00
DAV:  26    -0.806710634110E+03    0.55576E+00   -0.12097E+00  7392   0.677E+00    0.851E+00
DAV:  27    -0.806090677691E+03    0.61996E+00   -0.37696E-01  7296   0.590E+00    0.791E+00
DAV:  28    -0.806212478963E+03   -0.12180E+00   -0.30064E-01  7376   0.405E+00    0.791E+00
DAV:  29    -0.806070695200E+03    0.14178E+00   -0.14119E-01  7368   0.282E+00    0.755E+00
DAV:  30    -0.806141623421E+03   -0.70928E-01   -0.62250E-02  7352   0.215E+00    0.723E+00
DAV:  31    -0.806494398126E+03   -0.35277E+00   -0.76688E-02  7240   0.383E+00    0.680E+00
DAV:  32    -0.806315276809E+03    0.17912E+00   -0.12648E-01  7288   0.227E+00    0.643E+00
DAV:  33    -0.806251078654E+03    0.64198E-01   -0.42864E-02  7216   0.145E+00    0.639E+00
DAV:  34    -0.806249183107E+03    0.18955E-02   -0.13160E-02  7392   0.800E-01    0.631E+00
DAV:  35    -0.806193669233E+03    0.55514E-01   -0.14854E-02  7192   0.121E+00    0.609E+00
DAV:  36    -0.806076573259E+03    0.11710E+00   -0.28511E-02  7032   0.183E+00    0.570E+00
DAV:  37    -0.805940018291E+03    0.13655E+00   -0.16949E-02  7368   0.120E+00    0.552E+00
DAV:  38    -0.805763433300E+03    0.17658E+00   -0.15492E-02  7344   0.149E+00    0.533E+00
DAV:  39    -0.804921339161E+03    0.84209E+00   -0.63399E-02  7168   0.556E+00    0.457E+00
DAV:  40    -0.804715579498E+03    0.20576E+00   -0.16430E-01  7192   0.196E+00    0.428E+00
DAV:  41    -0.804598106985E+03    0.11747E+00   -0.46578E-02  7392   0.153E+00    0.423E+00
DAV:  42    -0.804595297698E+03    0.28093E-02   -0.16150E-02  7336   0.792E-01    0.427E+00
DAV:  43    -0.804589088913E+03    0.62088E-02   -0.41078E-03  6744   0.495E-01    0.428E+00
DAV:  44    -0.804584024170E+03    0.50647E-02   -0.18927E-03  6264   0.334E-01    0.430E+00
DAV:  45    -0.804507883918E+03    0.76140E-01   -0.17574E-03  6840   0.621E-01    0.428E+00
DAV:  46    -0.804538062215E+03   -0.30178E-01   -0.22610E-02  7128   0.123E+00    0.476E+00
DAV:  47    -0.807458250477E+03   -0.29202E+01   -0.40467E+01  6808   0.113E+01    0.279E+01
DAV:  48    -0.807754697521E+03   -0.29645E+00   -0.93983E-01  6992   0.397E+00    0.276E+01
DAV:  49    -0.807630362951E+03    0.12433E+00   -0.13415E-01  7376   0.289E+00    0.275E+01
DAV:  50    -0.807565001508E+03    0.65361E-01   -0.34943E-02  7392   0.126E+00    0.274E+01
DAV:  51    -0.807056039947E+03    0.50896E+00   -0.25154E-02  7120   0.177E+00    0.270E+01
DAV:  52    -0.807249084451E+03   -0.19304E+00   -0.19367E-01  7144   0.287E+00    0.268E+01
DAV:  53    -0.807767854337E+03   -0.51877E+00   -0.33652E-01  7368   0.179E+00    0.282E+01
DAV:  54    -0.807698786677E+03    0.69068E-01   -0.31519E-02  7344   0.113E+00    0.280E+01
DAV:  55    -0.807757769362E+03   -0.58983E-01   -0.10405E-02  7392   0.676E-01    0.282E+01
DAV:  56    -0.807622952000E+03    0.13482E+00   -0.56966E-03  7032   0.399E-01    0.278E+01
DAV:  57    -0.806769745833E+03    0.85321E+00   -0.64340E-01  6904   0.193E+00    0.266E+01
DAV:  58    -0.806823154469E+03   -0.53409E-01   -0.32233E-02  7168   0.737E-01    0.267E+01
DAV:  59    -0.806771269796E+03    0.51885E-01   -0.16361E-02  7240   0.108E+00    0.265E+01
DAV:  60    -0.808044529531E+03   -0.12733E+01   -0.64360E-01  7288   0.248E+00    0.287E+01
DAV:  61    -0.808110981832E+03   -0.66452E-01   -0.47357E-02  7192   0.104E+00    0.288E+01
DAV:  62    -0.813954487238E+03   -0.58435E+01   -0.18497E+01  7152   0.667E+00    0.419E+01
DAV:  63    -0.813748443706E+03    0.20604E+00   -0.27524E-01  7128   0.248E+00    0.414E+01
DAV:  64    -0.813686135214E+03    0.62308E-01   -0.40415E-02  7392   0.155E+00    0.413E+01
DAV:  65    -0.813652845067E+03    0.33290E-01   -0.13951E-02  7392   0.877E-01    0.413E+01
DAV:  66    -0.813275216114E+03    0.37763E+00   -0.39164E-02  7296   0.918E-01    0.401E+01
DAV:  67    -0.813017720534E+03    0.25750E+00   -0.25039E-02  7312   0.105E+00    0.394E+01
DAV:  68    -0.813021301680E+03   -0.35811E-02   -0.98438E-03  7280   0.614E-01    0.395E+01
DAV:  69    -0.812537444764E+03    0.48386E+00   -0.52627E-02  7296   0.690E-01    0.388E+01
DAV:  70    -0.812669037725E+03   -0.13159E+00   -0.39367E-03  7160   0.343E-01    0.389E+01
DAV:  71    -0.814007296053E+03   -0.13383E+01   -0.16071E-01  7248   0.115E+00    0.420E+01
DAV:  72    -0.814779896108E+03   -0.77260E+00   -0.30165E-02  7224   0.102E+00    0.426E+01
DAV:  73    -0.814893718066E+03   -0.11382E+00   -0.10669E-02  7360   0.622E-01    0.426E+01
DAV:  74    -0.815001288492E+03   -0.10757E+00   -0.29385E-03  6936   0.408E-01    0.427E+01
DAV:  75    -0.815637294234E+03   -0.63601E+00   -0.30104E-03  6816   0.497E-01    0.434E+01
DAV:  76    -0.815668403810E+03   -0.31110E-01   -0.18271E-03  6992   0.221E-01    0.434E+01
DAV:  77    -0.812245834371E+03    0.34226E+01   -0.13205E+00  7104   0.300E+00    0.383E+01
DAV:  78    -0.812052986916E+03    0.19285E+00   -0.55904E-02  7128   0.104E+00    0.383E+01
DAV:  79    -0.811643226075E+03    0.40976E+00   -0.10366E-02  7392   0.947E-01    0.382E+01
DAV:  80    -0.811509070037E+03    0.13416E+00   -0.47674E-03  7288   0.359E-01    0.382E+01
DAV:  81    -0.811142953328E+03    0.36612E+00   -0.48875E-03  7224   0.496E-01    0.378E+01
DAV:  82    -0.809698872845E+03    0.14441E+01   -0.17200E-01  7088   0.177E+00    0.359E+01
DAV:  83    -0.809647906303E+03    0.50967E-01   -0.42711E-02  7216   0.923E-01    0.357E+01
DAV:  84    -0.809795397504E+03   -0.14749E+00   -0.85902E-03  7320   0.605E-01    0.359E+01
DAV:  85    -0.809803826037E+03   -0.84285E-02   -0.79709E-03  7256   0.587E-01    0.360E+01
DAV:  86    -0.809633995717E+03    0.16983E+00   -0.57173E-03  7360   0.466E-01    0.358E+01
DAV:  87    -0.804149808621E+03    0.54842E+01   -0.32792E+01  7024   0.990E+00    0.117E+01
DAV:  88    -0.803972638549E+03    0.17717E+00   -0.64479E-01  6912   0.329E+00    0.117E+01
DAV:  89    -0.803897719306E+03    0.74919E-01   -0.14050E-01  7392   0.230E+00    0.101E+01
DAV:  90    -0.803818645066E+03    0.79074E-01   -0.10098E-01  7384   0.157E+00    0.919E+00
DAV:  91    -0.803785451272E+03    0.33194E-01   -0.34957E-01  7320   0.254E+00    0.709E+00
DAV:  92    -0.804193718656E+03   -0.40827E+00   -0.18554E+00  7216   0.424E+00    0.116E+01
DAV:  93    -0.803947813711E+03    0.24590E+00   -0.12304E+00  7296   0.299E+00    0.719E+00
DAV:  94    -0.803809247727E+03    0.13857E+00   -0.11518E+00  7344   0.235E+00    0.457E+00
DAV:  95    -0.803719443786E+03    0.89804E-01   -0.12380E-01  7280   0.185E+00    0.400E+00
DAV:  96    -0.803698249845E+03    0.21194E-01   -0.58487E-02  7344   0.159E+00    0.367E+00
DAV:  97    -0.803667844775E+03    0.30405E-01   -0.10611E-01  7368   0.206E+00    0.371E+00
DAV:  98    -0.803669760875E+03   -0.19161E-02   -0.12497E-01  7296   0.176E+00    0.517E+00
DAV:  99    -0.803643141542E+03    0.26619E-01   -0.96680E-02  7344   0.140E+00    0.375E+00
DAV: 100    -0.803638773696E+03    0.43678E-02   -0.22499E-02  7296   0.923E-01    0.371E+00
DAV: 101    -0.803636120296E+03    0.26534E-02   -0.16667E-02  7360   0.822E-01    0.373E+00
DAV: 102    -0.803630828109E+03    0.52922E-02   -0.85194E-02  7064   0.163E+00    0.373E+00
DAV: 103    -0.803633384876E+03   -0.25568E-02   -0.22785E-02  7288   0.899E-01    0.382E+00
DAV: 104    -0.803625881429E+03    0.75034E-02   -0.27683E-02  7256   0.103E+00    0.359E+00
DAV: 105    -0.803628029994E+03   -0.21486E-02   -0.20855E-02  7272   0.842E-01    0.353E+00
DAV: 106    -0.803620459576E+03    0.75704E-02   -0.13662E-02  7352   0.755E-01    0.339E+00
DAV: 107    -0.803614492967E+03    0.59666E-02   -0.15640E-02  7128   0.986E-01    0.329E+00
DAV: 108    -0.803623562176E+03   -0.90692E-02   -0.17323E-02  7360   0.724E-01    0.336E+00
DAV: 109    -0.803631291140E+03   -0.77290E-02   -0.73200E-03  7224   0.495E-01    0.342E+00
DAV: 110    -0.803643746935E+03   -0.12456E-01   -0.47622E-03  6880   0.414E-01    0.351E+00
DAV: 111    -0.803663294184E+03   -0.19547E-01   -0.80766E-03  7072   0.519E-01    0.363E+00
DAV: 112    -0.803744507392E+03   -0.81213E-01   -0.64984E-01  6856   0.407E+00    0.777E+00
DAV: 113    -0.803767754871E+03   -0.23247E-01   -0.15765E-01  7240   0.182E+00    0.759E+00
DAV: 114    -0.803795999871E+03   -0.28245E-01   -0.37819E-02  7392   0.115E+00    0.799E+00
DAV: 115    -0.803746317419E+03    0.49682E-01   -0.11441E-02  7288   0.743E-01    0.784E+00
DAV: 116    -0.803695029659E+03    0.51288E-01   -0.77652E-03  7128   0.545E-01    0.621E+00
DAV: 117    -0.803634500521E+03    0.60529E-01   -0.73942E-01  7080   0.223E+00    0.327E+00
DAV: 118    -0.803647460758E+03   -0.12960E-01   -0.10728E-01  7200   0.158E+00    0.386E+00
DAV: 119    -0.804095281941E+03   -0.44782E+00   -0.21272E+00  7256   0.293E+00    0.132E+01
DAV: 120    -0.804239245130E+03   -0.14396E+00   -0.10243E-01  6904   0.138E+00    0.135E+01
DAV: 121    -0.804087547242E+03    0.15170E+00   -0.59220E-02  7392   0.940E-01    0.109E+01
DAV: 122    -0.804633749903E+03   -0.54620E+00   -0.14547E+00  6904   0.210E+00    0.188E+01
DAV: 123    -0.804688031644E+03   -0.54282E-01   -0.12216E-01  6896   0.120E+00    0.166E+01
DAV: 124    -0.804431125338E+03    0.25691E+00   -0.28738E-02  7344   0.858E-01    0.153E+01
DAV: 125    -0.804047664828E+03    0.38346E+00   -0.59921E-01  7032   0.110E+00    0.925E+00
DAV: 126    -0.803777799592E+03    0.26987E+00   -0.13972E-01  6856   0.110E+00    0.730E+00
DAV: 127    -0.803718662783E+03    0.59137E-01   -0.41747E-02  7216   0.129E+00    0.694E+00
DAV: 128    -0.803613745438E+03    0.10492E+00   -0.29422E-01  7280   0.114E+00    0.225E+00
DAV: 129    -0.803594218246E+03    0.19527E-01   -0.31803E-02  7104   0.802E-01    0.143E+00
DAV: 130    -0.803585768058E+03    0.84502E-02   -0.13898E-02  7264   0.682E-01    0.118E+00
DAV: 131    -0.803573812121E+03    0.11956E-01   -0.86528E-03  7368   0.599E-01    0.794E-01
DAV: 132    -0.803567085244E+03    0.67269E-02   -0.11583E-02  7320   0.643E-01    0.460E-01
DAV: 133    -0.803568340290E+03   -0.12550E-02   -0.86827E-03  7256   0.494E-01    0.805E-01
DAV: 134    -0.803566374366E+03    0.19659E-02   -0.89275E-03  6696   0.377E-01    0.357E-01
DAV: 135    -0.803564897810E+03    0.14766E-02   -0.19753E-03  6376   0.266E-01    0.400E-01
DAV: 136    -0.803563473699E+03    0.14241E-02   -0.18538E-03  6800   0.247E-01    0.357E-01
DAV: 137    -0.803563254890E+03    0.21881E-03   -0.20220E-03  6432   0.211E-01    0.306E-01
DAV: 138    -0.803563909413E+03   -0.65452E-03   -0.15410E-03  6344   0.181E-01    0.403E-01
DAV: 139    -0.803565431798E+03   -0.15224E-02   -0.20290E-03  5992   0.174E-01    0.683E-01
DAV: 140    -0.803565335086E+03    0.96712E-04   -0.16907E-03  6136   0.199E-01    0.535E-01
DAV: 141    -0.803564828395E+03    0.50669E-03   -0.85656E-04  5592   0.155E-01    0.327E-01
DAV: 142    -0.803565326515E+03   -0.49812E-03   -0.76156E-04  5784   0.144E-01    0.403E-01
DAV: 143    -0.803566914165E+03   -0.15877E-02   -0.74503E-04  5728   0.130E-01    0.458E-01
DAV: 144    -0.803567793889E+03   -0.87972E-03   -0.38774E-04  5192   0.120E-01    0.356E-01
DAV: 145    -0.803569013407E+03   -0.12195E-02   -0.16835E-04  3816   0.863E-02    0.430E-01
DAV: 146    -0.803569850056E+03   -0.83665E-03   -0.27033E-04  4408   0.925E-02    0.310E-01
DAV: 147    -0.803569976830E+03   -0.12677E-03   -0.11639E-04  3904   0.698E-02    0.271E-01
DAV: 148    -0.803570022935E+03   -0.46104E-04   -0.40732E-05  3464   0.591E-02    0.248E-01
DAV: 149    -0.803570098788E+03   -0.75854E-04   -0.26415E-05  3192   0.517E-02    0.231E-01
DAV: 150    -0.803570283222E+03   -0.18443E-03   -0.31231E-05  2952   0.517E-02    0.212E-01
DAV: 151    -0.803570464616E+03   -0.18139E-03   -0.32865E-05  2912   0.520E-02    0.185E-01
DAV: 152    -0.803570719195E+03   -0.25458E-03   -0.60400E-05  3304   0.564E-02    0.179E-01
DAV: 153    -0.803570991192E+03   -0.27200E-03   -0.88101E-05  3848   0.574E-02    0.162E-01
DAV: 154    -0.803571036720E+03   -0.45529E-04   -0.67280E-05  3560   0.582E-02    0.122E-01
DAV: 155    -0.803571125490E+03   -0.88770E-04   -0.66845E-05  3400   0.513E-02    0.930E-02
DAV: 156    -0.803571152648E+03   -0.27158E-04   -0.45621E-05  3256   0.513E-02    0.574E-02
DAV: 157    -0.803571196371E+03   -0.43723E-04   -0.37702E-05  2984   0.465E-02    0.336E-02
DAV: 158    -0.803571211500E+03   -0.15129E-04   -0.32709E-05  2992   0.472E-02
   1 F= -.80357121E+03 E0= -.80356476E+03  d E =-.129028E-01

  FREE ENERGIE OF THE ION-ELECTRON SYSTEM (eV)
  ---------------------------------------------------
  free  energy   TOTEN  =      -803.57121150 eV

  energy  without entropy=     -803.55830866  energy(sigma->0) =     -803.56476008

 dipolmoment           0.000000      0.000000      0.115527 electrons x Angstroem

 POSITION                                       TOTAL-FORCE (eV/Angst)
 -----------------------------------------------------------------------------------
      2.80864      2.82016      7.74068         0.001390     -0.048506      0.100908
      0.00315      0.00768      7.74993        -0.000014     -0.044726      0.260480
      0.00103      5.62338      7.77433        -0.003436      0.067460      0.359899
      1.41102      7.05782      9.75551         0.056257      0.060294      0.029850
     -1.40680      7.05952      9.75653        -0.056777      0.045893      0.028115
      4.20950      4.22254      9.73473        -0.032548     -0.014964      0.022507
      1.40924      4.22334      9.73391         0.040687     -0.031063      0.027690
      1.40637      1.40714      9.76964        -0.063513     -0.051092      0.008550
      4.21485      1.40810      9.76585         0.056848     -0.056271      0.021499
      0.00000      0.00298     11.75460         0.001758     -0.046769      0.750898
      0.00000      5.64364     11.75979         0.001041      0.023180      1.142649
      2.80854      2.82133     11.76259         0.003671     -0.048412      2.112216
      1.40312      1.40692     13.74318        -0.252674     -0.288240      0.695598
      4.21396      1.40692     13.74318         0.256768     -0.291649      0.696829
      1.40188      7.05803     13.74494         0.129902      0.153262      0.781365
     -1.40189      7.05803     13.74494        -0.123884      0.150735      0.791339
     -1.40067      4.23536     13.74692         0.042549      0.055289      0.800009
      1.40067      4.23536     13.74692        -0.043115      0.052333      0.797005
     -0.00000      0.00023     15.72320         0.018604     -0.049500      3.316752
      0.00000      5.65307     15.73102        -0.005611      0.029533      2.400058
      2.80854      2.81558     15.73531         0.005152     -0.056234      2.252356
      4.21364      4.22826     17.70990         0.175591      0.328517      0.700188
      1.40344      4.22826     17.70990        -0.039091      0.034896      0.559670
      1.40979      7.05285     17.71083        -0.003283      0.090921      0.661489
     -1.40979      7.05285     17.71083         0.083858     -0.012254      1.001301
      1.41050      1.40530     17.72206        -0.278818     -0.248590      0.977652
      4.20658      1.40530     17.72206         0.198871     -0.209230      0.740176
      0.14227      5.57832     19.77592        -0.120146      0.003709     -0.340649
      2.88953      2.91877     19.73039        -0.086964     -0.027136     -0.308616
      2.69081      8.45264     19.90009         0.022093     -0.046257     -0.308861
      1.32375      1.72681     21.54330        -0.090288      0.023993     -0.050105
      4.02975      1.67666     21.88715         0.211445      0.021555      0.044302
     -0.83516      5.03729     22.20447        -0.234281     -0.118222     -0.030760
      1.85908      4.35167     21.79329        -0.215583      0.155234     -0.182224
      1.00675      7.23592     21.76768         0.007989     -0.318242     -0.076789
     -2.29966      8.08631     22.65300         0.000147     -0.029052      0.017308
      0.00296      2.77553      7.57483        -0.006277      0.023686     -0.005238
      0.00480      8.45798      7.60721        -0.006645      0.005198     -0.030909
      2.80948      5.66875      7.59858         0.002336      0.013270     -0.008967
      2.80854      5.63945     11.75636         0.000961     -0.118672     -0.421556
     -0.00000      8.46706     11.76022         0.003938     -0.005603     -0.408569
      0.00000      2.82428     11.76494         0.000678      0.124880     -0.428173
      2.80854      5.64403     15.72403        -0.019206     -0.080322     -0.482046
      0.00000      2.80898     15.72412         0.001561      0.022949     -0.508656
      2.80854      0.00018     15.73132         0.020077      0.050541     -0.492562
     -0.18572      8.43239     19.71505         0.046117      0.017340      0.038078
      3.03339      5.70156     19.79740        -0.032908     -0.050221      0.042994
     -0.06656      2.81594     19.65784         0.011995      0.036288      0.049625
      2.60124      2.69439     21.47233         0.128320     -0.124722      0.146072
      0.52405      5.53152     21.51885         0.371704      0.280505      0.198638
      5.02912      0.11295     21.62892        -0.058088      0.129767      0.071450
      0.00134      5.63484      9.60716        -0.002791     -0.101876     -0.210939
      2.80854      2.82499     13.74498        -0.001692      0.264344     -4.195047
      2.80854      8.45857     17.71929        -0.819806      0.149020     -2.699605
     -2.80667      8.47003      9.68906        -0.005651      0.042014     -0.080537
      0.00000      5.64820     13.74512         0.012394     -0.266860     -3.179043
      2.80854      2.81385     17.71768        -0.102439      0.336878     -2.192021
      2.80957      2.81416      9.58222         0.004241      0.136196      0.088712
      2.80854      8.46363     13.73821        -0.014550      0.188467     -3.599124
     -0.00000      5.62455     17.71116         0.801134     -0.333466     -2.493231
 -----------------------------------------------------------------------------------
    total drift:                                0.017028     -0.006658     -0.064093
```

The whole job in r²SCAN+rVV10, with the crystal's run, took 279 minutes on a machine with 16 CPU cores. For each point the relaxation's driver returned the following. Its force is the largest on a free atom, after the crystal's are taken off.

| Point | Energy (eV) | Work added back (eV) | Largest force (eV/Å) | Surface energy (J/m²) | Expected further fall (J/m²) | Electronic cycles |
| --- | --- | --- | --- | --- | --- | --- |
| 1 | −803.5648 | 0.0147 | 0.506 | 1.3082 | 0.0106 | 158 |

At the lowest point, γ = (E_slab + W − N e_crystal)/2A = (−803.5648 + (0.0147) − 60 × (−13.52204))/(2 × 47.59) = 0.08165 eV/Å², or 1.308 J/m². PET-MAD gave 1.309. The largest force on a held atom is 4.20 eV/Å. No step was taken in DFT, so this is its energy at PET-MAD's geometry, and a step is expected to gain 0.0106 J/m².

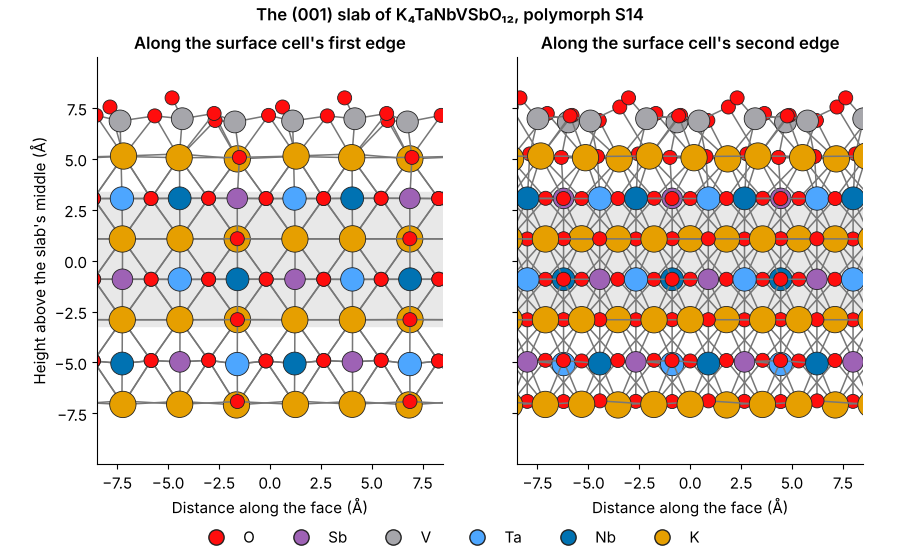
The (001) slab as PET-MAD relaxed it, seen edge on from two directions, with vacuum above and below. The grey band spans the atoms that were held where the crystal has them.

The crystal has a gap of 2.59 eV, but this slab has none. Its sides differ, so charge may pass between them, which PET-MAD can't test. So this γ is rough and has no error bar.



To test the mesh, the first point is run again on 5×3×1, with the crystal on 5×3×2. The crystal's energy and then the slab's:

```
  FREE ENERGIE OF THE ION-ELECTRON SYSTEM (eV)
  ---------------------------------------------------
  free  energy   TOTEN  =      -811.32538520 eV

  energy  without entropy=     -811.32538520  energy(sigma->0) =     -811.32538520

  FREE ENERGIE OF THE ION-ELECTRON SYSTEM (eV)
  ---------------------------------------------------
  free  energy   TOTEN  =      -803.54122926 eV

  energy  without entropy=     -803.52194291  energy(sigma->0) =     -803.53158609
```

With 0.0117 eV of work added back, they give 1.3138 J/m² against 1.3082, a change of +0.0056.

Once relaxed it has O outermost on top and K and O below. The atom that moved most is O 36, by 1.70 Å. The atoms are numbered in the order of VASP's output. In the table x and y lie in the face and z is the height above the slab's middle, all in Å. The move is from the atom's place in the crystal, and a positive outward move is away from the middle. Neighbours are counted out to the bonds' cutoffs.

| Atom | x | y | z | Move | Outward | Neighbours in the crystal, as cut and relaxed |
| --- | --- | --- | --- | --- | --- | --- |
| O 1 | 2.809 | 2.820 | −6.920 | 0.057 | +0.039 | 6, 5, 5 |
| O 2 | 0.003 | 0.008 | −6.911 | 0.065 | +0.032 | 6, 5, 5 |
| O 3 | 0.001 | 5.623 | −6.887 | 0.061 | +0.024 | 6, 5, 5 |
| O 4 | 1.411 | 7.058 | −4.905 | 0.017 | +0.017 | 6, 6, 6 |
| O 5 | −1.407 | 7.060 | −4.904 | 0.017 | +0.016 | 6, 6, 6 |
| O 6 | 4.210 | 4.223 | −4.926 | 0.042 | +0.042 | 6, 6, 6 |
| O 7 | 1.409 | 4.223 | −4.927 | 0.043 | +0.043 | 6, 6, 6 |
| O 8 | 1.406 | 1.407 | −4.891 | 0.008 | +0.008 | 6, 6, 6 |
| O 9 | 4.215 | 1.408 | −4.895 | 0.012 | +0.011 | 6, 6, 6 |
| O 10 | 0.000 | 0.003 | −2.906 | held |  | 6, 6, 6 |
| O 11 | 0.000 | 5.644 | −2.901 | held |  | 6, 6, 6 |
| O 12 | 2.809 | 2.821 | −2.898 | held |  | 6, 6, 6 |
| O 13 | 1.403 | 1.407 | −0.918 | held |  | 6, 6, 6 |
| O 14 | 4.214 | 1.407 | −0.918 | held |  | 6, 6, 6 |
| O 15 | 1.402 | 7.058 | −0.916 | held |  | 6, 6, 6 |
| O 16 | −1.402 | 7.058 | −0.916 | held |  | 6, 6, 6 |
| O 17 | −1.401 | 4.235 | −0.914 | held |  | 6, 6, 6 |
| O 18 | 1.401 | 4.235 | −0.914 | held |  | 6, 6, 6 |
| O 19 | 0.000 | 0.000 | 1.062 | held |  | 6, 6, 6 |
| O 20 | 0.000 | 5.653 | 1.070 | held |  | 6, 6, 6 |
| O 21 | 2.809 | 2.816 | 1.074 | held |  | 6, 6, 6 |
| O 22 | 4.214 | 4.228 | 3.049 | held |  | 6, 6, 6 |
| O 23 | 1.403 | 4.228 | 3.049 | held |  | 6, 6, 6 |
| O 24 | 1.410 | 7.053 | 3.050 | held |  | 6, 6, 6 |
| O 25 | −1.410 | 7.053 | 3.050 | held |  | 6, 6, 6 |
| O 26 | 1.411 | 1.405 | 3.061 | held |  | 6, 6, 6 |
| O 27 | 4.207 | 1.405 | 3.061 | held |  | 6, 6, 6 |
| O 28 | 0.142 | 5.578 | 5.115 | 0.200 | +0.087 | 6, 6, 6 |
| O 29 | 2.890 | 2.919 | 5.069 | 0.088 | +0.024 | 6, 6, 6 |
| O 30 | −0.118 | −0.020 | 5.239 | 0.225 | +0.187 | 6, 6, 6 |
| O 31 | 1.324 | 1.727 | 6.882 | 0.326 | +0.018 | 5, 3, 3 |
| O 32 | 4.030 | 1.677 | 7.226 | 0.436 | +0.362 | 5, 3, 4 |
| O 33 | −0.835 | 5.037 | 7.544 | 1.114 | +0.672 | 5, 3, 2 |
| O 34 | 1.859 | 4.352 | 7.132 | 0.611 | +0.261 | 5, 3, 4 |
| O 35 | 1.007 | 7.236 | 7.107 | 0.556 | +0.232 | 5, 3, 4 |
| O 36 | −2.300 | 8.086 | 7.992 | 1.697 | +1.117 | 5, 3, 1 |
| K 37 | 0.003 | 2.776 | −7.086 | 0.243 | +0.242 | 12, 8, 8 |
| K 38 | 0.005 | 8.458 | −7.054 | 0.223 | +0.214 | 12, 8, 8 |
| K 39 | 2.809 | 5.669 | −7.062 | 0.250 | +0.230 | 12, 8, 8 |
| K 40 | 2.809 | 5.639 | −2.905 | held |  | 12, 12, 12 |
| K 41 | 0.000 | 8.467 | −2.901 | held |  | 12, 12, 12 |
| K 42 | 0.000 | 2.824 | −2.896 | held |  | 12, 12, 12 |
| K 43 | 2.809 | 5.644 | 1.063 | held |  | 12, 12, 12 |
| K 44 | 0.000 | 2.809 | 1.063 | held |  | 12, 12, 12 |
| K 45 | 2.809 | 0.000 | 1.070 | held |  | 12, 12, 12 |
| K 46 | −0.186 | 8.432 | 5.054 | 0.197 | +0.052 | 12, 12, 11 |
| K 47 | 3.033 | 5.702 | 5.136 | 0.288 | +0.132 | 12, 12, 11 |
| K 48 | −0.067 | 2.816 | 4.997 | 0.101 | −0.011 | 12, 12, 11 |
| V 49 | 2.601 | 2.694 | 6.811 | 0.298 | −0.047 | 4, 3, 4 |
| V 50 | 0.524 | 5.532 | 6.858 | 0.565 | −0.007 | 4, 3, 4 |
| V 51 | 2.221 | 8.586 | 6.968 | 0.749 | +0.087 | 4, 3, 4 |
| Nb 52 | 0.001 | 5.635 | −5.054 | 0.165 | +0.165 | 6, 6, 6 |
| Nb 53 | 2.809 | 2.825 | −0.916 | held |  | 6, 6, 6 |
| Nb 54 | 2.809 | 8.459 | 3.058 | held |  | 6, 6, 6 |
| Sb 55 | 2.810 | 8.470 | −4.972 | 0.083 | +0.083 | 6, 6, 6 |
| Sb 56 | 0.000 | 5.648 | −0.916 | held |  | 6, 6, 6 |
| Sb 57 | 2.809 | 2.814 | 3.057 | held |  | 6, 6, 6 |
| Ta 58 | 2.810 | 2.814 | −5.079 | 0.182 | +0.182 | 6, 6, 6 |
| Ta 59 | 2.809 | 8.464 | −0.923 | held |  | 6, 6, 6 |
| Ta 60 | 0.000 | 5.625 | 3.050 | held |  | 6, 6, 6 |

These are the cut slab's bonds that have an atom within 2 Å of the outermost ones, with the same pairs of atoms after relaxing.

| Bond | Count | Mean and range as cut (Å) | Relaxed (Å) |
| --- | --- | --- | --- |
| K–O | 36 | 2.780 (2.69 to 2.97) | 2.952 (2.58 to 3.73) |
| Nb–O | 1 | 1.974 (1.97) | 1.833 (1.83) |
| Ta–O | 1 | 1.985 (1.98) | 1.842 (1.84) |
| Sb–O | 1 | 1.991 (1.99) | 1.939 (1.94) |
| V–O | 9 | 1.736 (1.67 to 1.87) | 1.730 (1.58 to 1.82) |

No surface stress is taken from this slab, since a held atom is under more than 0.5 eV/Å or has lost a neighbour.

### What the slabs give

| Face | DFT (J/m²) | PET-MAD (J/m²) | Ratio | 2γ in DFT (meV/Å²) |
| --- | --- | --- | --- | --- |
| (001) | 1.308 | 1.309 | 1.00 | 163.3 |

The least work that parts the crystal along (001) is that of making two faces, 2γ = 2.616 J/m², or less once the slab is fully relaxed.

### Result

The one face calculated in r²SCAN+rVV10, (001), has roughly 1.31 J/m², with O outermost on top and K and O below. Its cut breaks 12 K–O bonds and 3 V–O bonds in each surface cell. Making two such faces takes at most 2γ = 2.62 J/m², or 163 meV/Å². PET-MAD gives 1.31 for it. In PET-MAD the 11 faces run from 1.14 to 1.61 J/m².

By PET-MAD's energies the equilibrium crystal has the most area on (310) (35% of its area), (001) (20%) and (1 1 −1) (17%), with a mean of 1.27 J/m².

### Limits

The faces are clean, in vacuum and at 0 K, and have the crystal's own composition. A rearrangement that one shake missed, a reconstruction in a larger cell, another termination or adsorbed molecules could lower them. The relaxation of (001) ended with forces of up to 0.51 eV/Å. Its next step was expected to gain 0.011 J/m², and later ones could gain more. (001) has one DFT point, at PET-MAD's geometry. The two sides of (001) differ, so its energy is their mean. The shape lacks (010) and (314), which gave no usable slab and might take a share of it. In PET-MAD an atom moves over 2 Å on (1 1 −1) and (110), which may be a reaction. DFT didn't check that, and the ranking depends on it. PET-MAD's lowest face, (310), has no DFT value, so the lowest in DFT may not be the lowest. The (001) slab has lost the crystal's gap, so its γ is rough. Spin–orbit coupling is left out, though it is strong in Ta.

Further known sources of error: forms, sites, paths or phases that the search missed.
